# Simulated properties of Ca3Sc2P4O16, polymorph F1 (part 3 of 4)

The nominal charges in Ca3Sc2P4O16 are Ca +2, Sc +3, P +5 and O -2. A structure search gave the polymorphs and their orderings their names. “The learned potential” is the interatomic potential of that search. PET-MAD and PET-OMat are open learned potentials, and are named wherever they're used. Our DFT code, like VASP, is a plane-wave DFT code. These logs supplement a report on the compound, whose other calculations supply the inputs that aren't derived here.

F1-1, one ordering of polymorph F1, as relaxed in r²SCAN+rVV10 with no U, in fractional coordinates:
P1; a 4.920, b 8.593, c 14.989, α 85.8, β 89.6, γ 86.9
Ca 0.469 0.760 0.511
Ca 0.952 0.969 0.386
Ca 0.507 0.538 0.137
Ca 0.943 0.219 0.996
Ca 0.511 0.495 0.878
Ca 0.007 0.037 0.636
Sc 0.393 0.373 0.333
Sc 0.988 0.908 0.135
Sc 0.999 0.890 0.857
Sc 0.536 0.415 0.643
P 0.015 0.553 0.497
P 0.487 0.118 0.506
P 0.521 0.776 0.277
P 0.996 0.264 0.223
P 0.479 0.047 0.985
P 0.960 0.604 0.007
P 0.059 0.273 0.777
P 0.521 0.772 0.732
O 0.578 0.214 0.422
O 0.131 0.460 0.421
O 0.412 0.853 0.359
O 0.155 0.414 0.207
O 0.410 0.224 0.973
O 0.883 0.704 0.086
O 0.117 0.190 0.311
O 0.558 0.596 0.293
O 0.648 0.013 0.070
O 0.710 0.986 0.523
O 0.798 0.850 0.254
O 0.049 0.150 0.149
O 0.340 0.803 0.192
O 0.690 0.308 0.230
O 0.732 0.502 0.527
O 0.795 0.458 0.024
O 0.864 0.683 0.917
O 0.663 0.003 0.908
O 0.906 0.339 0.855
O 0.352 0.844 0.653
O 0.979 0.727 0.468
O 0.893 0.290 0.689
O 0.626 0.604 0.716
O 0.126 0.095 0.793
O 0.216 0.539 0.576
O 0.265 0.564 0.005
O 0.326 0.356 0.763
O 0.453 0.209 0.590
O 0.773 0.870 0.743
O 0.349 0.761 0.818
O 0.204 0.962 0.991
O 0.221 0.039 0.495
Ca has 6 to 8 O at 2.21–2.76 Å (uncounted ones from 2.78); Sc has 6 O at 2.00–2.42 Å; P has 4 O at 1.52–1.57 Å.
By those neighbours, the Ca polyhedra share corners, edges and faces with one another and form chains; the Sc polyhedra share corners with one another and form isolated groups; no two P share an anion. All the bonds between cations and anions together form a three-dimensional network.

A calculation below may use another cell or other axes, or relax the structure again.

## Molecular dynamics of Ca3Sc2P4O16, polymorph F1

Classical molecular dynamics in a learned interatomic potential, by velocity Verlet with stochastic rescaling of the velocities and of the cell, which sample the constant-temperature, constant-pressure ensemble. It asks whether the structure survives heat, where it melts, and how its atoms move. The nuclei are classical, which overstates the heat capacity and the expansion of light or stiffly bound atoms near room temperature, and understates their motion. The potential has no explicit electrons. The runs last tens of picoseconds in small boxes, so surviving them shows that nothing happens quickly, and says nothing of slow decomposition.

Polymorph F1 has several orderings. Only F1-1 was run, and it stands for orderings that have 100% of the weight at 300 K. No run is long enough for the orderings to come to equilibrium, so each keeps the one that it began with unless atoms are seen to move.

### The box

Relaxed again in the learned potential, the cell has 50 atoms, with a = 4.930, b = 8.608 and c = 15.014 Å, α = 86.0°, β = 89.4° and γ = 87.1°. Its volume is 12.695 Å³ per atom, 0.6% more than in r²SCAN+rVV10. This is the smallest cell with its shortest edges, and all directions below refer to it.

| Atom | Element | x | y | z |
| --- | --- | --- | --- | --- |
| 1 | O | 0.5706 | 0.2175 | 0.4221 |
| 2 | O | 0.1320 | 0.4641 | 0.4208 |
| 3 | O | 0.4100 | 0.8492 | 0.3589 |
| 4 | O | 0.1552 | 0.4118 | 0.2067 |
| 5 | O | 0.4119 | 0.2217 | 0.9739 |
| 6 | O | 0.8848 | 0.7034 | 0.0854 |
| 7 | O | 0.1111 | 0.1910 | 0.3114 |
| 8 | O | 0.5548 | 0.5968 | 0.2906 |
| 9 | O | 0.6478 | 0.0116 | 0.0699 |
| 10 | O | 0.7148 | 0.9922 | 0.5223 |
| 11 | O | 0.7927 | 0.8507 | 0.2532 |
| 12 | O | 0.0424 | 0.1494 | 0.1498 |
| 13 | O | 0.3352 | 0.8042 | 0.1927 |
| 14 | O | 0.6892 | 0.3095 | 0.2304 |
| 15 | O | 0.7399 | 0.5010 | 0.5296 |
| 16 | O | 0.7927 | 0.4588 | 0.0233 |
| 17 | O | 0.8671 | 0.6835 | 0.9175 |
| 18 | O | 0.6622 | 0.0011 | 0.9079 |
| 19 | O | 0.9051 | 0.3374 | 0.8551 |
| 20 | O | 0.3612 | 0.8443 | 0.6535 |
| 21 | O | 0.9779 | 0.7284 | 0.4698 |
| 22 | O | 0.8883 | 0.2874 | 0.6902 |
| 23 | O | 0.6221 | 0.6030 | 0.7178 |
| 24 | O | 0.1235 | 0.0946 | 0.7932 |
| 25 | O | 0.2237 | 0.5410 | 0.5749 |
| 26 | O | 0.2627 | 0.5627 | 0.0047 |
| 27 | O | 0.3206 | 0.3564 | 0.7616 |
| 28 | O | 0.4469 | 0.2109 | 0.5892 |
| 29 | O | 0.7782 | 0.8666 | 0.7440 |
| 30 | O | 0.3499 | 0.7635 | 0.8184 |
| 31 | O | 0.2037 | 0.9621 | 0.9916 |
| 32 | O | 0.2283 | 0.0348 | 0.4952 |
| 33 | P | 0.0185 | 0.5540 | 0.4981 |
| 34 | P | 0.4879 | 0.1196 | 0.5059 |
| 35 | P | 0.5173 | 0.7755 | 0.2759 |
| 36 | P | 0.9921 | 0.2643 | 0.2231 |
| 37 | P | 0.4800 | 0.0456 | 0.9850 |
| 38 | P | 0.9606 | 0.6034 | 0.0068 |
| 39 | P | 0.0561 | 0.2716 | 0.7764 |
| 40 | P | 0.5240 | 0.7717 | 0.7323 |
| 41 | Ca | 0.4748 | 0.7624 | 0.5118 |
| 42 | Ca | 0.9599 | 0.9665 | 0.3855 |
| 43 | Ca | 0.5047 | 0.5378 | 0.1364 |
| 44 | Ca | 0.9452 | 0.2202 | 0.9964 |
| 45 | Ca | 0.5125 | 0.4942 | 0.8770 |
| 46 | Ca | 0.0117 | 0.0349 | 0.6365 |
| 47 | Sc | 0.3894 | 0.3737 | 0.3318 |
| 48 | Sc | 0.9860 | 0.9080 | 0.1346 |
| 49 | Sc | 0.0004 | 0.8905 | 0.8578 |
| 50 | Sc | 0.5362 | 0.4150 | 0.6433 |

It was repeated 3×2×1 times, which gives 300 atoms and a box 14.8 Å wide at its narrowest. The time step was 2 fs, set by the lightest atom.

### Heating until it flows

Three independent runs began at 100 K and were heated at 20 K/ps at zero pressure, with the cell free to change size and shape. The first run's table has every element. Each row is a mean over 2 ps. An element's order is the projection of its 20 strongest Bragg amplitudes on those of the crystal at rest, Re Σ F(hkl) F₀(hkl)* / Σ |F₀(hkl)|². Vibration lowers it gently, and melting takes it to 0. Its move is the mean squared shift, in Å², of its atoms' mean positions since two rows before. The order counts as lost from where its mean over the atoms stays under 0.25, which sliding layers or turning groups can bring about too. The box flows from where every element's move stays over 1.5 Å².

| T (K) | Enthalpy (meV/atom) | V (Å³/atom) | O order | P order | Ca order | Sc order | Mean order | O move | P move | Ca move | Sc move |
| --- | --- | --- | --- | --- | --- | --- | --- | --- | --- | --- | --- |
| 120 | 0.0 | 12.731 | 0.99 | 0.99 | 0.99 | 1.00 | 0.99 | 0.00 | 0.00 | 0.00 | 0.00 |
| 160 | 10.6 | 12.757 | 0.98 | 0.99 | 0.99 | 0.99 | 0.99 | 0.00 | 0.00 | 0.00 | 0.00 |
| 200 | 21.2 | 12.736 | 0.97 | 0.99 | 0.99 | 1.00 | 0.98 | 0.00 | 0.00 | 0.00 | 0.00 |
| 240 | 32.0 | 12.752 | 0.97 | 0.99 | 0.98 | 1.00 | 0.98 | 0.00 | 0.00 | 0.00 | 0.00 |
| 280 | 42.2 | 12.813 | 0.97 | 0.98 | 0.98 | 0.99 | 0.98 | 0.00 | 0.00 | 0.00 | 0.00 |
| 320 | 54.6 | 12.871 | 0.96 | 0.98 | 0.98 | 0.99 | 0.97 | 0.00 | 0.00 | 0.00 | 0.00 |
| 360 | 63.4 | 12.851 | 0.96 | 0.98 | 0.98 | 0.99 | 0.97 | 0.00 | 0.00 | 0.00 | 0.00 |
| 400 | 72.9 | 12.835 | 0.96 | 0.98 | 0.98 | 0.99 | 0.97 | 0.00 | 0.00 | 0.00 | 0.00 |
| 440 | 85.1 | 12.877 | 0.94 | 0.97 | 0.97 | 0.99 | 0.96 | 0.00 | 0.00 | 0.00 | 0.00 |
| 480 | 91.3 | 12.866 | 0.95 | 0.98 | 0.97 | 0.99 | 0.96 | 0.00 | 0.00 | 0.00 | 0.00 |
| 520 | 106.5 | 12.856 | 0.94 | 0.97 | 0.97 | 0.99 | 0.95 | 0.00 | 0.00 | 0.00 | 0.00 |
| 560 | 116.1 | 12.917 | 0.93 | 0.97 | 0.96 | 0.98 | 0.95 | 0.00 | 0.00 | 0.00 | 0.00 |
| 600 | 128.8 | 12.984 | 0.92 | 0.97 | 0.95 | 0.98 | 0.94 | 0.00 | 0.00 | 0.00 | 0.00 |
| 640 | 140.3 | 13.006 | 0.91 | 0.97 | 0.96 | 0.98 | 0.93 | 0.00 | 0.00 | 0.00 | 0.00 |
| 680 | 154.5 | 13.032 | 0.91 | 0.96 | 0.95 | 0.98 | 0.93 | 0.00 | 0.00 | 0.00 | 0.00 |
| 720 | 163.6 | 13.067 | 0.92 | 0.96 | 0.95 | 0.97 | 0.93 | 0.00 | 0.00 | 0.00 | 0.00 |
| 760 | 170.7 | 12.985 | 0.91 | 0.96 | 0.94 | 0.98 | 0.93 | 0.00 | 0.00 | 0.00 | 0.00 |
| 800 | 187.6 | 13.061 | 0.91 | 0.96 | 0.94 | 0.97 | 0.92 | 0.01 | 0.00 | 0.00 | 0.00 |
| 840 | 196.9 | 13.050 | 0.91 | 0.96 | 0.94 | 0.97 | 0.92 | 0.10 | 0.00 | 0.00 | 0.00 |
| 880 | 215.1 | 13.169 | 0.85 | 0.94 | 0.90 | 0.95 | 0.88 | 0.10 | 0.01 | 0.03 | 0.01 |
| 920 | 215.3 | 13.162 | 0.88 | 0.94 | 0.93 | 0.97 | 0.90 | 0.01 | 0.00 | 0.00 | 0.00 |
| 960 | 225.5 | 13.151 | 0.87 | 0.94 | 0.92 | 0.96 | 0.89 | 0.02 | 0.01 | 0.03 | 0.00 |
| 1000 | 227.7 | 13.117 | 0.87 | 0.94 | 0.92 | 0.97 | 0.90 | 0.01 | 0.00 | 0.01 | 0.01 |
| 1040 | 254.0 | 13.230 | 0.87 | 0.94 | 0.91 | 0.96 | 0.89 | 0.01 | 0.00 | 0.01 | 0.01 |
| 1080 | 261.6 | 13.238 | 0.83 | 0.92 | 0.90 | 0.95 | 0.86 | 0.05 | 0.00 | 0.01 | 0.00 |
| 1120 | 281.1 | 13.378 | 0.75 | 0.89 | 0.84 | 0.90 | 0.80 | 0.22 | 0.03 | 0.08 | 0.05 |
| 1160 | 282.1 | 13.548 | 0.61 | 0.80 | 0.83 | 0.84 | 0.69 | 0.30 | 0.08 | 0.08 | 0.12 |
| 1200 | 286.2 | 13.525 | 0.63 | 0.81 | 0.86 | 0.81 | 0.70 | 0.21 | 0.05 | 0.03 | 0.13 |
| 1240 | 298.9 | 13.474 | 0.61 | 0.79 | 0.83 | 0.80 | 0.68 | 0.06 | 0.01 | 0.02 | 0.02 |
| 1280 | 315.5 | 13.484 | 0.60 | 0.82 | 0.82 | 0.80 | 0.68 | 0.14 | 0.02 | 0.02 | 0.04 |
| 1320 | 326.0 | 13.467 | 0.59 | 0.79 | 0.83 | 0.80 | 0.67 | 0.04 | 0.01 | 0.01 | 0.01 |
| 1360 | 335.7 | 13.665 | 0.60 | 0.79 | 0.81 | 0.79 | 0.68 | 0.14 | 0.02 | 0.03 | 0.02 |
| 1400 | 351.1 | 13.775 | 0.60 | 0.76 | 0.80 | 0.79 | 0.66 | 0.19 | 0.03 | 0.03 | 0.03 |
| 1440 | 363.5 | 13.743 | 0.60 | 0.78 | 0.81 | 0.79 | 0.67 | 0.09 | 0.02 | 0.03 | 0.02 |
| 1480 | 379.2 | 13.709 | 0.60 | 0.78 | 0.82 | 0.80 | 0.67 | 0.04 | 0.01 | 0.02 | 0.02 |
| 1520 | 405.5 | 13.622 | 0.63 | 0.84 | 0.80 | 0.84 | 0.70 | 0.22 | 0.04 | 0.03 | 0.10 |
| 1560 | 411.9 | 13.672 | 0.54 | 0.78 | 0.80 | 0.81 | 0.63 | 0.29 | 0.05 | 0.04 | 0.06 |
| 1600 | 434.5 | 13.770 | 0.49 | 0.75 | 0.79 | 0.79 | 0.59 | 0.46 | 0.07 | 0.13 | 0.13 |
| 1640 | 422.9 | 13.834 | 0.50 | 0.73 | 0.81 | 0.78 | 0.60 | 0.57 | 0.05 | 0.07 | 0.06 |
| 1680 | 445.6 | 13.823 | 0.48 | 0.77 | 0.79 | 0.78 | 0.58 | 0.77 | 0.13 | 0.18 | 0.14 |
| 1720 | 453.1 | 13.836 | 0.47 | 0.75 | 0.78 | 0.78 | 0.58 | 0.54 | 0.07 | 0.10 | 0.07 |
| 1760 | 458.3 | 13.692 | 0.52 | 0.77 | 0.81 | 0.81 | 0.62 | 0.45 | 0.06 | 0.08 | 0.07 |
| 1800 | 458.6 | 13.737 | 0.48 | 0.78 | 0.82 | 0.80 | 0.60 | 0.56 | 0.04 | 0.06 | 0.04 |
| 1840 | 485.3 | 13.986 | 0.45 | 0.77 | 0.75 | 0.80 | 0.57 | 0.72 | 0.08 | 0.08 | 0.12 |
| 1880 | 514.7 | 13.938 | 0.46 | 0.76 | 0.76 | 0.79 | 0.57 | 1.20 | 0.12 | 0.09 | 0.20 |
| 1920 | 518.3 | 14.133 | 0.50 | 0.73 | 0.77 | 0.77 | 0.59 | 1.06 | 0.08 | 0.08 | 0.12 |
| 1960 | 539.4 | 14.111 | 0.46 | 0.71 | 0.75 | 0.76 | 0.56 | 0.81 | 0.11 | 0.13 | 0.18 |
| 2000 | 524.0 | 14.123 | 0.44 | 0.71 | 0.76 | 0.75 | 0.54 | 0.79 | 0.13 | 0.17 | 0.12 |
| 2040 | 529.7 | 14.092 | 0.42 | 0.71 | 0.74 | 0.77 | 0.53 | 0.87 | 0.09 | 0.08 | 0.12 |
| 2080 | 553.2 | 14.197 | 0.41 | 0.72 | 0.71 | 0.73 | 0.52 | 1.09 | 0.09 | 0.15 | 0.09 |
| 2120 | 570.2 | 14.054 | 0.44 | 0.73 | 0.72 | 0.77 | 0.55 | 0.96 | 0.05 | 0.08 | 0.06 |
| 2160 | 570.3 | 13.965 | 0.48 | 0.77 | 0.73 | 0.83 | 0.59 | 0.79 | 0.09 | 0.13 | 0.12 |
| 2200 | 597.4 | 13.978 | 0.53 | 0.82 | 0.73 | 0.80 | 0.62 | 1.52 | 0.24 | 0.12 | 0.60 |
| 2240 | 603.3 | 14.031 | 0.51 | 0.75 | 0.73 | 0.76 | 0.59 | 1.79 | 0.27 | 0.21 | 0.55 |
| 2280 | 601.8 | 14.354 | 0.41 | 0.66 | 0.67 | 0.71 | 0.50 | 1.30 | 0.16 | 0.11 | 0.23 |
| 2320 | 630.1 | 14.209 | 0.39 | 0.68 | 0.71 | 0.70 | 0.50 | 1.35 | 0.17 | 0.17 | 0.21 |
| 2360 | 631.7 | 14.025 | 0.43 | 0.72 | 0.69 | 0.74 | 0.54 | 1.63 | 0.16 | 0.37 | 0.24 |
| 2400 | 674.2 | 14.058 | 0.42 | 0.75 | 0.62 | 0.72 | 0.52 | 1.70 | 0.21 | 1.11 | 0.36 |
| 2440 | 702.1 | 14.380 | 0.36 | 0.72 | 0.57 | 0.72 | 0.47 | 1.99 | 0.21 | 0.93 | 0.33 |
| 2480 | 705.1 | 14.561 | 0.34 | 0.69 | 0.49 | 0.62 | 0.44 | 2.24 | 0.18 | 1.55 | 0.52 |
| 2520 | 727.8 | 14.518 | 0.31 | 0.66 | 0.53 | 0.63 | 0.42 | 2.00 | 0.18 | 1.01 | 0.60 |
| 2560 | 747.9 | 14.794 | 0.29 | 0.62 | 0.42 | 0.56 | 0.38 | 2.41 | 0.24 | 2.26 | 0.81 |
| 2600 | 765.6 | 14.838 | 0.29 | 0.64 | 0.40 | 0.55 | 0.38 | 2.43 | 0.24 | 3.47 | 0.61 |
| 2640 | 841.6 | 15.014 | 0.18 | 0.47 | 0.26 | 0.45 | 0.26 | 2.65 | 0.67 | 4.23 | 0.77 |
| 2680 | 798.6 | 14.890 | 0.14 | 0.45 | 0.23 | 0.35 | 0.22 | 2.84 | 0.58 | 8.12 | 2.14 |
| 2720 | 830.5 | 14.927 | 0.15 | 0.34 | 0.20 | 0.26 | 0.19 | 4.32 | 1.42 | 8.17 | 2.52 |
| 2760 | 843.9 | 14.904 | 0.06 | 0.21 | 0.08 | 0.14 | 0.09 | 5.55 | 2.79 | 7.98 | 4.90 |
| 2800 | 840.6 | 15.134 | 0.01 | 0.17 | 0.08 | 0.04 | 0.05 | 6.08 | 3.27 | 8.84 | 5.74 |
| 2840 | 865.1 | 15.523 | 0.01 | 0.05 | 0.00 | 0.02 | 0.01 | 6.78 | 4.41 | 7.07 | 3.51 |
| 2880 | 884.5 | 15.885 | 0.00 | 0.05 | -0.01 | 0.02 | 0.01 | 7.72 | 5.01 | 8.01 | 3.36 |
| 2920 | 962.3 | 16.116 | 0.02 | 0.02 | 0.03 | -0.03 | 0.01 | 7.02 | 4.44 | 11.11 | 4.21 |

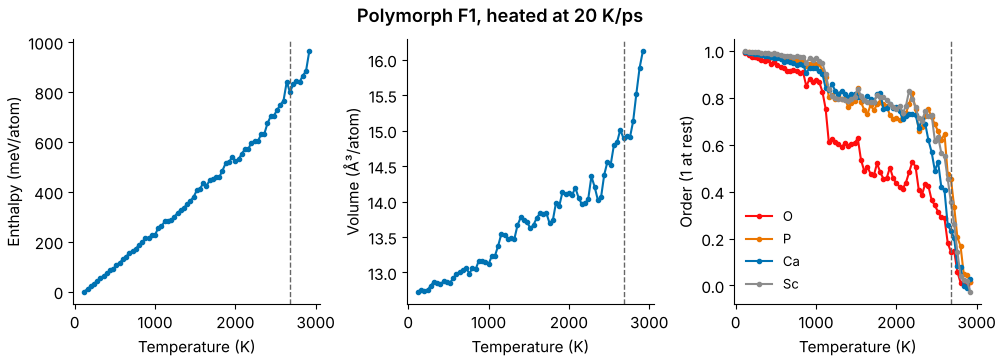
The enthalpy (from the first point), volume and each element's order as polymorph F1 is heated at 20 K/ps in the learned potential. The dashed line, at 2680 K, is where the order's mean over the atoms falls under 0.25 for good.

Heated at 20 K/ps, the crystal lost its order at about 2680 K, and all its atoms flowed from about 2760 K. A perfect crystal with no surface superheats at this rate, so it would melt below where it flowed.

Another run, with the order's mean over the atoms, and the least move among the elements:

| T (K) | Enthalpy (meV/atom) | V (Å³/atom) | Mean order | Move |
| --- | --- | --- | --- | --- |
| 120 | 0.0 | 12.750 | 0.99 | 0.00 |
| 160 | 9.6 | 12.745 | 0.99 | 0.00 |
| 200 | 20.7 | 12.767 | 0.98 | 0.00 |
| 240 | 31.9 | 12.772 | 0.98 | 0.00 |
| 280 | 42.8 | 12.791 | 0.97 | 0.00 |
| 320 | 53.2 | 12.812 | 0.97 | 0.00 |
| 360 | 60.1 | 12.836 | 0.97 | 0.00 |
| 400 | 74.2 | 12.879 | 0.97 | 0.00 |
| 440 | 81.9 | 12.840 | 0.96 | 0.00 |
| 480 | 97.5 | 12.868 | 0.96 | 0.00 |
| 520 | 106.8 | 12.887 | 0.95 | 0.00 |
| 560 | 120.0 | 12.981 | 0.94 | 0.00 |
| 600 | 130.2 | 13.009 | 0.95 | 0.00 |
| 640 | 136.2 | 13.003 | 0.94 | 0.00 |
| 680 | 148.6 | 13.060 | 0.94 | 0.00 |
| 720 | 158.0 | 12.991 | 0.93 | 0.00 |
| 760 | 169.6 | 13.039 | 0.93 | 0.00 |
| 800 | 179.3 | 13.020 | 0.93 | 0.00 |
| 840 | 191.5 | 12.991 | 0.92 | 0.00 |
| 880 | 206.7 | 13.088 | 0.91 | 0.00 |
| 920 | 213.9 | 13.133 | 0.89 | 0.00 |
| 960 | 225.2 | 13.309 | 0.80 | 0.03 |
| 1000 | 237.2 | 13.445 | 0.72 | 0.06 |
| 1040 | 252.6 | 13.557 | 0.70 | 0.04 |
| 1080 | 257.5 | 13.514 | 0.68 | 0.01 |
| 1120 | 271.3 | 13.488 | 0.69 | 0.01 |
| 1160 | 282.8 | 13.519 | 0.68 | 0.00 |
| 1200 | 282.5 | 13.615 | 0.69 | 0.01 |
| 1240 | 291.7 | 13.659 | 0.68 | 0.01 |
| 1280 | 306.4 | 13.665 | 0.66 | 0.01 |
| 1320 | 327.6 | 13.679 | 0.67 | 0.01 |
| 1360 | 340.8 | 13.638 | 0.66 | 0.01 |
| 1400 | 359.4 | 13.630 | 0.68 | 0.01 |
| 1440 | 359.2 | 13.689 | 0.65 | 0.02 |
| 1480 | 364.8 | 13.688 | 0.67 | 0.01 |
| 1520 | 389.6 | 13.816 | 0.65 | 0.02 |
| 1560 | 397.3 | 13.811 | 0.66 | 0.02 |
| 1600 | 425.6 | 13.705 | 0.68 | 0.03 |
| 1640 | 427.3 | 13.828 | 0.65 | 0.02 |
| 1680 | 444.6 | 13.860 | 0.64 | 0.03 |
| 1720 | 452.1 | 13.898 | 0.61 | 0.03 |
| 1760 | 456.5 | 13.892 | 0.63 | 0.01 |
| 1800 | 478.0 | 13.867 | 0.65 | 0.03 |
| 1840 | 487.1 | 13.949 | 0.61 | 0.05 |
| 1880 | 497.7 | 14.007 | 0.63 | 0.03 |
| 1920 | 503.5 | 13.985 | 0.58 | 0.08 |
| 1960 | 521.9 | 13.959 | 0.60 | 0.04 |
| 2000 | 554.1 | 14.091 | 0.56 | 0.10 |
| 2040 | 552.8 | 13.832 | 0.60 | 0.08 |
| 2080 | 566.0 | 14.140 | 0.58 | 0.07 |
| 2120 | 587.3 | 14.002 | 0.55 | 0.07 |
| 2160 | 578.8 | 14.006 | 0.52 | 0.16 |
| 2200 | 580.2 | 14.076 | 0.55 | 0.10 |
| 2240 | 601.7 | 14.268 | 0.47 | 0.11 |
| 2280 | 623.2 | 14.110 | 0.46 | 0.10 |
| 2320 | 638.7 | 14.019 | 0.55 | 0.28 |
| 2360 | 670.4 | 14.186 | 0.53 | 0.32 |
| 2400 | 680.6 | 14.398 | 0.50 | 0.10 |
| 2440 | 698.9 | 14.295 | 0.50 | 0.12 |
| 2480 | 676.8 | 14.356 | 0.46 | 0.10 |
| 2520 | 745.3 | 14.514 | 0.40 | 0.23 |
| 2560 | 762.7 | 14.955 | 0.35 | 0.32 |
| 2600 | 763.5 | 14.899 | 0.35 | 0.33 |
| 2640 | 803.9 | 15.124 | 0.31 | 0.38 |
| 2680 | 821.3 | 15.042 | 0.12 | 1.06 |
| 2720 | 843.5 | 15.218 | 0.11 | 0.81 |
| 2760 | 883.6 | 15.833 | 0.07 | 1.94 |
| 2800 | 880.5 | 15.754 | 0.04 | 2.81 |
| 2840 | 896.1 | 15.555 | 0.04 | 2.02 |
| 2880 | 886.2 | 15.578 | 0.05 | 3.16 |
| 2920 | 906.8 | 15.288 | 0.04 | 3.93 |

Another run, with the order's mean over the atoms, and the least move among the elements:

| T (K) | Enthalpy (meV/atom) | V (Å³/atom) | Mean order | Move |
| --- | --- | --- | --- | --- |
| 120 | 0.0 | 12.714 | 0.99 | 0.00 |
| 160 | 12.2 | 12.774 | 0.98 | 0.00 |
| 200 | 22.0 | 12.752 | 0.98 | 0.00 |
| 240 | 29.7 | 12.784 | 0.98 | 0.00 |
| 280 | 42.2 | 12.810 | 0.97 | 0.00 |
| 320 | 54.7 | 12.813 | 0.97 | 0.00 |
| 360 | 64.9 | 12.803 | 0.96 | 0.00 |
| 400 | 74.0 | 12.884 | 0.96 | 0.00 |
| 440 | 81.4 | 12.851 | 0.96 | 0.00 |
| 480 | 98.8 | 12.897 | 0.96 | 0.00 |
| 520 | 107.4 | 12.907 | 0.95 | 0.00 |
| 560 | 121.5 | 12.976 | 0.94 | 0.00 |
| 600 | 129.5 | 12.951 | 0.94 | 0.00 |
| 640 | 139.3 | 12.931 | 0.95 | 0.00 |
| 680 | 149.2 | 13.000 | 0.94 | 0.00 |
| 720 | 155.4 | 12.942 | 0.94 | 0.00 |
| 760 | 170.1 | 13.026 | 0.93 | 0.00 |
| 800 | 176.5 | 12.979 | 0.93 | 0.00 |
| 840 | 188.4 | 13.033 | 0.93 | 0.00 |
| 880 | 206.6 | 13.039 | 0.92 | 0.00 |
| 920 | 223.6 | 13.185 | 0.87 | 0.01 |
| 960 | 222.8 | 13.325 | 0.77 | 0.05 |
| 1000 | 250.2 | 13.435 | 0.70 | 0.06 |
| 1040 | 260.7 | 13.555 | 0.68 | 0.03 |
| 1080 | 258.4 | 13.555 | 0.69 | 0.01 |
| 1120 | 271.8 | 13.525 | 0.67 | 0.01 |
| 1160 | 285.2 | 13.456 | 0.67 | 0.02 |
| 1200 | 291.5 | 13.499 | 0.70 | 0.01 |
| 1240 | 307.0 | 13.455 | 0.69 | 0.03 |
| 1280 | 327.5 | 13.714 | 0.67 | 0.01 |
| 1320 | 319.3 | 13.502 | 0.70 | 0.01 |
| 1360 | 333.6 | 13.566 | 0.70 | 0.02 |
| 1400 | 362.3 | 13.485 | 0.70 | 0.01 |
| 1440 | 363.7 | 13.589 | 0.70 | 0.02 |
| 1480 | 381.7 | 13.679 | 0.66 | 0.02 |
| 1520 | 384.7 | 13.764 | 0.65 | 0.02 |
| 1560 | 388.1 | 13.797 | 0.65 | 0.01 |
| 1600 | 407.3 | 13.770 | 0.64 | 0.04 |
| 1640 | 431.8 | 13.763 | 0.69 | 0.05 |
| 1680 | 428.9 | 13.890 | 0.59 | 0.06 |
| 1720 | 426.1 | 13.965 | 0.59 | 0.07 |
| 1760 | 461.5 | 13.899 | 0.58 | 0.01 |
| 1800 | 465.6 | 13.836 | 0.60 | 0.02 |
| 1840 | 509.6 | 14.088 | 0.57 | 0.03 |
| 1880 | 516.8 | 13.853 | 0.58 | 0.06 |
| 1920 | 523.5 | 13.834 | 0.55 | 0.11 |
| 1960 | 538.2 | 14.023 | 0.54 | 0.21 |
| 2000 | 525.3 | 13.817 | 0.58 | 0.09 |
| 2040 | 554.4 | 13.990 | 0.50 | 0.09 |
| 2080 | 568.2 | 13.906 | 0.48 | 0.09 |
| 2120 | 565.6 | 13.978 | 0.49 | 0.12 |
| 2160 | 581.9 | 13.996 | 0.52 | 0.12 |
| 2200 | 597.1 | 14.009 | 0.53 | 0.13 |
| 2240 | 611.5 | 14.350 | 0.49 | 0.13 |
| 2280 | 609.1 | 14.159 | 0.49 | 0.10 |
| 2320 | 655.2 | 14.153 | 0.54 | 0.14 |
| 2360 | 662.6 | 14.078 | 0.51 | 0.16 |
| 2400 | 680.2 | 14.200 | 0.50 | 0.19 |
| 2440 | 682.0 | 14.139 | 0.47 | 0.14 |
| 2480 | 684.3 | 14.484 | 0.48 | 0.15 |
| 2520 | 722.3 | 14.580 | 0.44 | 0.17 |
| 2560 | 748.1 | 14.637 | 0.41 | 0.29 |
| 2600 | 765.6 | 14.634 | 0.38 | 0.24 |
| 2640 | 788.1 | 14.768 | 0.31 | 0.39 |
| 2680 | 780.3 | 14.534 | 0.34 | 0.44 |
| 2720 | 827.9 | 15.068 | 0.25 | 0.53 |
| 2760 | 819.7 | 14.773 | 0.20 | 1.21 |
| 2800 | 857.9 | 15.040 | 0.15 | 1.17 |
| 2840 | 886.4 | 15.507 | 0.04 | 2.63 |
| 2880 | 911.5 | 15.711 | 0.01 | 2.75 |
| 2920 | 931.9 | 15.305 | 0.00 | 2.87 |
| 2960 | 912.8 | 15.520 | -0.01 | 3.82 |
| 3000 | 940.9 | 15.664 | -0.01 | 4.18 |

Read in the same way, the runs give:

| Run | Order lost (K) | Flows (K) |
| --- | --- | --- |
| 1 | 2680 | 2760 |
| 2 | 2680 | 2760 |
| 3 | 2760 | 2840 |

Over 3 independent heating runs the order was lost at 2707 ± 27 K. That error is the runs' scatter, and leaves out the potential's own. It is the standard error of the mean, or half the step between rows if that is larger.

### The crystal beside its own melt

A second copy of the box was melted, and cooled to 1920 K. That melt and the crystal were each followed there for 8 ps at zero pressure. The enthalpy is from the crystal at rest. Errors are from five blocks, and are doubled, since blocks so short are correlated.

|  | Enthalpy (meV/atom) | V (Å³/atom) |
| --- | --- | --- |
| Crystal | 548.5 ± 3.5 | 13.965 ± 0.122 |
| Melt | 626.4 ± 21.5 | 14.440 ± 0.105 |

So the heat of melting at that temperature is 626.4 − 548.5 = 78 ± 22 meV per atom, and the volume changes by 14.440/13.965 − 1 = 3%. A melt that is thick at that temperature may not have had time to settle, which those errors leave out.

A surface takes away the barrier to melting, so such a melt was stacked on a slab of the crystal 30.9 Å thick, cut across the a axis where that leaves the least dipole. That gave 900 atoms, 47.7 Å long, with two interfaces of 275 Å². Copies settled for 4 ps at each temperature and then ran for 40 ps at zero pressure. Melting takes up heat and freezing gives it out, so the enthalpy shows which side grows. The table has it in meV per atom, from the mean of each run's first three values.

| Time (ps) | 1550 K | 1740 K | 1930 K | 2130 K | 2320 K | 2510 K |
| --- | --- | --- | --- | --- | --- | --- |
| 1 | -2.4 | -0.1 | 8.1 | -3.5 | 5.2 | -9.1 |
| 3 | 3.3 | 2.5 | -0.5 | 5.3 | -1.6 | -5.4 |
| 5 | -0.9 | -2.3 | -7.6 | -1.8 | -3.6 | 14.5 |
| 7 | -9.1 | -4.5 | -14.2 | -11.5 | -11.1 | -1.0 |
| 9 | -10.6 | 1.2 | -4.4 | -0.4 | -17.5 | 9.8 |
| 11 | -15.1 | -4.1 | -18.6 | 7.4 | -9.9 | 25.2 |
| 13 | -12.1 | 0.9 | -22.8 | -9.8 | -17.7 | 19.9 |
| 15 | -20.6 | 0.6 | -19.2 | -12.9 | -2.2 | 32.4 |
| 17 | -17.3 | -3.1 | -30.4 | -15.2 | 4.3 | 35.1 |
| 19 | -15.9 | -2.1 | -26.3 | 1.5 | 12.6 | 38.9 |
| 21 | -7.1 | -4.6 | -31.3 | -19.3 | 17.9 | 41.1 |
| 23 | -13.4 | -0.1 | -20.2 | -23.6 | 9.0 | 40.2 |
| 25 | -10.0 | -5.5 | -13.2 | -5.2 | 3.0 | 41.3 |
| 27 | -17.3 | -9.3 | -28.3 | -0.6 | 19.5 | 29.5 |
| 29 | -13.5 | -18.3 | -25.2 | -4.5 | 11.1 | 39.6 |
| 31 | -1.6 | -3.9 | -34.3 | -2.0 | 3.5 | 38.9 |
| 33 | -3.0 | -8.8 | -29.8 | -8.7 | 7.7 | 8.5 |
| 35 | -7.5 | -18.8 | -21.1 | -1.8 | 2.5 | 20.4 |
| 37 | -14.3 | -10.1 | -35.7 | -13.7 | 9.7 | 29.1 |
| 39 | -12.4 | -11.2 | -34.8 | -10.8 | 9.8 | 14.7 |

The mean of the last three values, over the heat of melting of 78 meV per atom, is the run's rise, which is about the share of the box that melted between those times. It misses what melted sooner, so it can be small in a hot run whose slab has gone. Its error is from the scatter between successive values, taken 1.6 times since they are correlated. The table also gives the share of each element's atoms in the slab that ended within 1.5 Å of where they began, and the share of the melt's atoms within 0.7 Å of the crystal's lattice, carried on beyond its faces, at the start and at the end. A run melts if its rise is over 6% and over twice its error. If instead no element kept 30% of its places, its slab counts as gone, by melting while it settled, provided that a colder run melted. Otherwise it has only left its places, as sliding would do too. It grows if half the melt ends on the lattice, or if the enthalpy fell by 6% and the share on the lattice rose by 10 points, since a cold melt also gives out heat by relaxing.

| T (K) | Rise (%) | O kept (%) | P kept (%) | Ca kept (%) | Sc kept (%) | Melt on the lattice (%) | Verdict |
| --- | --- | --- | --- | --- | --- | --- | --- |
| 1550 | -15 ± 7 | 50 | 93 | 79 | 92 | 4 to 5 | steady |
| 1740 | -17 ± 7 | 41 | 91 | 71 | 90 | 6 to 2 | steady |
| 1930 | -39 ± 10 | 32 | 89 | 69 | 71 | 5 to 5 | steady |
| 2130 | -11 ± 12 | 18 | 89 | 47 | 65 | 4 to 6 | steady |
| 2320 | 9 ± 10 | 8 | 22 | 4 | 12 | 3 to 4 | left its places |
| 2510 | 27 ± 14 | 5 | 6 | 0 | 0 | 4 to 3 | left its places |

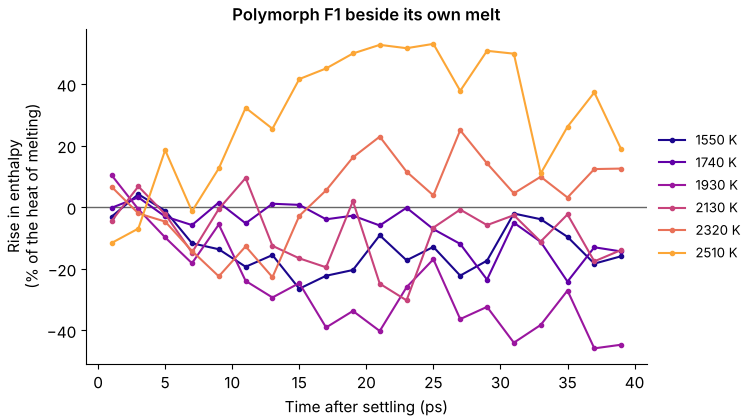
The enthalpy of a box of polymorph F1 and its melt against time, at 6 temperatures, from each run's start and as a share of the heat of melting. A rising line is melting, and a falling one is growth or a relaxing melt. A level line is a slab that neither melts nor grows, or one that has already gone.

Beside its own melt the slab's atoms left their places from 2320 K, but with no clear rise in the enthalpy. That may be melting, sliding or a change of structure, so the test gave no firm bound. A complex crystal grows far more slowly than it melts, and a slab this thin can melt a little below the bulk. This is melting to a liquid of the same composition, and a real sample may first split into other compounds, which takes longer than any of these runs.

### Runs at fixed temperatures

Independent runs began from the crystal at rest. Each settled for 10 ps and was measured for 20 ps at zero pressure, and then ran for 20 ps in its mean cell with a weak thermostat, so that the vibrations are undisturbed. The temperatures were chosen from the runs above. The enthalpy is measured from the crystal at rest, and errors are from five blocks.

| T set (K) | T found (K) | Enthalpy (meV/atom) | V (Å³/atom) | a (Å) | b (Å) | c (Å) | α (°) | β (°) | γ (°) |
| --- | --- | --- | --- | --- | --- | --- | --- | --- | --- |
| 300 | 298 | 78.1 ± 0.4 | 12.818 ± 0.004 | 4.945 ± 0.003 | 8.635 ± 0.003 | 15.066 ± 0.009 | 85.97 ± 0.06 | 89.43 ± 0.03 | 87.02 ± 0.03 |
| 750 | 740 | 196.8 ± 0.7 | 13.018 ± 0.012 | 4.975 ± 0.003 | 8.662 ± 0.006 | 15.163 ± 0.011 | 86.14 ± 0.08 | 89.34 ± 0.09 | 86.92 ± 0.10 |
| 1200 | 1181 | 322.7 ± 3.9 | 13.545 ± 0.019 | 5.046 ± 0.010 | 8.719 ± 0.013 | 15.422 ± 0.029 | 90.11 ± 0.21 | 90.07 ± 0.15 | 86.91 ± 0.22 |
| 1675 | 1687 | 472.7 ± 3.2 | 13.858 ± 0.025 | 5.106 ± 0.006 | 8.772 ± 0.008 | 15.482 ± 0.019 | 91.40 ± 0.41 | 90.01 ± 0.35 | 89.98 ± 0.40 |
| 2125 | 2112 | 605.8 ± 6.1 | 14.042 ± 0.021 | 5.089 ± 0.011 | 8.822 ± 0.023 | 15.660 ± 0.040 | 89.26 ± 0.28 | 90.24 ± 0.19 | 88.67 ± 0.91 |

A run that is still changing shows a drift. These are successive tenths of each measured stretch, as the enthalpy in meV per atom and V in Å³ per atom.

| Tenth | 300 K | 750 K | 1200 K | 1675 K | 2125 K |
| --- | --- | --- | --- | --- | --- |
| 1 | 79.7, 12.839 | 195.2, 13.033 | 342.7, 13.607 | 465.3, 13.698 | 601.1, 14.014 |
| 2 | 77.4, 12.823 | 200.9, 13.028 | 332.1, 13.617 | 483.6, 13.890 | 613.7, 14.097 |
| 3 | 77.4, 12.798 | 194.5, 13.104 | 329.7, 13.553 | 482.1, 13.907 | 621.9, 14.138 |
| 4 | 77.3, 12.816 | 194.4, 13.013 | 316.7, 13.526 | 466.8, 13.701 | 634.7, 13.957 |
| 5 | 77.2, 12.801 | 199.8, 13.011 | 324.4, 13.486 | 468.6, 13.856 | 600.3, 13.918 |
| 6 | 77.5, 12.826 | 196.4, 13.011 | 315.6, 13.550 | 467.8, 13.979 | 586.5, 14.143 |
| 7 | 79.8, 12.847 | 201.7, 13.055 | 315.8, 13.528 | 487.3, 13.986 | 596.6, 14.034 |
| 8 | 75.4, 12.794 | 191.2, 12.944 | 314.3, 13.585 | 478.2, 13.821 | 606.9, 14.172 |
| 9 | 77.4, 12.809 | 198.2, 13.009 | 317.2, 13.475 | 449.8, 13.794 | 610.0, 14.070 |
| 10 | 81.9, 12.831 | 195.8, 12.975 | 318.7, 13.527 | 477.2, 13.949 | 586.5, 13.876 |

Straight lines were put through the runs at 300, 750 and 1200 K. They take the two coldest runs, and further ones for as long as the framework stands, no element diffuses and the relaxed frame stays within 3 meV per atom of the coldest's (below). A line's slope is Σ (T − T̄) y / Σ (T − T̄)², where T is the temperature found and Σ (T − T̄)² = 389845 K². With y = ln V, the volume's expansion is 24.354/389845 = 62 ± 16 × 10⁻⁶/K. The same for a, b and c gives 23 ± 5, 11 ± 2 and 26 ± 7 × 10⁻⁶/K. With y the enthalpy in meV, the heat capacity is 107996/389845 = 0.2770 meV/K per atom, or 3.21 ± 0.06 k. The errors are from the blocks' errors, or from the points' scatter about the line where that is larger. These are means over that range with classical nuclei, and a classical harmonic crystal has exactly 3 k.

### Whether it survives

The last frame of each run was relaxed at 0 K, cell and all. A crystal that only vibrated returns to its starting energy, one that gathered defects ends above it, and an end below it is a lower structure or distortion that this box can hold. The framework counts as standing if the order's mean over the atoms is over 0.2 and some element's is over 0.3.

| T (K) | O order | P order | Ca order | Sc order | Mean order | Relaxed energy (meV/atom) | Relaxed V (Å³/atom) | Atoms off their sites |
| --- | --- | --- | --- | --- | --- | --- | --- | --- |
| 300 | 0.96 | 0.98 | 0.98 | 0.99 | 0.97 | 0.0 | 12.694 | 0 |
| 750 | 0.91 | 0.96 | 0.94 | 0.97 | 0.93 | 0.0 | 12.693 | 0 |
| 1200 | 0.62 | 0.81 | 0.81 | 0.80 | 0.69 | 1.4 | 12.964 | 61 O, 2 P, 6 Ca, 6 Sc |
| 1675 | 0.44 | 0.77 | 0.75 | 0.73 | 0.55 | 16.3 | 13.074 | 89 O, 4 P, 4 Ca, 7 Sc |
| 2125 | 0.46 | 0.77 | 0.74 | 0.78 | 0.57 | 15.6 | 12.967 | 101 O, 3 P, 4 Ca, 9 Sc |

The framework stood for 50 ps at 300, 750, 1200, 1675 and 2125 K. Relaxed at 0 K, the last frame from 300 and 750 K returned to the starting structure. That from 1675 K ended 16.3 meV per atom above the starting structure, with 104 atoms more than 0.7 Å from any starting site of their element, and 1200 and 2125 K gave a higher state too. O changed place at 1200, 1675 and 2125 K without travelling far, whether by hops, by groups that turn or by a part that slid. Most Sc atoms were at some time over 1 Å from their first site at 2125 K, though no D was resolved. Wide swings, groups that turn or tilt, and a few hops can each do that.

### Thermal motion

The atoms' paths were followed over the last 40 ps of each run.

The mean squared displacement of O, in Å²:

| Time (ps) | 300 K | 750 K | 1200 K | 1675 K | 2125 K |
| --- | --- | --- | --- | --- | --- |
| 0.05 | 0.041 | 0.102 | 0.169 | 0.247 | 0.313 |
| 0.10 | 0.066 | 0.173 | 0.309 | 0.480 | 0.629 |
| 0.15 | 0.065 | 0.177 | 0.344 | 0.574 | 0.786 |
| 0.25 | 0.058 | 0.168 | 0.374 | 0.655 | 0.943 |
| 0.45 | 0.052 | 0.144 | 0.362 | 0.679 | 1.076 |
| 0.75 | 0.055 | 0.153 | 0.386 | 0.729 | 1.257 |
| 1.35 | 0.053 | 0.150 | 0.411 | 0.815 | 1.504 |
| 2.30 | 0.054 | 0.148 | 0.424 | 0.923 | 1.826 |
| 4.00 | 0.053 | 0.147 | 0.453 | 1.131 | 2.327 |
| 6.00 | 0.052 | 0.145 | 0.471 | 1.254 | 2.787 |
| 8.00 | 0.052 | 0.147 | 0.492 | 1.425 | 3.156 |
| 10.00 | 0.053 | 0.154 | 0.501 | 1.546 | 3.544 |
| 12.00 | 0.051 | 0.143 | 0.513 | 1.663 | 3.718 |
| 14.00 | 0.052 | 0.145 | 0.542 | 1.712 | 3.967 |
| 16.00 | 0.051 | 0.153 | 0.529 | 1.862 | 4.089 |

The mean squared displacement of P, in Å²:

| Time (ps) | 300 K | 750 K | 1200 K | 1675 K | 2125 K |
| --- | --- | --- | --- | --- | --- |
| 0.05 | 0.016 | 0.040 | 0.065 | 0.094 | 0.120 |
| 0.10 | 0.030 | 0.077 | 0.131 | 0.195 | 0.257 |
| 0.15 | 0.032 | 0.086 | 0.154 | 0.238 | 0.325 |
| 0.25 | 0.027 | 0.077 | 0.161 | 0.265 | 0.380 |
| 0.45 | 0.023 | 0.062 | 0.138 | 0.251 | 0.382 |
| 0.75 | 0.025 | 0.069 | 0.144 | 0.257 | 0.409 |
| 1.35 | 0.024 | 0.066 | 0.147 | 0.273 | 0.416 |
| 2.30 | 0.025 | 0.066 | 0.151 | 0.287 | 0.435 |
| 4.00 | 0.023 | 0.066 | 0.151 | 0.321 | 0.463 |
| 6.00 | 0.023 | 0.063 | 0.147 | 0.322 | 0.491 |
| 8.00 | 0.024 | 0.064 | 0.147 | 0.345 | 0.512 |
| 10.00 | 0.025 | 0.071 | 0.148 | 0.344 | 0.583 |
| 12.00 | 0.023 | 0.065 | 0.151 | 0.337 | 0.513 |
| 14.00 | 0.024 | 0.068 | 0.163 | 0.316 | 0.514 |
| 16.00 | 0.023 | 0.067 | 0.150 | 0.371 | 0.481 |

The mean squared displacement of Ca, in Å²:

| Time (ps) | 300 K | 750 K | 1200 K | 1675 K | 2125 K |
| --- | --- | --- | --- | --- | --- |
| 0.05 | 0.033 | 0.083 | 0.137 | 0.198 | 0.249 |
| 0.10 | 0.056 | 0.152 | 0.269 | 0.417 | 0.541 |
| 0.15 | 0.056 | 0.161 | 0.297 | 0.498 | 0.673 |
| 0.25 | 0.048 | 0.145 | 0.291 | 0.536 | 0.767 |
| 0.45 | 0.042 | 0.124 | 0.268 | 0.523 | 0.800 |
| 0.75 | 0.046 | 0.135 | 0.272 | 0.515 | 0.835 |
| 1.35 | 0.044 | 0.131 | 0.274 | 0.541 | 0.858 |
| 2.30 | 0.045 | 0.128 | 0.277 | 0.554 | 0.914 |
| 4.00 | 0.043 | 0.131 | 0.273 | 0.576 | 0.960 |
| 6.00 | 0.044 | 0.127 | 0.281 | 0.581 | 1.001 |
| 8.00 | 0.043 | 0.131 | 0.265 | 0.586 | 1.089 |
| 10.00 | 0.043 | 0.136 | 0.268 | 0.592 | 1.092 |
| 12.00 | 0.041 | 0.129 | 0.281 | 0.553 | 1.007 |
| 14.00 | 0.044 | 0.126 | 0.277 | 0.559 | 0.896 |
| 16.00 | 0.043 | 0.132 | 0.283 | 0.568 | 0.958 |

The mean squared displacement of Sc, in Å²:

| Time (ps) | 300 K | 750 K | 1200 K | 1675 K | 2125 K |
| --- | --- | --- | --- | --- | --- |
| 0.05 | 0.023 | 0.057 | 0.091 | 0.134 | 0.177 |
| 0.10 | 0.030 | 0.079 | 0.131 | 0.204 | 0.296 |
| 0.15 | 0.037 | 0.098 | 0.173 | 0.264 | 0.390 |
| 0.25 | 0.030 | 0.085 | 0.182 | 0.299 | 0.474 |
| 0.45 | 0.026 | 0.070 | 0.161 | 0.284 | 0.499 |
| 0.75 | 0.027 | 0.076 | 0.171 | 0.289 | 0.535 |
| 1.35 | 0.026 | 0.075 | 0.173 | 0.303 | 0.563 |
| 2.30 | 0.028 | 0.076 | 0.177 | 0.330 | 0.588 |
| 4.00 | 0.027 | 0.076 | 0.179 | 0.360 | 0.641 |
| 6.00 | 0.026 | 0.073 | 0.178 | 0.373 | 0.695 |
| 8.00 | 0.027 | 0.076 | 0.177 | 0.386 | 0.752 |
| 10.00 | 0.027 | 0.077 | 0.184 | 0.398 | 0.785 |
| 12.00 | 0.027 | 0.069 | 0.194 | 0.384 | 0.771 |
| 14.00 | 0.027 | 0.072 | 0.187 | 0.382 | 0.690 |
| 16.00 | 0.025 | 0.073 | 0.191 | 0.432 | 0.679 |

U is the variance of an atom's position along one direction, for the atoms that kept to one site, with their mean position over each picosecond within 1 Å of it, and B = 8π²U is the thermal factor that diffraction would measure. Their errors are from the scatter among copies of one site, and from how far the run was off its temperature, and are doubled, since the copies don't move independently. The counts and the furthest move compare an atom's mean position in the last picosecond with that in the first, so they leave out vibration and fast turning. D is a sixth of the slope of the mean squared displacement, between a tenth and four tenths of the run. It is resolved if it's over three times its error, from resampling the atoms, and ten atoms went beyond 2 Å, or if it's over twice its error and five went beyond 6 Å. The element then diffuses if two went beyond 6 Å, and otherwise D is an upper limit. Short of that, it changes place if any atom went beyond 2 Å, and strays if over a quarter of its atoms didn't keep to one site. Otherwise it vibrates, off its site if half its atoms ended over 0.5 Å from any.

| T (K) | Element | Atoms | Kept one site | Median from a site (Å) | U (Å²) | B (Å²) | Over 2 Å | Over 6 Å | Furthest (Å) | D (cm²/s) | Verdict |
| --- | --- | --- | --- | --- | --- | --- | --- | --- | --- | --- | --- |
| 300 | O | 192 | 192 | 0.03 | 0.0088 ± 0.0002 | 0.69 ± 0.01 | 0 | 0 | 0.1 | not resolved | vibrates |
| 300 | P | 48 | 48 | 0.02 | 0.0040 ± 0.0001 | 0.32 ± 0.01 | 0 | 0 | 0.0 | not resolved | vibrates |
| 300 | Ca | 36 | 36 | 0.03 | 0.0074 ± 0.0002 | 0.58 ± 0.01 | 0 | 0 | 0.1 | not resolved | vibrates |
| 300 | Sc | 24 | 24 | 0.01 | 0.0045 ± 0.0001 | 0.35 ± 0.01 | 0 | 0 | 0.0 | not resolved | vibrates |
| 750 | O | 192 | 192 | 0.08 | 0.0247 ± 0.0007 | 1.95 ± 0.05 | 0 | 0 | 0.2 | not resolved | vibrates |
| 750 | P | 48 | 48 | 0.04 | 0.0110 ± 0.0003 | 0.87 ± 0.03 | 0 | 0 | 0.1 | not resolved | vibrates |
| 750 | Ca | 36 | 36 | 0.07 | 0.0217 ± 0.0007 | 1.72 ± 0.05 | 0 | 0 | 0.1 | not resolved | vibrates |
| 750 | Sc | 24 | 24 | 0.03 | 0.0125 ± 0.0004 | 0.98 ± 0.03 | 0 | 0 | 0.1 | not resolved | vibrates |
| 1200 | O | 192 | 141 | 0.36 | 0.0511 ± 0.0018 | 4.04 ± 0.14 | 15 | 0 | 2.7 | at most 1.16e-7 ± 3.78e-8 | changes place |
| 1200 | P | 48 | 46 | 0.21 | 0.0255 ± 0.0020 | 2.01 ± 0.15 | 0 | 0 | 0.3 | not resolved | vibrates |
| 1200 | Ca | 36 | 36 | 0.26 | 0.0467 ± 0.0020 | 3.69 ± 0.16 | 0 | 0 | 0.3 | not resolved | vibrates |
| 1200 | Sc | 24 | 18 | 0.31 | 0.0284 ± 0.0016 | 2.24 ± 0.13 | 0 | 0 | 0.6 | not resolved | vibrates |
| 1675 | O | 192 | 68 | 0.50 | 0.1045 ± 0.0025 | 8.25 ± 0.20 | 67 | 0 | 3.4 | at most 9.96e-7 ± 1.05e-7 | changes place |
| 1675 | P | 48 | 42 | 0.28 | 0.0554 ± 0.0027 | 4.37 ± 0.21 | 0 | 0 | 1.0 | not resolved | vibrates |
| 1675 | Ca | 36 | 35 | 0.46 | 0.0982 ± 0.0032 | 7.75 ± 0.25 | 0 | 0 | 0.9 | not resolved | vibrates |
| 1675 | Sc | 24 | 18 | 0.58 | 0.0610 ± 0.0037 | 4.82 ± 0.29 | 0 | 0 | 0.9 | not resolved | vibrates off its site |
| 2125 | O | 192 | 14 | 0.70 | 0.1423 ± 0.0072 | 11.23 ± 0.57 | 101 | 0 | 3.2 | at most 2.44e-6 ± 1.32e-7 | changes place |
| 2125 | P | 48 | 44 | 0.25 | 0.0816 ± 0.0020 | 6.44 ± 0.16 | 0 | 0 | 0.8 | not resolved | vibrates |
| 2125 | Ca | 36 | 26 | 0.31 | 0.1400 ± 0.0055 | 11.05 ± 0.44 | 0 | 0 | 0.9 | not resolved | strays |
| 2125 | Sc | 24 | 9 | 0.38 | 0.1178 ± 0.0066 | 9.30 ± 0.52 | 0 | 0 | 1.5 | not resolved | strays |

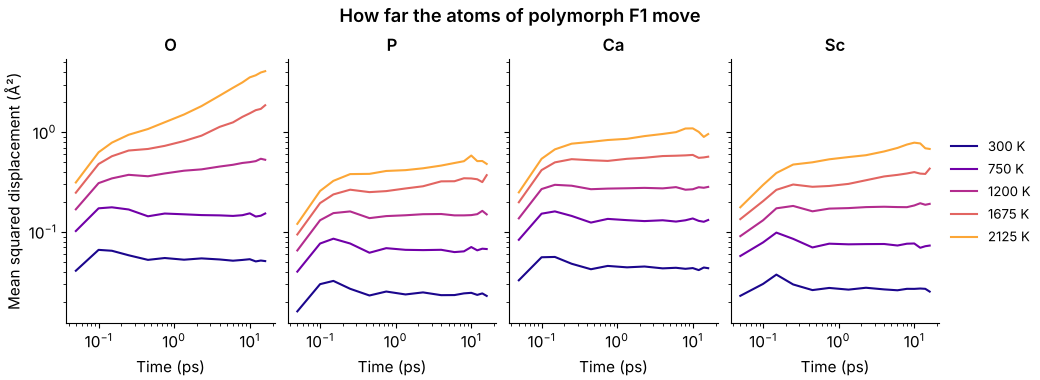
Each element's mean squared displacement against time in polymorph F1, with no defects put in. A level line is bounded motion, such as vibration or a group's turning, and one that keeps rising is hopping, diffusion or the sliding of layers or chains.

### Radial distributions

g(r) is the density of one element's atoms at a distance r from another's, over their mean density. It was gathered in the mean cell in steps of 0.05 Å, and is printed in steps of 0.1 Å from the first that isn't empty.

At 300 K:

| r (Å) | O–O | O–P | O–Ca | O–Sc | P–P | P–Ca | P–Sc | Ca–Ca | Ca–Sc | Sc–Sc |
| --- | --- | --- | --- | --- | --- | --- | --- | --- | --- | --- |
| 1.45 | 0 | 2.55 | 0 | 0 | 0 | 0 | 0 | 0 | 0 | 0 |
| 1.55 | 0 | 23.95 | 0 | 0 | 0 | 0 | 0 | 0 | 0 | 0 |
| 1.65 | 0 | 0.51 | 0 | 0 | 0 | 0 | 0 | 0 | 0 | 0 |
| 1.75 | 0 | 0 | 0 | 0 | 0 | 0 | 0 | 0 | 0 | 0 |
| 1.85 | 0 | 0 | 0 | 0.03 | 0 | 0 | 0 | 0 | 0 | 0 |
| 1.95 | 0 | 0 | 0 | 2.19 | 0 | 0 | 0 | 0 | 0 | 0 |
| 2.05 | 0 | 0 | 0.01 | 9.46 | 0 | 0 | 0 | 0 | 0 | 0 |
| 2.15 | 0 | 0 | 0.51 | 6.27 | 0 | 0 | 0 | 0 | 0 | 0 |
| 2.25 | 0 | 0 | 3.00 | 1.93 | 0 | 0 | 0 | 0 | 0 | 0 |
| 2.35 | 0.42 | 0 | 5.28 | 0.71 | 0 | 0 | 0 | 0 | 0 | 0 |
| 2.45 | 3.21 | 0 | 4.41 | 0.43 | 0 | 0 | 0 | 0 | 0 | 0 |
| 2.55 | 3.60 | 0 | 2.85 | 0.19 | 0 | 0 | 0 | 0 | 0 | 0 |
| 2.65 | 1.07 | 0 | 1.66 | 0.10 | 0 | 0.01 | 0.01 | 0 | 0 | 0 |
| 2.75 | 0.84 | 0 | 0.97 | 0.04 | 0 | 0.39 | 0.81 | 0 | 0 | 0 |
| 2.85 | 1.24 | 0 | 0.63 | 0.01 | 0 | 0.91 | 1.07 | 0 | 0 | 0 |
| 2.95 | 1.55 | 0 | 0.45 | 0 | 0 | 2.49 | 0.12 | 0 | 0 | 0 |
| 3.05 | 1.59 | 0.03 | 0.33 | 0 | 0 | 4.08 | 0.04 | 0 | 0.04 | 0 |
| 3.15 | 1.35 | 0.11 | 0.30 | 0.01 | 0 | 3.80 | 0.59 | 0 | 0.64 | 0 |
| 3.25 | 1.18 | 0.31 | 0.35 | 0.06 | 0 | 4.00 | 3.86 | 0.05 | 1.87 | 0 |
| 3.35 | 0.99 | 0.74 | 0.42 | 0.24 | 0 | 3.76 | 8.47 | 0.64 | 1.78 | 0 |
| 3.45 | 0.77 | 1.14 | 0.49 | 0.52 | 0 | 3.86 | 10.45 | 2.28 | 1.99 | 0 |
| 3.55 | 0.65 | 1.46 | 0.50 | 0.89 | 0 | 3.27 | 5.20 | 2.35 | 1.95 | 0 |
| 3.65 | 0.61 | 1.55 | 0.59 | 1.11 | 0 | 1.99 | 1.16 | 1.51 | 1.64 | 0 |
| 3.75 | 0.56 | 1.39 | 0.82 | 1.36 | 0 | 0.98 | 0.22 | 1.19 | 1.52 | 0 |
| 3.85 | 0.49 | 1.21 | 0.97 | 1.65 | 0.01 | 0.52 | 0.01 | 2.29 | 1.42 | 0 |
| 3.95 | 0.49 | 1.14 | 1.01 | 1.47 | 0.10 | 0.28 | 0 | 2.50 | 1.51 | 0 |
| 4.05 | 0.65 | 1.19 | 0.99 | 1.38 | 0.44 | 0.17 | 0 | 2.22 | 1.54 | 0.39 |
| 4.15 | 0.81 | 1.40 | 1.17 | 1.40 | 0.83 | 0.16 | 0.01 | 1.74 | 1.66 | 1.48 |
| 4.25 | 0.82 | 1.70 | 1.29 | 1.35 | 1.06 | 0.11 | 0.06 | 0.68 | 1.90 | 1.28 |
| 4.35 | 0.85 | 1.87 | 1.36 | 1.77 | 1.54 | 0.03 | 0.20 | 0.26 | 1.39 | 0.43 |
| 4.45 | 0.96 | 1.67 | 1.29 | 2.06 | 1.40 | 0.01 | 0.28 | 0.28 | 1.16 | 0.02 |
| 4.55 | 1.06 | 1.40 | 1.22 | 1.30 | 1.69 | 0.08 | 0.18 | 0.44 | 0.61 | 0.02 |
| 4.65 | 1.15 | 1.13 | 1.32 | 0.75 | 2.81 | 0.24 | 0.06 | 0.46 | 0.29 | 0.41 |
| 4.75 | 1.25 | 0.91 | 1.24 | 0.61 | 3.61 | 0.47 | 0 | 0.84 | 0.05 | 1.92 |
| 4.85 | 1.49 | 0.78 | 1.05 | 0.57 | 4.92 | 0.50 | 0 | 1.72 | 0 | 3.41 |
| 4.95 | 1.63 | 0.70 | 1.00 | 0.72 | 5.69 | 0.37 | 0 | 2.23 | 0 | 4.46 |
| 5.05 | 1.51 | 0.70 | 0.99 | 0.92 | 3.17 | 0.25 | 0.01 | 1.45 | 0 | 2.40 |
| 5.15 | 1.36 | 0.87 | 0.94 | 1.01 | 1.10 | 0.22 | 0.10 | 0.63 | 0.06 | 0.55 |
| 5.25 | 1.30 | 1.03 | 0.82 | 0.97 | 1.15 | 0.25 | 0.25 | 0.11 | 0.16 | 0.05 |
| 5.35 | 1.19 | 1.13 | 0.73 | 0.90 | 1.26 | 0.48 | 0.44 | 0.01 | 0.39 | 0.06 |
| 5.45 | 1.08 | 1.40 | 0.72 | 0.83 | 0.98 | 0.57 | 0.78 | 0 | 0.77 | 0.51 |
| 5.55 | 0.92 | 1.40 | 0.69 | 0.75 | 0.65 | 0.68 | 1.47 | 0.10 | 1.23 | 1.57 |
| 5.65 | 0.80 | 1.24 | 0.70 | 0.80 | 0.17 | 0.83 | 1.58 | 0.28 | 1.53 | 2.16 |
| 5.75 | 0.76 | 1.16 | 0.77 | 0.84 | 0.02 | 1.13 | 1.03 | 0.68 | 2.15 | 1.97 |
| 5.85 | 0.71 | 1.14 | 0.90 | 0.87 | 0 | 1.42 | 0.88 | 1.05 | 2.97 | 2.32 |
| 5.95 | 0.75 | 1.05 | 0.97 | 0.97 | 0 | 1.56 | 1.13 | 1.41 | 3.85 | 2.22 |

At 750 K:

| r (Å) | O–O | O–P | O–Ca | O–Sc | P–P | P–Ca | P–Sc | Ca–Ca | Ca–Sc | Sc–Sc |
| --- | --- | --- | --- | --- | --- | --- | --- | --- | --- | --- |
| 1.45 | 0 | 5.07 | 0 | 0 | 0 | 0 | 0 | 0 | 0 | 0 |
| 1.55 | 0 | 19.89 | 0 | 0 | 0 | 0 | 0 | 0 | 0 | 0 |
| 1.65 | 0 | 2.34 | 0 | 0 | 0 | 0 | 0 | 0 | 0 | 0 |
| 1.75 | 0 | 0.02 | 0 | 0 | 0 | 0 | 0 | 0 | 0 | 0 |
| 1.85 | 0 | 0 | 0 | 0.32 | 0 | 0 | 0 | 0 | 0 | 0 |
| 1.95 | 0 | 0 | 0 | 3.45 | 0 | 0 | 0 | 0 | 0 | 0 |
| 2.05 | 0 | 0 | 0.13 | 7.00 | 0 | 0 | 0 | 0 | 0 | 0 |
| 2.15 | 0 | 0 | 1.05 | 5.87 | 0 | 0 | 0 | 0 | 0 | 0 |
| 2.25 | 0.06 | 0 | 3.02 | 2.65 | 0 | 0 | 0 | 0 | 0 | 0 |
| 2.35 | 0.79 | 0 | 4.35 | 1.08 | 0 | 0 | 0 | 0 | 0 | 0 |
| 2.45 | 2.88 | 0 | 3.77 | 0.45 | 0 | 0 | 0 | 0 | 0 | 0 |
| 2.55 | 3.21 | 0 | 2.71 | 0.27 | 0 | 0.01 | 0 | 0 | 0 | 0 |
| 2.65 | 1.52 | 0 | 1.75 | 0.16 | 0 | 0.03 | 0.11 | 0 | 0 | 0 |
| 2.75 | 1.00 | 0 | 1.21 | 0.09 | 0 | 0.29 | 0.56 | 0 | 0 | 0 |
| 2.85 | 1.19 | 0 | 0.89 | 0.05 | 0 | 1.09 | 0.82 | 0 | 0 | 0 |
| 2.95 | 1.38 | 0.03 | 0.60 | 0.04 | 0 | 2.43 | 0.44 | 0 | 0.02 | 0 |
| 3.05 | 1.39 | 0.05 | 0.52 | 0.03 | 0 | 3.40 | 0.18 | 0 | 0.15 | 0 |
| 3.15 | 1.26 | 0.15 | 0.44 | 0.06 | 0 | 4.14 | 1.19 | 0.05 | 0.61 | 0 |
| 3.25 | 1.09 | 0.33 | 0.38 | 0.14 | 0 | 3.83 | 3.83 | 0.17 | 1.33 | 0 |
| 3.35 | 0.95 | 0.66 | 0.46 | 0.30 | 0 | 3.80 | 7.74 | 0.77 | 1.76 | 0 |
| 3.45 | 0.80 | 0.98 | 0.45 | 0.50 | 0 | 3.56 | 8.52 | 1.52 | 2.04 | 0 |
| 3.55 | 0.71 | 1.31 | 0.52 | 0.79 | 0 | 3.02 | 5.38 | 2.03 | 2.10 | 0 |
| 3.65 | 0.66 | 1.36 | 0.62 | 1.07 | 0 | 2.22 | 2.32 | 2.00 | 1.81 | 0 |
| 3.75 | 0.60 | 1.40 | 0.74 | 1.19 | 0 | 1.36 | 0.73 | 1.86 | 1.56 | 0 |
| 3.85 | 0.57 | 1.33 | 0.90 | 1.41 | 0.05 | 0.83 | 0.26 | 2.19 | 1.52 | 0.03 |
| 3.95 | 0.62 | 1.26 | 0.99 | 1.50 | 0.13 | 0.37 | 0.08 | 2.30 | 1.41 | 0.11 |
| 4.05 | 0.69 | 1.36 | 1.07 | 1.46 | 0.41 | 0.21 | 0.04 | 1.97 | 1.28 | 0.38 |
| 4.15 | 0.81 | 1.50 | 1.19 | 1.46 | 0.74 | 0.16 | 0.04 | 1.46 | 1.65 | 0.79 |
| 4.25 | 0.83 | 1.61 | 1.19 | 1.52 | 1.10 | 0.11 | 0.07 | 1.03 | 1.56 | 0.89 |
| 4.35 | 0.85 | 1.65 | 1.30 | 1.75 | 1.36 | 0.06 | 0.14 | 0.67 | 1.46 | 0.75 |
| 4.45 | 0.92 | 1.54 | 1.31 | 1.79 | 1.54 | 0.13 | 0.19 | 0.45 | 1.06 | 0.49 |
| 4.55 | 0.99 | 1.41 | 1.29 | 1.38 | 1.95 | 0.15 | 0.17 | 0.53 | 0.79 | 0.40 |
| 4.65 | 1.12 | 1.15 | 1.25 | 0.95 | 2.62 | 0.24 | 0.12 | 0.66 | 0.48 | 0.73 |
| 4.75 | 1.27 | 0.99 | 1.17 | 0.65 | 3.45 | 0.34 | 0.06 | 0.84 | 0.25 | 1.81 |
| 4.85 | 1.42 | 0.85 | 1.05 | 0.64 | 4.25 | 0.33 | 0.02 | 1.21 | 0.10 | 2.58 |
| 4.95 | 1.50 | 0.81 | 0.97 | 0.69 | 4.56 | 0.36 | 0.02 | 1.44 | 0.06 | 3.29 |
| 5.05 | 1.50 | 0.80 | 0.98 | 0.79 | 3.54 | 0.32 | 0.06 | 1.23 | 0.06 | 2.41 |
| 5.15 | 1.44 | 0.87 | 0.91 | 0.88 | 2.20 | 0.28 | 0.12 | 0.85 | 0.12 | 1.45 |
| 5.25 | 1.30 | 0.96 | 0.87 | 0.93 | 1.39 | 0.35 | 0.28 | 0.55 | 0.23 | 0.62 |
| 5.35 | 1.21 | 1.13 | 0.77 | 0.91 | 1.21 | 0.41 | 0.50 | 0.27 | 0.43 | 0.38 |
| 5.45 | 1.05 | 1.28 | 0.77 | 0.86 | 0.99 | 0.57 | 0.81 | 0.16 | 0.70 | 0.59 |
| 5.55 | 0.95 | 1.32 | 0.74 | 0.85 | 0.73 | 0.65 | 1.04 | 0.21 | 1.09 | 1.42 |
| 5.65 | 0.85 | 1.27 | 0.73 | 0.86 | 0.39 | 0.76 | 1.28 | 0.37 | 1.63 | 1.70 |
| 5.75 | 0.78 | 1.18 | 0.76 | 0.85 | 0.14 | 0.98 | 1.12 | 0.67 | 2.12 | 2.13 |
| 5.85 | 0.75 | 1.13 | 0.83 | 0.89 | 0.03 | 1.26 | 1.06 | 0.87 | 2.84 | 2.09 |
| 5.95 | 0.76 | 1.06 | 0.90 | 0.92 | 0.01 | 1.52 | 1.23 | 1.13 | 3.25 | 2.02 |

At 1200 K:

| r (Å) | O–O | O–P | O–Ca | O–Sc | P–P | P–Ca | P–Sc | Ca–Ca | Ca–Sc | Sc–Sc |
| --- | --- | --- | --- | --- | --- | --- | --- | --- | --- | --- |
| 1.35 | 0 | 0.03 | 0 | 0 | 0 | 0 | 0 | 0 | 0 | 0 |
| 1.45 | 0 | 6.26 | 0 | 0 | 0 | 0 | 0 | 0 | 0 | 0 |
| 1.55 | 0 | 18.31 | 0 | 0 | 0 | 0 | 0 | 0 | 0 | 0 |
| 1.65 | 0 | 3.62 | 0 | 0 | 0 | 0 | 0 | 0 | 0 | 0 |
| 1.75 | 0 | 0.10 | 0 | 0.06 | 0 | 0 | 0 | 0 | 0 | 0 |
| 1.85 | 0 | 0 | 0 | 1.02 | 0 | 0 | 0 | 0 | 0 | 0 |
| 1.95 | 0 | 0 | 0.01 | 4.39 | 0 | 0 | 0 | 0 | 0 | 0 |
| 2.05 | 0 | 0 | 0.25 | 6.46 | 0 | 0 | 0 | 0 | 0 | 0 |
| 2.15 | 0.01 | 0 | 1.21 | 5.02 | 0 | 0 | 0 | 0 | 0 | 0 |
| 2.25 | 0.14 | 0 | 2.83 | 2.61 | 0 | 0 | 0 | 0 | 0 | 0 |
| 2.35 | 1.06 | 0 | 3.59 | 1.08 | 0 | 0 | 0 | 0 | 0 | 0 |
| 2.45 | 2.79 | 0 | 3.48 | 0.39 | 0 | 0 | 0 | 0 | 0 | 0 |
| 2.55 | 2.99 | 0 | 2.69 | 0.17 | 0 | 0 | 0 | 0 | 0 | 0 |
| 2.65 | 1.88 | 0 | 2.01 | 0.07 | 0 | 0.03 | 0.06 | 0 | 0 | 0 |
| 2.75 | 1.10 | 0 | 1.44 | 0.04 | 0 | 0.19 | 0.20 | 0 | 0 | 0 |
| 2.85 | 1.12 | 0.01 | 1.02 | 0.04 | 0 | 0.90 | 0.27 | 0 | 0 | 0 |
| 2.95 | 1.21 | 0.04 | 0.78 | 0.05 | 0 | 2.23 | 0.30 | 0 | 0.01 | 0 |
| 3.05 | 1.18 | 0.08 | 0.59 | 0.07 | 0 | 3.54 | 0.61 | 0.05 | 0.03 | 0 |
| 3.15 | 1.10 | 0.19 | 0.55 | 0.12 | 0 | 3.85 | 1.76 | 0.09 | 0.13 | 0 |
| 3.25 | 0.99 | 0.35 | 0.49 | 0.24 | 0 | 3.46 | 4.62 | 0.34 | 0.37 | 0 |
| 3.35 | 0.85 | 0.54 | 0.49 | 0.36 | 0 | 3.52 | 7.42 | 0.70 | 0.91 | 0 |
| 3.45 | 0.74 | 0.71 | 0.50 | 0.56 | 0 | 3.32 | 7.76 | 1.60 | 1.76 | 0 |
| 3.55 | 0.69 | 1.00 | 0.55 | 0.80 | 0 | 2.90 | 5.24 | 2.02 | 2.32 | 0 |
| 3.65 | 0.64 | 1.12 | 0.62 | 0.96 | 0 | 2.41 | 2.50 | 2.46 | 2.23 | 0 |
| 3.75 | 0.61 | 1.24 | 0.70 | 1.21 | 0 | 1.71 | 0.91 | 2.90 | 1.83 | 0 |
| 3.85 | 0.63 | 1.42 | 0.78 | 1.29 | 0.01 | 1.11 | 0.24 | 2.74 | 1.47 | 0 |
| 3.95 | 0.67 | 1.46 | 0.93 | 1.39 | 0.05 | 0.85 | 0.13 | 2.28 | 1.41 | 0.01 |
| 4.05 | 0.78 | 1.52 | 0.97 | 1.55 | 0.26 | 0.49 | 0.13 | 1.71 | 1.51 | 0.03 |
| 4.15 | 0.85 | 1.54 | 1.11 | 1.63 | 0.54 | 0.32 | 0.15 | 1.41 | 1.50 | 0.12 |
| 4.25 | 0.88 | 1.60 | 1.18 | 1.70 | 0.90 | 0.28 | 0.12 | 1.03 | 1.56 | 0.23 |
| 4.35 | 0.92 | 1.49 | 1.27 | 1.80 | 1.31 | 0.23 | 0.17 | 0.62 | 1.35 | 0.43 |
| 4.45 | 0.97 | 1.41 | 1.34 | 1.74 | 1.66 | 0.24 | 0.18 | 0.47 | 1.18 | 0.85 |
| 4.55 | 1.03 | 1.32 | 1.33 | 1.37 | 2.07 | 0.25 | 0.18 | 0.43 | 0.95 | 0.95 |
| 4.65 | 1.16 | 1.18 | 1.22 | 0.97 | 2.52 | 0.23 | 0.17 | 0.53 | 0.72 | 1.39 |
| 4.75 | 1.24 | 1.07 | 1.13 | 0.66 | 2.98 | 0.26 | 0.15 | 0.69 | 0.51 | 1.93 |
| 4.85 | 1.34 | 0.98 | 1.04 | 0.55 | 3.31 | 0.27 | 0.12 | 0.67 | 0.38 | 2.18 |
| 4.95 | 1.45 | 0.95 | 0.98 | 0.58 | 3.52 | 0.22 | 0.11 | 0.95 | 0.29 | 2.26 |
| 5.05 | 1.47 | 0.91 | 0.94 | 0.61 | 3.49 | 0.24 | 0.13 | 0.95 | 0.22 | 2.19 |
| 5.15 | 1.43 | 0.94 | 0.94 | 0.68 | 3.02 | 0.24 | 0.18 | 0.89 | 0.21 | 1.49 |
| 5.25 | 1.34 | 1.04 | 0.87 | 0.77 | 2.44 | 0.27 | 0.24 | 0.70 | 0.33 | 1.42 |
| 5.35 | 1.20 | 1.19 | 0.85 | 0.78 | 1.88 | 0.36 | 0.40 | 0.55 | 0.59 | 0.97 |
| 5.45 | 1.07 | 1.28 | 0.82 | 0.86 | 1.28 | 0.42 | 0.62 | 0.44 | 0.81 | 0.82 |
| 5.55 | 0.95 | 1.33 | 0.77 | 0.87 | 0.93 | 0.60 | 0.79 | 0.39 | 1.09 | 1.24 |
| 5.65 | 0.86 | 1.21 | 0.79 | 0.97 | 0.58 | 0.77 | 1.03 | 0.46 | 1.47 | 1.35 |
| 5.75 | 0.80 | 1.12 | 0.83 | 0.99 | 0.31 | 0.91 | 1.10 | 0.59 | 2.04 | 1.84 |
| 5.85 | 0.78 | 1.01 | 0.85 | 1.02 | 0.14 | 1.07 | 1.11 | 0.72 | 2.44 | 2.38 |
| 5.95 | 0.78 | 0.98 | 0.90 | 1.06 | 0.05 | 1.25 | 1.08 | 1.01 | 2.61 | 2.61 |

At 1675 K:

| r (Å) | O–O | O–P | O–Ca | O–Sc | P–P | P–Ca | P–Sc | Ca–Ca | Ca–Sc | Sc–Sc |
| --- | --- | --- | --- | --- | --- | --- | --- | --- | --- | --- |
| 1.35 | 0 | 0.16 | 0 | 0 | 0 | 0 | 0 | 0 | 0 | 0 |
| 1.45 | 0 | 6.92 | 0 | 0 | 0 | 0 | 0 | 0 | 0 | 0 |
| 1.55 | 0 | 16.06 | 0 | 0 | 0 | 0 | 0 | 0 | 0 | 0 |
| 1.65 | 0 | 5.14 | 0 | 0 | 0 | 0 | 0 | 0 | 0 | 0 |
| 1.75 | 0 | 0.48 | 0 | 0.18 | 0 | 0 | 0 | 0 | 0 | 0 |
| 1.85 | 0 | 0.02 | 0 | 1.48 | 0 | 0 | 0 | 0 | 0 | 0 |
| 1.95 | 0 | 0 | 0.11 | 4.44 | 0 | 0 | 0 | 0 | 0 | 0 |
| 2.05 | 0 | 0 | 0.55 | 5.62 | 0 | 0 | 0 | 0 | 0 | 0 |
| 2.15 | 0.04 | 0 | 1.53 | 4.40 | 0 | 0 | 0 | 0 | 0 | 0 |
| 2.25 | 0.31 | 0 | 2.58 | 2.68 | 0 | 0 | 0 | 0 | 0 | 0 |
| 2.35 | 1.26 | 0 | 3.06 | 1.33 | 0 | 0 | 0 | 0 | 0 | 0 |
| 2.45 | 2.50 | 0 | 2.93 | 0.69 | 0 | 0 | 0 | 0 | 0 | 0 |
| 2.55 | 2.77 | 0 | 2.48 | 0.35 | 0 | 0.04 | 0.01 | 0 | 0 | 0 |
| 2.65 | 2.02 | 0 | 1.95 | 0.20 | 0 | 0.14 | 0.07 | 0 | 0 | 0 |
| 2.75 | 1.34 | 0.01 | 1.44 | 0.16 | 0 | 0.43 | 0.23 | 0 | 0 | 0 |
| 2.85 | 1.09 | 0.02 | 1.16 | 0.09 | 0 | 1.26 | 0.36 | 0 | 0 | 0 |
| 2.95 | 1.10 | 0.05 | 0.91 | 0.13 | 0 | 2.34 | 0.47 | 0.01 | 0.02 | 0 |
| 3.05 | 1.06 | 0.12 | 0.79 | 0.15 | 0 | 2.77 | 0.93 | 0.05 | 0.07 | 0 |
| 3.15 | 1.01 | 0.18 | 0.69 | 0.17 | 0 | 3.34 | 2.11 | 0.22 | 0.18 | 0 |
| 3.25 | 0.88 | 0.38 | 0.62 | 0.25 | 0 | 3.27 | 4.04 | 0.50 | 0.44 | 0 |
| 3.35 | 0.79 | 0.48 | 0.54 | 0.35 | 0 | 3.37 | 6.22 | 0.95 | 0.91 | 0 |
| 3.45 | 0.76 | 0.68 | 0.60 | 0.45 | 0 | 3.29 | 6.93 | 1.18 | 1.46 | 0 |
| 3.55 | 0.67 | 0.86 | 0.62 | 0.67 | 0 | 2.77 | 5.37 | 1.87 | 1.89 | 0 |
| 3.65 | 0.67 | 0.95 | 0.67 | 0.88 | 0 | 2.49 | 3.06 | 2.03 | 2.17 | 0 |
| 3.75 | 0.68 | 1.17 | 0.67 | 1.02 | 0.02 | 1.70 | 1.43 | 2.41 | 2.11 | 0 |
| 3.85 | 0.73 | 1.29 | 0.75 | 1.20 | 0.07 | 1.31 | 0.69 | 2.37 | 1.96 | 0.02 |
| 3.95 | 0.75 | 1.52 | 0.90 | 1.35 | 0.18 | 0.90 | 0.27 | 2.25 | 1.71 | 0.06 |
| 4.05 | 0.83 | 1.62 | 0.99 | 1.52 | 0.29 | 0.55 | 0.15 | 2.17 | 1.51 | 0.11 |
| 4.15 | 0.88 | 1.66 | 1.11 | 1.67 | 0.55 | 0.40 | 0.12 | 1.60 | 1.27 | 0.13 |
| 4.25 | 0.91 | 1.65 | 1.18 | 1.88 | 0.84 | 0.36 | 0.13 | 1.31 | 1.12 | 0.28 |
| 4.35 | 0.94 | 1.53 | 1.25 | 1.77 | 1.27 | 0.29 | 0.14 | 0.85 | 1.06 | 0.40 |
| 4.45 | 1.00 | 1.38 | 1.27 | 1.71 | 1.82 | 0.32 | 0.14 | 0.74 | 0.93 | 0.79 |
| 4.55 | 1.05 | 1.29 | 1.24 | 1.37 | 2.07 | 0.29 | 0.19 | 0.58 | 0.75 | 1.06 |
| 4.65 | 1.12 | 1.17 | 1.17 | 1.00 | 2.48 | 0.31 | 0.18 | 0.57 | 0.72 | 1.13 |
| 4.75 | 1.19 | 1.05 | 1.11 | 0.81 | 2.87 | 0.31 | 0.15 | 0.66 | 0.60 | 1.58 |
| 4.85 | 1.28 | 1.01 | 1.01 | 0.66 | 2.84 | 0.32 | 0.19 | 0.55 | 0.64 | 1.81 |
| 4.95 | 1.34 | 0.95 | 0.98 | 0.65 | 2.98 | 0.27 | 0.21 | 0.68 | 0.55 | 1.93 |
| 5.05 | 1.36 | 0.97 | 0.96 | 0.66 | 2.84 | 0.34 | 0.20 | 0.64 | 0.53 | 2.01 |
| 5.15 | 1.39 | 0.99 | 0.91 | 0.63 | 2.79 | 0.36 | 0.29 | 0.64 | 0.71 | 1.67 |
| 5.25 | 1.32 | 1.04 | 0.87 | 0.70 | 2.46 | 0.42 | 0.37 | 0.68 | 0.76 | 1.51 |
| 5.35 | 1.20 | 1.11 | 0.88 | 0.75 | 2.05 | 0.43 | 0.51 | 0.61 | 0.91 | 1.48 |
| 5.45 | 1.12 | 1.14 | 0.85 | 0.85 | 1.67 | 0.48 | 0.59 | 0.54 | 0.94 | 1.71 |
| 5.55 | 1.01 | 1.16 | 0.88 | 0.90 | 1.24 | 0.65 | 0.83 | 0.55 | 1.18 | 1.40 |
| 5.65 | 0.91 | 1.17 | 0.87 | 0.96 | 0.88 | 0.69 | 0.86 | 0.52 | 1.34 | 1.48 |
| 5.75 | 0.86 | 1.16 | 0.90 | 0.98 | 0.62 | 0.77 | 0.98 | 0.66 | 1.63 | 1.74 |
| 5.85 | 0.82 | 1.10 | 0.88 | 1.03 | 0.35 | 0.91 | 1.07 | 0.81 | 1.99 | 1.93 |
| 5.95 | 0.81 | 1.05 | 0.89 | 1.04 | 0.26 | 1.10 | 1.06 | 0.93 | 2.03 | 2.08 |

At 2125 K:

| r (Å) | O–O | O–P | O–Ca | O–Sc | P–P | P–Ca | P–Sc | Ca–Ca | Ca–Sc | Sc–Sc |
| --- | --- | --- | --- | --- | --- | --- | --- | --- | --- | --- |
| 1.35 | 0 | 0.32 | 0 | 0 | 0 | 0 | 0 | 0 | 0 | 0 |
| 1.45 | 0 | 7.31 | 0 | 0 | 0 | 0 | 0 | 0 | 0 | 0 |
| 1.55 | 0 | 14.37 | 0 | 0 | 0 | 0 | 0 | 0 | 0 | 0 |
| 1.65 | 0 | 6.00 | 0 | 0.01 | 0 | 0 | 0 | 0 | 0 | 0 |
| 1.75 | 0 | 0.88 | 0 | 0.23 | 0 | 0 | 0 | 0 | 0 | 0 |
| 1.85 | 0 | 0.08 | 0.02 | 1.79 | 0 | 0 | 0 | 0 | 0 | 0 |
| 1.95 | 0 | 0.01 | 0.18 | 4.00 | 0 | 0 | 0 | 0 | 0 | 0 |
| 2.05 | 0 | 0 | 0.75 | 4.86 | 0 | 0 | 0 | 0 | 0 | 0 |
| 2.15 | 0.06 | 0 | 1.79 | 4.21 | 0 | 0 | 0 | 0 | 0 | 0 |
| 2.25 | 0.41 | 0 | 2.49 | 2.63 | 0 | 0 | 0 | 0 | 0 | 0 |
| 2.35 | 1.33 | 0 | 2.84 | 1.52 | 0 | 0 | 0 | 0 | 0 | 0 |
| 2.45 | 2.40 | 0 | 2.59 | 0.90 | 0 | 0.01 | 0.01 | 0 | 0 | 0 |
| 2.55 | 2.64 | 0 | 2.22 | 0.53 | 0 | 0.08 | 0.04 | 0 | 0 | 0 |
| 2.65 | 2.07 | 0.01 | 1.83 | 0.38 | 0 | 0.21 | 0.16 | 0 | 0 | 0 |
| 2.75 | 1.42 | 0.01 | 1.47 | 0.30 | 0 | 0.63 | 0.26 | 0 | 0 | 0 |
| 2.85 | 1.11 | 0.03 | 1.13 | 0.21 | 0 | 1.42 | 0.52 | 0.01 | 0.01 | 0 |
| 2.95 | 1.00 | 0.07 | 1.03 | 0.19 | 0 | 2.13 | 0.71 | 0.05 | 0.05 | 0 |
| 3.05 | 0.98 | 0.13 | 0.80 | 0.23 | 0 | 2.78 | 1.33 | 0.16 | 0.13 | 0 |
| 3.15 | 0.94 | 0.20 | 0.76 | 0.27 | 0 | 2.97 | 2.01 | 0.28 | 0.25 | 0 |
| 3.25 | 0.89 | 0.34 | 0.72 | 0.32 | 0 | 3.36 | 3.76 | 0.55 | 0.58 | 0 |
| 3.35 | 0.81 | 0.51 | 0.63 | 0.39 | 0 | 3.20 | 5.10 | 0.79 | 0.94 | 0 |
| 3.45 | 0.76 | 0.60 | 0.65 | 0.52 | 0 | 3.13 | 6.23 | 0.98 | 1.36 | 0.02 |
| 3.55 | 0.71 | 0.82 | 0.65 | 0.66 | 0 | 2.66 | 5.14 | 1.60 | 1.63 | 0.06 |
| 3.65 | 0.70 | 1.02 | 0.71 | 0.80 | 0.02 | 2.27 | 3.34 | 1.97 | 1.82 | 0.03 |
| 3.75 | 0.72 | 1.16 | 0.74 | 0.93 | 0.05 | 1.84 | 1.87 | 2.15 | 2.02 | 0.10 |
| 3.85 | 0.77 | 1.31 | 0.81 | 1.17 | 0.05 | 1.45 | 1.01 | 2.29 | 2.02 | 0.20 |
| 3.95 | 0.76 | 1.47 | 0.86 | 1.31 | 0.24 | 0.99 | 0.62 | 1.97 | 1.85 | 0.19 |
| 4.05 | 0.84 | 1.58 | 1.00 | 1.47 | 0.32 | 0.76 | 0.36 | 1.97 | 1.62 | 0.30 |
| 4.15 | 0.89 | 1.61 | 1.05 | 1.64 | 0.53 | 0.45 | 0.27 | 1.63 | 1.60 | 0.38 |
| 4.25 | 0.92 | 1.54 | 1.15 | 1.70 | 0.90 | 0.41 | 0.22 | 1.46 | 1.06 | 0.57 |
| 4.35 | 0.96 | 1.51 | 1.20 | 1.73 | 1.24 | 0.38 | 0.23 | 1.03 | 0.99 | 0.90 |
| 4.45 | 1.02 | 1.44 | 1.26 | 1.58 | 1.60 | 0.32 | 0.20 | 0.85 | 1.03 | 0.79 |
| 4.55 | 1.05 | 1.30 | 1.22 | 1.39 | 2.03 | 0.29 | 0.14 | 0.84 | 0.77 | 1.17 |
| 4.65 | 1.12 | 1.19 | 1.15 | 1.13 | 2.30 | 0.30 | 0.15 | 0.76 | 0.76 | 1.30 |
| 4.75 | 1.19 | 1.07 | 1.07 | 0.86 | 2.67 | 0.31 | 0.17 | 0.71 | 0.65 | 1.34 |
| 4.85 | 1.23 | 1.01 | 1.03 | 0.72 | 3.05 | 0.27 | 0.15 | 0.66 | 0.54 | 1.51 |
| 4.95 | 1.29 | 0.99 | 0.96 | 0.67 | 2.92 | 0.28 | 0.17 | 0.77 | 0.61 | 1.55 |
| 5.05 | 1.32 | 0.98 | 0.91 | 0.69 | 2.90 | 0.32 | 0.23 | 0.71 | 0.57 | 1.47 |
| 5.15 | 1.32 | 1.00 | 0.90 | 0.67 | 2.64 | 0.36 | 0.27 | 0.69 | 0.68 | 1.51 |
| 5.25 | 1.24 | 1.06 | 0.87 | 0.73 | 2.46 | 0.43 | 0.31 | 0.59 | 0.74 | 1.34 |
| 5.35 | 1.18 | 1.08 | 0.83 | 0.78 | 2.10 | 0.43 | 0.43 | 0.60 | 0.77 | 1.20 |
| 5.45 | 1.11 | 1.11 | 0.89 | 0.83 | 1.64 | 0.55 | 0.48 | 0.63 | 0.94 | 1.29 |
| 5.55 | 1.01 | 1.16 | 0.90 | 0.86 | 1.29 | 0.60 | 0.71 | 0.60 | 1.09 | 1.23 |
| 5.65 | 0.95 | 1.13 | 0.87 | 0.92 | 1.01 | 0.68 | 0.84 | 0.62 | 1.35 | 1.55 |
| 5.75 | 0.90 | 1.12 | 0.90 | 0.96 | 0.69 | 0.81 | 0.92 | 0.65 | 1.46 | 1.58 |
| 5.85 | 0.88 | 1.10 | 0.92 | 1.03 | 0.45 | 0.91 | 1.01 | 0.75 | 1.85 | 1.75 |
| 5.95 | 0.83 | 1.12 | 0.90 | 1.00 | 0.29 | 1.02 | 1.05 | 0.90 | 2.08 | 1.97 |

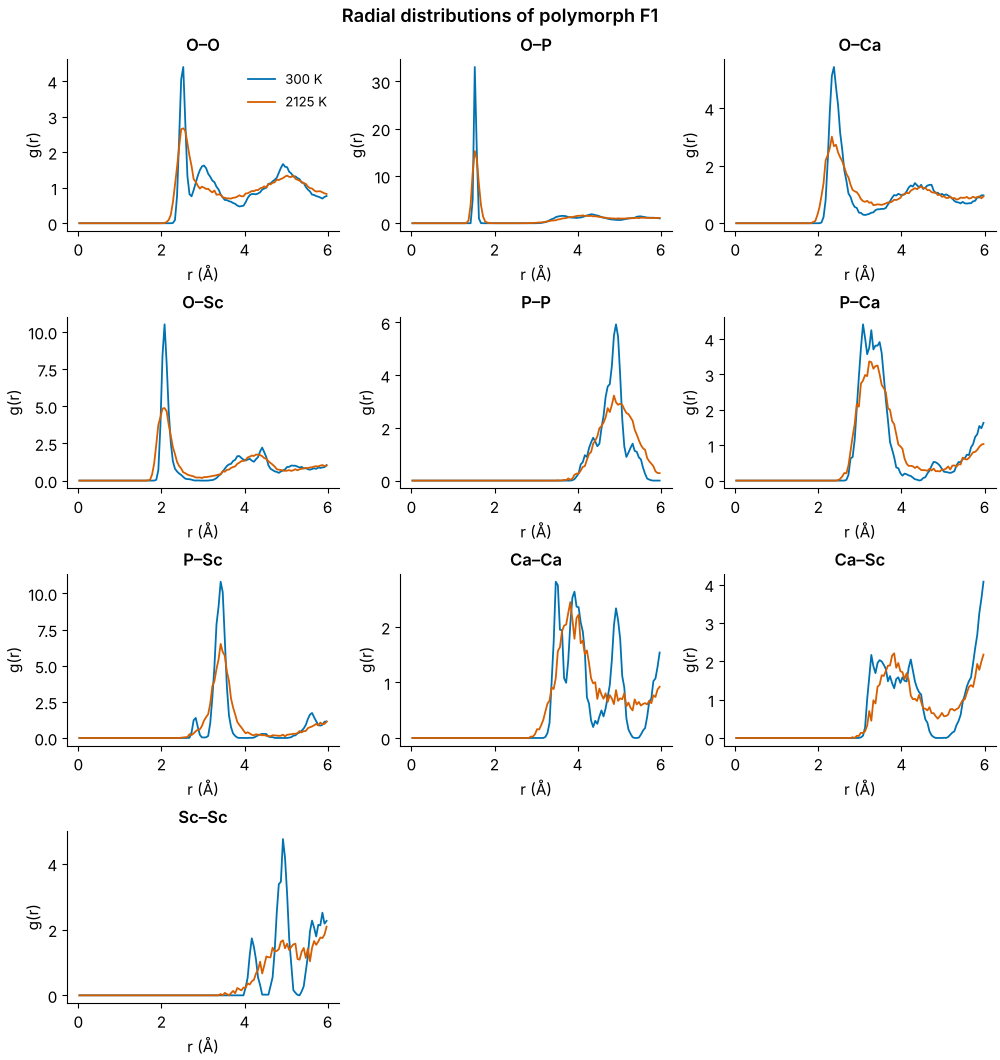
The radial distribution of each pair of elements in polymorph F1, at 300 and 2125 K.

The number of neighbours is the integral of 4πr²ρ g(r) out to the minimum after the first peak, on the finer steps. A peak under 0.8 doesn't count, and a pair is left out unless g(r), smoothed, then falls to under 1 and under 0.6 of the peak within the range gathered.

| T (K) | Pair | Peak (Å) | Height | Minimum (Å) | Of the second round the first | Of the first round the second |
| --- | --- | --- | --- | --- | --- | --- |
| 300 | O–O | 2.53 | 4.4 | 2.75 | 3.47 | 3.47 |
| 1200 | O–O | 2.53 | 3.2 | 3.75 | 9.26 | 9.26 |
| 1675 | O–O | 2.53 | 2.9 | 3.65 | 8.38 | 8.38 |
| 2125 | O–O | 2.53 | 2.7 | 3.65 | 8.24 | 8.24 |
| 300 | O–P | 1.53 | 33.0 | 1.85 | 1.00 | 4.00 |
| 750 | O–P | 1.53 | 23.7 | 1.90 | 1.00 | 4.00 |
| 1200 | O–P | 1.53 | 20.4 | 2.00 | 1.00 | 4.00 |
| 1675 | O–P | 1.53 | 17.6 | 2.10 | 1.00 | 4.00 |
| 2125 | O–P | 1.53 | 15.3 | 2.45 | 1.00 | 4.00 |
| 300 | O–Ca | 2.38 | 5.4 | 3.15 | 1.46 | 7.80 |
| 750 | O–Ca | 2.33 | 4.4 | 3.30 | 1.53 | 8.16 |
| 1200 | O–Ca | 2.38 | 3.7 | 3.40 | 1.57 | 8.37 |
| 1675 | O–Ca | 2.33 | 3.1 | 3.40 | 1.55 | 8.25 |
| 2125 | O–Ca | 2.33 | 3.0 | 3.45 | 1.57 | 8.37 |
| 300 | O–Sc | 2.08 | 10.5 | 3.05 | 0.75 | 6.00 |
| 750 | O–Sc | 2.08 | 7.3 | 3.05 | 0.75 | 6.00 |
| 1200 | O–Sc | 2.08 | 6.5 | 2.85 | 0.70 | 5.60 |
| 1675 | O–Sc | 2.02 | 5.8 | 2.90 | 0.70 | 5.64 |
| 2125 | O–Sc | 2.08 | 4.9 | 2.95 | 0.72 | 5.73 |
| 300 | P–Ca | 3.08 | 4.4 | 4.45 | 4.00 | 5.33 |
| 750 | P–Ca | 3.18 | 4.3 | 4.35 | 3.98 | 5.31 |
| 1200 | P–Ca | 3.12 | 4.0 | 4.40 | 4.01 | 5.35 |
| 1675 | P–Ca | 3.43 | 3.5 | 5.00 | 4.34 | 5.79 |
| 2125 | P–Ca | 3.23 | 3.4 | 4.90 | 4.23 | 5.64 |
| 300 | P–Sc | 2.83 | 1.4 | 3.05 | 0.13 | 0.25 |
| 750 | P–Sc | 3.48 | 8.5 | 4.90 | 3.00 | 6.00 |
| 1200 | P–Sc | 3.43 | 8.1 | 5.00 | 2.98 | 5.97 |
| 1675 | P–Sc | 3.43 | 7.1 | 4.20 | 2.77 | 5.53 |
| 2125 | P–Sc | 3.43 | 6.5 | 4.65 | 2.89 | 5.78 |
| 750 | Ca–Ca | 3.93 | 2.4 | 4.50 | 3.16 | 3.16 |
| 1200 | Ca–Ca | 3.73 | 3.0 | 4.55 | 3.38 | 3.38 |
| 1675 | Ca–Ca | 3.73 | 2.5 | 5.60 | 5.18 | 5.18 |
| 2125 | Ca–Ca | 3.83 | 2.4 | 5.30 | 4.64 | 4.64 |
| 750 | Ca–Sc | 3.53 | 2.2 | 5.00 | 2.67 | 4.00 |
| 1200 | Ca–Sc | 3.58 | 2.4 | 5.10 | 2.68 | 4.02 |
| 1675 | Ca–Sc | 3.62 | 2.3 | 5.00 | 2.55 | 3.82 |
| 2125 | Ca–Sc | 3.83 | 2.2 | 4.90 | 2.44 | 3.66 |
| 300 | Sc–Sc | 4.17 | 1.7 | 4.55 | 0.50 | 0.50 |
| 750 | Sc–Sc | 4.23 | 1.0 | 4.55 | 0.51 | 0.51 |
| 1200 | Sc–Sc | 4.98 | 2.3 | 5.45 | 3.02 | 3.02 |

### Vibrational spectra

Each element's spectrum is the power of the Fourier transform of its velocities, in overlapping windows of 4 ps, with the frequencies corrected for the time step. For comparison the 900 harmonic modes of the same box were found at 0 K by finite displacements, up to 35.8 THz, and none is imaginary beyond 0.3i THz. The difference between the two is from expansion and anharmonic motion.

The spectrum of O in 1/THz, smoothed by a Gaussian of σ = 0.45 THz, up to 40.9 THz and without the empty rows:

| THz | Harmonic | 300 K | 750 K | 1200 K | 1675 K | 2125 K |
| --- | --- | --- | --- | --- | --- | --- |
| 0.38 | 0.001 | 0.000 | 0.001 | 0.003 | 0.005 | 0.008 |
| 1.12 | 0.002 | 0.003 | 0.005 | 0.013 | 0.017 | 0.021 |
| 1.88 | 0.013 | 0.015 | 0.020 | 0.029 | 0.034 | 0.038 |
| 2.62 | 0.030 | 0.033 | 0.037 | 0.041 | 0.048 | 0.050 |
| 3.38 | 0.046 | 0.047 | 0.048 | 0.051 | 0.056 | 0.057 |
| 4.12 | 0.048 | 0.050 | 0.052 | 0.059 | 0.061 | 0.061 |
| 4.88 | 0.054 | 0.058 | 0.060 | 0.067 | 0.066 | 0.064 |
| 5.62 | 0.065 | 0.070 | 0.068 | 0.070 | 0.063 | 0.060 |
| 6.38 | 0.066 | 0.071 | 0.068 | 0.062 | 0.054 | 0.051 |
| 7.12 | 0.061 | 0.062 | 0.060 | 0.050 | 0.043 | 0.040 |
| 7.88 | 0.051 | 0.050 | 0.046 | 0.038 | 0.035 | 0.031 |
| 8.62 | 0.044 | 0.042 | 0.036 | 0.030 | 0.028 | 0.026 |
| 9.38 | 0.036 | 0.032 | 0.028 | 0.026 | 0.025 | 0.024 |
| 10.12 | 0.026 | 0.026 | 0.023 | 0.024 | 0.024 | 0.025 |
| 10.88 | 0.019 | 0.020 | 0.022 | 0.024 | 0.028 | 0.030 |
| 11.62 | 0.021 | 0.025 | 0.029 | 0.032 | 0.038 | 0.040 |
| 12.38 | 0.042 | 0.040 | 0.043 | 0.049 | 0.050 | 0.049 |
| 13.12 | 0.045 | 0.049 | 0.052 | 0.056 | 0.050 | 0.044 |
| 13.88 | 0.055 | 0.057 | 0.050 | 0.043 | 0.036 | 0.032 |
| 14.62 | 0.045 | 0.039 | 0.029 | 0.024 | 0.024 | 0.024 |
| 15.38 | 0.013 | 0.014 | 0.015 | 0.018 | 0.022 | 0.025 |
| 16.12 | 0.017 | 0.021 | 0.026 | 0.030 | 0.034 | 0.037 |
| 16.88 | 0.051 | 0.051 | 0.050 | 0.051 | 0.051 | 0.050 |
| 17.62 | 0.047 | 0.049 | 0.050 | 0.052 | 0.050 | 0.049 |
| 18.38 | 0.044 | 0.043 | 0.045 | 0.042 | 0.039 | 0.036 |
| 19.12 | 0.044 | 0.040 | 0.037 | 0.030 | 0.026 | 0.022 |
| 19.88 | 0.028 | 0.024 | 0.019 | 0.015 | 0.014 | 0.012 |
| 20.62 | 0.008 | 0.007 | 0.006 | 0.007 | 0.007 | 0.007 |
| 21.38 | 0.000 | 0.002 | 0.003 | 0.004 | 0.005 | 0.005 |
| 22.12 | 0.000 | 0.001 | 0.002 | 0.003 | 0.004 | 0.005 |
| 22.88 | 0.000 | 0.001 | 0.002 | 0.002 | 0.003 | 0.004 |
| 23.62 | 0.000 | 0.001 | 0.002 | 0.002 | 0.003 | 0.004 |
| 24.38 | 0.000 | 0.001 | 0.002 | 0.002 | 0.004 | 0.005 |
| 25.12 | 0.000 | 0.001 | 0.002 | 0.002 | 0.004 | 0.007 |
| 25.88 | 0.000 | 0.001 | 0.002 | 0.003 | 0.005 | 0.009 |
| 26.62 | 0.000 | 0.001 | 0.003 | 0.004 | 0.008 | 0.014 |
| 27.38 | 0.002 | 0.004 | 0.007 | 0.006 | 0.014 | 0.022 |
| 28.12 | 0.008 | 0.008 | 0.013 | 0.014 | 0.025 | 0.031 |
| 28.88 | 0.013 | 0.017 | 0.027 | 0.035 | 0.039 | 0.039 |
| 29.62 | 0.038 | 0.043 | 0.049 | 0.051 | 0.044 | 0.037 |
| 30.38 | 0.062 | 0.062 | 0.055 | 0.047 | 0.036 | 0.029 |
| 31.12 | 0.054 | 0.047 | 0.039 | 0.033 | 0.027 | 0.022 |
| 31.88 | 0.036 | 0.028 | 0.026 | 0.022 | 0.020 | 0.018 |
| 32.62 | 0.022 | 0.018 | 0.019 | 0.016 | 0.016 | 0.016 |
| 33.38 | 0.018 | 0.016 | 0.016 | 0.014 | 0.013 | 0.013 |
| 34.12 | 0.017 | 0.017 | 0.017 | 0.013 | 0.010 | 0.009 |
| 34.88 | 0.020 | 0.015 | 0.012 | 0.009 | 0.007 | 0.006 |
| 35.62 | 0.013 | 0.006 | 0.005 | 0.004 | 0.004 | 0.004 |
| 36.38 | 0.002 | 0.001 | 0.002 | 0.002 | 0.003 | 0.003 |
| 37.12 | 0.000 | 0.001 | 0.001 | 0.001 | 0.002 | 0.002 |
| 37.88 | 0.000 | 0.000 | 0.001 | 0.001 | 0.001 | 0.002 |
| 38.62 | 0.000 | 0.000 | 0.001 | 0.001 | 0.001 | 0.001 |
| 39.38 | 0.000 | 0.000 | 0.000 | 0.001 | 0.001 | 0.001 |
| 40.12 | 0.000 | 0.000 | 0.000 | 0.000 | 0.001 | 0.001 |
| 40.88 | 0.000 | 0.000 | 0.000 | 0.000 | 0.001 | 0.001 |

The spectrum of P in 1/THz, smoothed by a Gaussian of σ = 0.45 THz, up to 40.9 THz and without the empty rows:

| THz | Harmonic | 300 K | 750 K | 1200 K | 1675 K | 2125 K |
| --- | --- | --- | --- | --- | --- | --- |
| 0.38 | 0.003 | 0.000 | 0.000 | 0.002 | 0.003 | 0.005 |
| 1.12 | 0.002 | 0.003 | 0.005 | 0.010 | 0.013 | 0.017 |
| 1.88 | 0.014 | 0.017 | 0.020 | 0.028 | 0.029 | 0.033 |
| 2.62 | 0.034 | 0.037 | 0.037 | 0.039 | 0.039 | 0.042 |
| 3.38 | 0.048 | 0.049 | 0.045 | 0.045 | 0.044 | 0.045 |
| 4.12 | 0.045 | 0.047 | 0.046 | 0.048 | 0.048 | 0.047 |
| 4.88 | 0.047 | 0.051 | 0.049 | 0.053 | 0.051 | 0.049 |
| 5.62 | 0.050 | 0.054 | 0.050 | 0.052 | 0.049 | 0.047 |
| 6.38 | 0.046 | 0.049 | 0.045 | 0.044 | 0.041 | 0.039 |
| 7.12 | 0.038 | 0.039 | 0.037 | 0.035 | 0.032 | 0.030 |
| 7.88 | 0.029 | 0.028 | 0.029 | 0.026 | 0.024 | 0.021 |
| 8.62 | 0.024 | 0.024 | 0.023 | 0.019 | 0.018 | 0.016 |
| 9.38 | 0.019 | 0.018 | 0.016 | 0.015 | 0.014 | 0.014 |
| 10.12 | 0.013 | 0.014 | 0.013 | 0.012 | 0.011 | 0.011 |
| 10.88 | 0.011 | 0.010 | 0.011 | 0.009 | 0.009 | 0.009 |
| 11.62 | 0.008 | 0.008 | 0.008 | 0.007 | 0.008 | 0.008 |
| 12.38 | 0.006 | 0.007 | 0.007 | 0.007 | 0.007 | 0.007 |
| 13.12 | 0.006 | 0.007 | 0.007 | 0.007 | 0.007 | 0.008 |
| 13.88 | 0.007 | 0.008 | 0.008 | 0.007 | 0.008 | 0.008 |
| 14.62 | 0.006 | 0.007 | 0.007 | 0.008 | 0.009 | 0.011 |
| 15.38 | 0.003 | 0.006 | 0.009 | 0.012 | 0.016 | 0.020 |
| 16.12 | 0.023 | 0.028 | 0.031 | 0.035 | 0.040 | 0.041 |
| 16.88 | 0.073 | 0.072 | 0.068 | 0.071 | 0.071 | 0.067 |
| 17.62 | 0.065 | 0.069 | 0.069 | 0.076 | 0.074 | 0.070 |
| 18.38 | 0.059 | 0.059 | 0.059 | 0.060 | 0.058 | 0.051 |
| 19.12 | 0.057 | 0.052 | 0.047 | 0.041 | 0.038 | 0.031 |
| 19.88 | 0.034 | 0.030 | 0.023 | 0.021 | 0.019 | 0.018 |
| 20.62 | 0.009 | 0.008 | 0.008 | 0.010 | 0.011 | 0.011 |
| 21.38 | 0.000 | 0.002 | 0.004 | 0.006 | 0.008 | 0.009 |
| 22.12 | 0.000 | 0.001 | 0.003 | 0.004 | 0.006 | 0.008 |
| 22.88 | 0.000 | 0.001 | 0.003 | 0.004 | 0.006 | 0.008 |
| 23.62 | 0.000 | 0.001 | 0.002 | 0.004 | 0.006 | 0.008 |
| 24.38 | 0.000 | 0.001 | 0.002 | 0.004 | 0.006 | 0.009 |
| 25.12 | 0.000 | 0.001 | 0.003 | 0.004 | 0.007 | 0.011 |
| 25.88 | 0.000 | 0.001 | 0.003 | 0.005 | 0.009 | 0.015 |
| 26.62 | 0.000 | 0.002 | 0.005 | 0.006 | 0.013 | 0.021 |
| 27.38 | 0.003 | 0.006 | 0.010 | 0.009 | 0.021 | 0.031 |
| 28.12 | 0.011 | 0.012 | 0.017 | 0.018 | 0.035 | 0.042 |
| 28.88 | 0.012 | 0.017 | 0.027 | 0.040 | 0.051 | 0.053 |
| 29.62 | 0.027 | 0.040 | 0.052 | 0.066 | 0.064 | 0.059 |
| 30.38 | 0.066 | 0.077 | 0.084 | 0.081 | 0.066 | 0.054 |
| 31.12 | 0.095 | 0.092 | 0.084 | 0.072 | 0.057 | 0.047 |
| 31.88 | 0.089 | 0.072 | 0.064 | 0.054 | 0.046 | 0.042 |
| 32.62 | 0.058 | 0.049 | 0.051 | 0.040 | 0.038 | 0.037 |
| 33.38 | 0.049 | 0.046 | 0.042 | 0.036 | 0.032 | 0.030 |
| 34.12 | 0.046 | 0.046 | 0.043 | 0.033 | 0.023 | 0.021 |
| 34.88 | 0.053 | 0.040 | 0.030 | 0.020 | 0.015 | 0.013 |
| 35.62 | 0.035 | 0.017 | 0.012 | 0.009 | 0.009 | 0.008 |
| 36.38 | 0.006 | 0.004 | 0.004 | 0.005 | 0.005 | 0.006 |
| 37.12 | 0.000 | 0.001 | 0.002 | 0.003 | 0.003 | 0.004 |
| 37.88 | 0.000 | 0.001 | 0.002 | 0.002 | 0.002 | 0.003 |
| 38.62 | 0.000 | 0.000 | 0.001 | 0.001 | 0.002 | 0.002 |
| 39.38 | 0.000 | 0.000 | 0.001 | 0.001 | 0.001 | 0.001 |
| 40.12 | 0.000 | 0.000 | 0.001 | 0.001 | 0.001 | 0.001 |
| 40.88 | 0.000 | 0.000 | 0.000 | 0.001 | 0.001 | 0.001 |

The spectrum of Ca in 1/THz, smoothed by a Gaussian of σ = 0.45 THz, up to 40.9 THz and without the empty rows:

| THz | Harmonic | 300 K | 750 K | 1200 K | 1675 K | 2125 K |
| --- | --- | --- | --- | --- | --- | --- |
| 0.38 | 0.004 | 0.001 | 0.001 | 0.004 | 0.008 | 0.013 |
| 1.12 | 0.005 | 0.008 | 0.012 | 0.022 | 0.036 | 0.045 |
| 1.88 | 0.030 | 0.036 | 0.048 | 0.059 | 0.077 | 0.086 |
| 2.62 | 0.064 | 0.069 | 0.085 | 0.099 | 0.113 | 0.119 |
| 3.38 | 0.096 | 0.099 | 0.112 | 0.125 | 0.135 | 0.133 |
| 4.12 | 0.116 | 0.120 | 0.132 | 0.138 | 0.143 | 0.141 |
| 4.88 | 0.137 | 0.138 | 0.145 | 0.147 | 0.139 | 0.141 |
| 5.62 | 0.145 | 0.144 | 0.140 | 0.147 | 0.133 | 0.128 |
| 6.38 | 0.131 | 0.132 | 0.132 | 0.136 | 0.121 | 0.112 |
| 7.12 | 0.131 | 0.135 | 0.131 | 0.121 | 0.106 | 0.097 |
| 7.88 | 0.135 | 0.129 | 0.114 | 0.099 | 0.086 | 0.078 |
| 8.62 | 0.121 | 0.112 | 0.088 | 0.072 | 0.064 | 0.061 |
| 9.38 | 0.084 | 0.074 | 0.058 | 0.048 | 0.045 | 0.045 |
| 10.12 | 0.049 | 0.048 | 0.038 | 0.031 | 0.031 | 0.032 |
| 10.88 | 0.027 | 0.027 | 0.025 | 0.020 | 0.021 | 0.021 |
| 11.62 | 0.012 | 0.013 | 0.015 | 0.013 | 0.014 | 0.014 |
| 12.38 | 0.007 | 0.008 | 0.010 | 0.009 | 0.011 | 0.011 |
| 13.12 | 0.007 | 0.007 | 0.008 | 0.008 | 0.008 | 0.009 |
| 13.88 | 0.006 | 0.007 | 0.007 | 0.006 | 0.007 | 0.007 |
| 14.62 | 0.004 | 0.005 | 0.005 | 0.004 | 0.005 | 0.006 |
| 15.38 | 0.002 | 0.002 | 0.003 | 0.003 | 0.004 | 0.005 |
| 16.12 | 0.001 | 0.002 | 0.003 | 0.003 | 0.004 | 0.004 |
| 16.88 | 0.003 | 0.003 | 0.004 | 0.004 | 0.004 | 0.004 |
| 17.62 | 0.003 | 0.003 | 0.003 | 0.003 | 0.004 | 0.004 |
| 18.38 | 0.003 | 0.003 | 0.003 | 0.003 | 0.003 | 0.003 |
| 19.12 | 0.003 | 0.002 | 0.002 | 0.002 | 0.002 | 0.002 |
| 19.88 | 0.002 | 0.002 | 0.001 | 0.001 | 0.001 | 0.002 |
| 20.62 | 0.001 | 0.001 | 0.001 | 0.001 | 0.001 | 0.001 |
| 21.38 | 0.000 | 0.000 | 0.000 | 0.001 | 0.001 | 0.001 |
| 22.12 | 0.000 | 0.000 | 0.000 | 0.000 | 0.001 | 0.001 |
| 22.88 | 0.000 | 0.000 | 0.000 | 0.000 | 0.001 | 0.001 |
| 23.62 | 0.000 | 0.000 | 0.000 | 0.000 | 0.000 | 0.001 |

The spectrum of Sc in 1/THz, smoothed by a Gaussian of σ = 0.45 THz, up to 40.9 THz and without the empty rows:

| THz | Harmonic | 300 K | 750 K | 1200 K | 1675 K | 2125 K |
| --- | --- | --- | --- | --- | --- | --- |
| 0.38 | 0.004 | 0.000 | 0.001 | 0.003 | 0.005 | 0.009 |
| 1.12 | 0.003 | 0.004 | 0.007 | 0.017 | 0.021 | 0.030 |
| 1.88 | 0.019 | 0.023 | 0.030 | 0.041 | 0.044 | 0.056 |
| 2.62 | 0.050 | 0.054 | 0.057 | 0.056 | 0.060 | 0.071 |
| 3.38 | 0.069 | 0.069 | 0.069 | 0.063 | 0.064 | 0.072 |
| 4.12 | 0.068 | 0.066 | 0.066 | 0.061 | 0.064 | 0.071 |
| 4.88 | 0.062 | 0.062 | 0.063 | 0.062 | 0.067 | 0.071 |
| 5.62 | 0.062 | 0.067 | 0.067 | 0.066 | 0.073 | 0.077 |
| 6.38 | 0.066 | 0.069 | 0.071 | 0.067 | 0.079 | 0.087 |
| 7.12 | 0.067 | 0.073 | 0.081 | 0.075 | 0.087 | 0.094 |
| 7.88 | 0.079 | 0.084 | 0.103 | 0.104 | 0.105 | 0.104 |
| 8.62 | 0.110 | 0.121 | 0.130 | 0.134 | 0.120 | 0.111 |
| 9.38 | 0.142 | 0.146 | 0.140 | 0.138 | 0.123 | 0.106 |
| 10.12 | 0.157 | 0.158 | 0.125 | 0.121 | 0.107 | 0.088 |
| 10.88 | 0.123 | 0.108 | 0.093 | 0.082 | 0.076 | 0.062 |
| 11.62 | 0.071 | 0.059 | 0.054 | 0.048 | 0.047 | 0.041 |
| 12.38 | 0.038 | 0.032 | 0.031 | 0.031 | 0.032 | 0.029 |
| 13.12 | 0.022 | 0.021 | 0.023 | 0.025 | 0.023 | 0.021 |
| 13.88 | 0.021 | 0.020 | 0.019 | 0.020 | 0.017 | 0.015 |
| 14.62 | 0.017 | 0.014 | 0.012 | 0.012 | 0.011 | 0.010 |
| 15.38 | 0.004 | 0.005 | 0.006 | 0.007 | 0.008 | 0.008 |
| 16.12 | 0.002 | 0.004 | 0.005 | 0.007 | 0.007 | 0.008 |
| 16.88 | 0.010 | 0.009 | 0.010 | 0.011 | 0.011 | 0.011 |
| 17.62 | 0.011 | 0.011 | 0.012 | 0.015 | 0.016 | 0.014 |
| 18.38 | 0.014 | 0.013 | 0.014 | 0.016 | 0.016 | 0.014 |
| 19.12 | 0.016 | 0.014 | 0.015 | 0.015 | 0.013 | 0.011 |
| 19.88 | 0.012 | 0.010 | 0.009 | 0.009 | 0.008 | 0.007 |
| 20.62 | 0.004 | 0.003 | 0.004 | 0.005 | 0.005 | 0.005 |
| 21.38 | 0.000 | 0.001 | 0.002 | 0.003 | 0.003 | 0.003 |
| 22.12 | 0.000 | 0.001 | 0.001 | 0.002 | 0.002 | 0.002 |
| 22.88 | 0.000 | 0.000 | 0.001 | 0.001 | 0.002 | 0.002 |
| 23.62 | 0.000 | 0.000 | 0.001 | 0.001 | 0.001 | 0.002 |
| 24.38 | 0.000 | 0.000 | 0.001 | 0.001 | 0.001 | 0.001 |
| 25.12 | 0.000 | 0.000 | 0.000 | 0.001 | 0.001 | 0.001 |
| 25.88 | 0.000 | 0.000 | 0.000 | 0.001 | 0.001 | 0.001 |
| 26.62 | 0.000 | 0.000 | 0.000 | 0.001 | 0.001 | 0.001 |
| 27.38 | 0.000 | 0.000 | 0.001 | 0.001 | 0.001 | 0.001 |
| 28.12 | 0.001 | 0.001 | 0.001 | 0.001 | 0.001 | 0.002 |
| 28.88 | 0.001 | 0.001 | 0.001 | 0.001 | 0.002 | 0.002 |
| 29.62 | 0.001 | 0.001 | 0.002 | 0.002 | 0.002 | 0.002 |
| 30.38 | 0.002 | 0.002 | 0.002 | 0.002 | 0.002 | 0.001 |
| 31.12 | 0.002 | 0.002 | 0.001 | 0.001 | 0.001 | 0.001 |
| 31.88 | 0.001 | 0.001 | 0.001 | 0.001 | 0.001 | 0.001 |
| 32.62 | 0.000 | 0.000 | 0.000 | 0.000 | 0.000 | 0.001 |

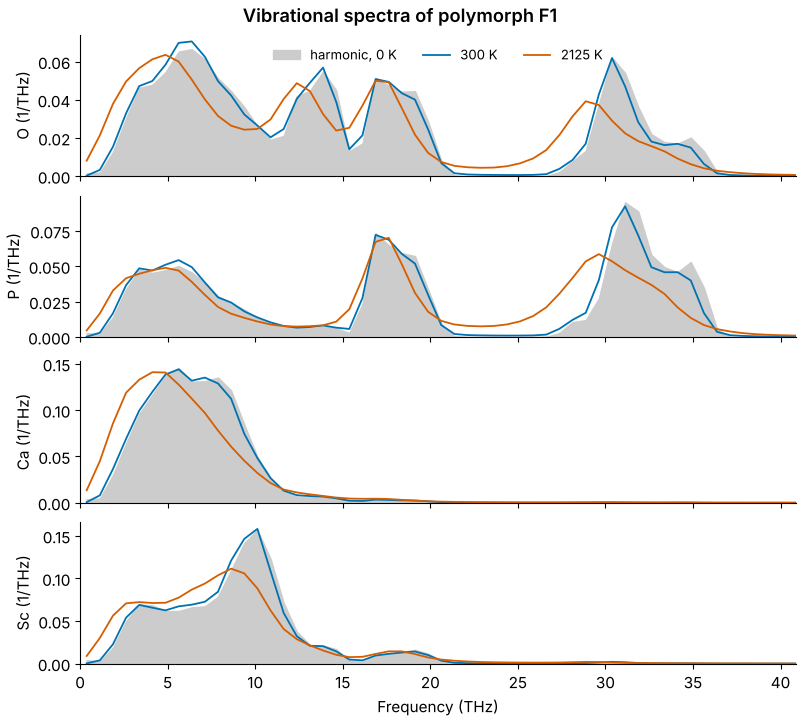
Each element's vibrational spectrum in polymorph F1, from its velocities at 300 and 2125 K, over the harmonic spectrum of the same box at 0 K (grey). Each curve has an area of 1.

Each element's mean frequency is the first moment of its spectrum before smoothing, from 0.2 THz to a quarter above the highest harmonic mode. Broad tails count in it, so it can rise while the peaks fall. The table has it in THz, with the error from the scatter between parts of the run, and its change from the harmonic one.

| Element | Harmonic | 300 K | 750 K | 1200 K | 1675 K | 2125 K |
| --- | --- | --- | --- | --- | --- | --- |
| O | 15.40 | 14.97 ± 0.14 (−2.8%) | 15.00 ± 0.03 (−2.6%) | 14.52 ± 0.20 (−5.7%) | 14.39 ± 0.11 (−6.5%) | 14.38 ± 0.15 (−6.6%) |
| P | 19.82 | 19.29 ± 0.24 (−2.7%) | 19.43 ± 0.07 (−2.0%) | 18.82 ± 0.18 (−5.0%) | 18.67 ± 0.15 (−5.8%) | 18.58 ± 0.17 (−6.3%) |
| Ca | 6.60 | 6.57 ± 0.04 (−0.6%) | 6.34 ± 0.03 (−4.0%) | 6.04 ± 0.04 (−8.6%) | 5.88 ± 0.02 (−10.9%) | 5.81 ± 0.06 (−11.9%) |
| Sc | 8.83 | 8.74 ± 0.06 (−1.0%) | 8.64 ± 0.02 (−2.1%) | 8.67 ± 0.05 (−1.8%) | 8.50 ± 0.04 (−3.6%) | 8.12 ± 0.08 (−8.0%) |

## NMR shieldings of Ca3Sc2P4O16, polymorph F1

A magnetic field drives currents in the electrons, whose own field at a nucleus is −σB. The shielding tensor σ has principal values σ₁₁ ≤ σ₂₂ ≤ σ₃₃. Their mean is the isotropic shielding, which places a line under fast spinning. The span σ₃₃ − σ₁₁ and the skew, 3(mean − σ₂₂)/span, give the shape of a powder's line at rest. A spectrum shows shifts and not shieldings, δ = σ(reference) − σ, so each reference here is calculated too.

VASP finds the currents by linear response with gauge-including projectors (GIPAW), at a cutoff of 600 eV and with scalar relativity. It has that response neither for hybrids nor with the kinetic-energy density, so the functional is r²SCAN-L, the form of r²SCAN that takes the density's Laplacian in its place, on the structures as r²SCAN+rVV10 relaxed them. Its gaps are too narrow, which tends to stretch the differences between sites. The k-meshes are moved off Γ, which makes them converge faster, and each crystal is run on two. Their difference is the error bar, which leaves out the functional's error, vibrations and spin–orbit coupling.

VASP lists each atom's tensor without and with the field of the sample's own magnetisation. The first is used here, and that field is added for a sphere from the valence electrons' susceptibility, since spherical cores add nothing to another nucleus's isotropic shielding. VASP has two approximations to that susceptibility, and this is the one called vGv, whereas its own second column takes pGv. The tensors are then averaged over the crystal's symmetry, of which VASP may use only a part.

Ordering of polymorph F1: F1-1, P1, 50 atoms, standing for orderings with 100% of the polymorph's weight at 300 K.

For reference, Ca3P2O8 and ScPO4 are relaxed in the same way and put through the same calculation. They made up the lowest mixture of competing phases at 0 K in the learned potential of the structure search. DFT may favour another mixture, so a sample that split could hold other phases, with other spectra.

### Ca3Sc2P4O16, polymorph F1, ordering F1-1

Within 0.02 Å its space group is P1, and its cell of 50 atoms has these vectors in Å, which fix x, y and z: a₁ = (4.9196, 0.0000, 0.0000); a₂ = (0.4663, 8.5800, 0.0000); a₃ = (0.0923, 1.0906, 14.9492). Each atom's number in VASP's tables for this cell (a supercell has its own), its site and its fractional coordinates are:

```
  1 O1    0.57819 0.21425 0.42246
  2 O2    0.13120 0.45953 0.42141
  3 O3    0.41221 0.85323 0.35877
  4 O4    0.15496 0.41426 0.20679
  5 O5    0.40972 0.22404 0.97337
  6 O6    0.88308 0.70430 0.08558
  7 O7    0.11689 0.18994 0.31120
  8 O8    0.55834 0.59641 0.29347
  9 O9    0.64792 0.01332 0.07040
 10 O10   0.70973 0.98575 0.52340
 11 O11   0.79808 0.84971 0.25383
 12 O12   0.04913 0.15024 0.14901
 13 O13   0.33981 0.80264 0.19238
 14 O14   0.69042 0.30776 0.22999
 15 O15   0.73212 0.50177 0.52724
 16 O16   0.79454 0.45763 0.02439
 17 O17   0.86380 0.68290 0.91714
 18 O18   0.66288 0.00317 0.90761
 19 O19   0.90561 0.33919 0.85483
 20 O20   0.35195 0.84416 0.65291
 21 O21   0.97930 0.72743 0.46752
 22 O22   0.89344 0.28955 0.68912
 23 O23   0.62570 0.60418 0.71622
 24 O24   0.12592 0.09455 0.79342
 25 O25   0.21631 0.53889 0.57619
 26 O26   0.26476 0.56444 0.00523
 27 O27   0.32599 0.35639 0.76275
 28 O28   0.45262 0.20874 0.59023
 29 O29   0.77307 0.86985 0.74313
 30 O30   0.34859 0.76147 0.81829
 31 O31   0.20407 0.96202 0.99123
 32 O32   0.22098 0.03862 0.49483
 33 P1    0.01475 0.55257 0.49742
 34 P2    0.48729 0.11751 0.50639
 35 P3    0.52051 0.77567 0.27675
 36 P4    0.99576 0.26448 0.22264
 37 P5    0.47868 0.04690 0.98485
 38 P6    0.96047 0.60360 0.00718
 39 P7    0.05921 0.27251 0.77653
 40 P8    0.52072 0.77220 0.73153
 41 Ca1   0.46898 0.76002 0.51131
 42 Ca2   0.95161 0.96892 0.38561
 43 Ca3   0.50725 0.53775 0.13732
 44 Ca4   0.94343 0.21898 0.99593
 45 Ca5   0.51150 0.49452 0.87780
 46 Ca6   0.00682 0.03715 0.63621
 47 Sc1   0.39306 0.37276 0.33260
 48 Sc2   0.98787 0.90804 0.13514
 49 Sc3   0.99868 0.89042 0.85724
 50 Sc4   0.53586 0.41527 0.64336
```

| Site | Atoms in the cell | Neighbours (within 1.2 times either atom's nearest, as they are or scaled by covalent radii, with no atom but hydrogen between; a cation among anions lists only those) |
| --- | --- | --- |
| O1 | 1 | 1 P at 1.53 Å; 1 Sc at 2.03 Å |
| O2 | 1 | 1 P at 1.53 Å; 1 Sc at 2.00 Å |
| O3 | 1 | 1 P at 1.52 Å; 2 Ca at 2.38–2.47 Å |
| O4 | 1 | 1 P at 1.55 Å; 1 Sc at 2.22 Å; 1 Ca at 2.29 Å |
| O5 | 1 | 1 P at 1.54 Å; 3 Ca at 2.32–2.71 Å |
| O6 | 1 | 1 P at 1.54 Å; 1 Sc at 2.04 Å; 1 Ca at 2.49 Å |
| O7 | 1 | 1 P at 1.54 Å; 1 Sc at 2.17 Å; 1 Ca at 2.31 Å |
| O8 | 1 | 1 P at 1.54 Å; 1 Sc at 2.17 Å; 1 Ca at 2.45 Å |
| O9 | 1 | 1 P at 1.53 Å; 1 Sc at 2.07 Å; 1 Ca at 2.54 Å |
| O10 | 1 | 1 P at 1.54 Å; 3 Ca at 2.32–2.39 Å |
| O11 | 1 | 1 P at 1.56 Å; 1 Sc at 2.05 Å; 1 Ca at 2.43 Å |
| O12 | 1 | 1 P at 1.54 Å; 1 Sc at 2.14 Å; 1 Ca at 2.38 Å |
| O13 | 1 | 1 P at 1.55 Å; 1 Sc at 2.07 Å; 1 Ca at 2.57 Å |
| O14 | 1 | 1 P at 1.53 Å; 1 Sc at 2.20 Å; 1 Ca at 2.46 Å |
| O15 | 1 | 1 P at 1.53 Å; 1 Sc at 2.09 Å; 1 Ca at 2.50 Å |
| O16 | 1 | 1 P at 1.54 Å; 3 Ca at 2.21–2.60 Å |
| O17 | 1 | 1 P at 1.53 Å; 1 Sc at 2.08 Å; 1 Ca at 2.54 Å |
| O18 | 1 | 1 P at 1.52 Å; 1 Sc at 2.04 Å |
| O19 | 1 | 1 P at 1.52 Å; 2 Ca at 2.29–2.33 Å |
| O20 | 1 | 1 P at 1.52 Å; 2 Ca at 2.31–2.35 Å |
| O21 | 1 | 1 P at 1.54 Å; 3 Ca at 2.33–2.60 Å |
| O22 | 1 | 1 P at 1.54 Å; 1 Sc at 2.11 Å; 1 Ca at 2.40 Å |
| O23 | 1 | 1 P at 1.54 Å; 1 Sc at 2.09 Å; 1 Ca at 2.60 Å |
| O24 | 1 | 1 P at 1.55 Å; 1 Sc at 2.06 Å; 1 Ca at 2.52 Å |
| O25 | 1 | 1 P at 1.54 Å; 1 Sc at 2.07 Å; 1 Ca at 2.46 Å |
| O26 | 1 | 1 P at 1.52 Å; 2 Ca at 2.31–2.35 Å |
| O27 | 1 | 1 P at 1.54 Å; 1 Sc at 2.10 Å; 1 Ca at 2.38 Å |
| O28 | 1 | 1 P at 1.53 Å; 1 Sc at 2.06 Å; 1 Ca at 2.76 Å |
| O29 | 1 | 1 P at 1.55 Å; 1 Sc at 2.07 Å; 1 Ca at 2.40 Å |
| O30 | 1 | 1 P at 1.55 Å; 1 Sc at 2.10 Å; 1 Ca at 2.49 Å |
| O31 | 1 | 1 P at 1.57 Å; 2 Sc at 2.39–2.42 Å; 1 Ca at 2.50 Å |
| O32 | 1 | 1 P at 1.52 Å; 3 Ca at 2.25–2.62 Å |
| P1 | 1 | 4 O at 1.53–1.54 Å |
| P2 | 1 | 4 O at 1.52–1.54 Å |
| P3 | 1 | 4 O at 1.52–1.56 Å |
| P4 | 1 | 4 O at 1.53–1.55 Å |
| P5 | 1 | 4 O at 1.52–1.57 Å |
| P6 | 1 | 4 O at 1.52–1.54 Å |
| P7 | 1 | 4 O at 1.52–1.55 Å |
| P8 | 1 | 4 O at 1.52–1.55 Å |
| Ca1 | 1 | 8 O at 2.35–2.62 Å |
| Ca2 | 1 | 6 O at 2.25–2.47 Å |
| Ca3 | 1 | 7 O at 2.29–2.57 Å |
| Ca4 | 1 | 7 O at 2.21–2.65 Å |
| Ca5 | 1 | 8 O at 2.33–2.71 Å |
| Ca6 | 1 | 7 O at 2.31–2.76 Å |
| Sc1 | 1 | 6 O at 2.00–2.22 Å |
| Sc2 | 1 | 6 O at 2.04–2.42 Å |
| Sc3 | 1 | 6 O at 2.04–2.39 Å |
| Sc4 | 1 | 6 O at 2.06–2.11 Å |

The main mesh makes the crystal repeat after at least 15 Å, with 8 k-points. On it r²SCAN-L's least direct gap is 4.58 eV. VASP's susceptibility, in 10⁻⁶ cm³ per mole of cells, and its tensors, in ppm, are:

```
Approximate magnetic susceptibility, vGv (10^-6 cm^3/mole)
     1       -322.195855          2.655596          1.151032
     2          2.302663       -323.536653         -1.044963
     3          1.326686         -1.120702       -324.832856

CSA tensor (J. Mason, Solid State Nucl. Magn. Reson. 2, 285 (1993))
  for chemical shielding  (including the isotropic core contribution)
  BDIR labels direction of applied magnetic field (i.e. B0)
  For BDIR==1, B0 along x-axis, etc.
  Induced field listed along cartesian directions for each BDIR
 ------------------------------------------------------------------------------------------
                 EXCLUDING G=0 CONTRIBUTION              INCLUDING G=0 CONTRIBUTION
 ------------------------------------------------------------------------------------------
  ion  BDIR            X           Y           Z                X           Y           Z
          (   iso_shield        span        skew ) (   iso_shield        span        skew )
 ------------------------------------------------------------------------------------------
    1     1      28.4579    -44.1960     86.6583          36.6178    -44.2507     86.6349
          2     -16.0015     91.7076    -86.3796         -16.0478     99.9103    -86.3711
          3      52.9043    -80.0496     85.7057          52.8780    -80.0409     93.9378
          (      68.6237    226.0570      0.5182 ) (      76.8220    226.0299      0.5190 )
    2     1      76.5762    -71.2710   -101.5276          84.7361    -71.3257   -101.5510
          2     -54.1716     32.2422     75.1771         -54.2179     40.4449     75.1856
          3     -85.9327     83.1687     98.5785         -85.9590     83.1773    106.8106
          (      69.1323    253.1461      0.8771 ) (      77.3305    253.1961      0.8777 )
    3     1     123.8373    -15.5532    -13.6538         131.9972    -15.6078    -13.6772
          2     -15.7253    133.6139     13.6538         -15.7716    141.8166     13.6623
          3     -20.2038     22.7814    174.1244         -20.2301     22.7901    182.3565
          (     143.8585     76.1942      0.5033 ) (     152.0568     76.3216      0.5017 )
    4     1     128.6836     -2.3183     -3.2118         136.8435     -2.3730     -3.2352
          2     -16.7675     56.8892      5.0619         -16.8139     65.0919      5.0704
          3     -17.8292     -7.3813    112.3399         -17.8555     -7.3726    120.5720
          (      99.3042     79.1510     -0.3184 ) (     107.5024     79.1644     -0.3186 )
    5     1     146.7456    -10.1662      1.0027         154.9055    -10.2208      0.9794
          2       1.0724    126.5155      3.3400           1.0261    134.7182      3.3485
          3      -0.9251     -0.9146    113.9518          -0.9514     -0.9059    122.1839
          (     129.0710     33.8932      0.3017 ) (     137.2692     33.8456      0.3037 )
    6     1      39.1812     37.6242     29.7224          47.3411     37.5696     29.6990
          2      29.0228    150.2984     66.7407          28.9764    158.5011     66.7492
          3      11.7121     31.6666     52.6617          11.6857     31.6753     60.8937
          (      80.7137    157.3096      0.8388 ) (      88.9120    157.2814      0.8389 )
    7     1      89.0246     21.1749    -41.2832          97.1845     21.1202    -41.3066
          2      19.7560    110.1178     19.6247          19.7096    118.3205     19.6332
          3     -19.5773     28.9993     55.7322         -19.6036     29.0079     63.9643
          (      84.9582     97.3069     -0.6374 ) (      93.1564     97.2605     -0.6388 )
    8     1      79.7332     51.1832     10.3042          87.8931     51.1286     10.2808
          2      34.1654    149.3271    -20.1030          34.1191    157.5297    -20.0945
          3       9.2290    -30.7945     76.3865           9.2027    -30.7858     84.6186
          (     101.8156    127.8232      0.3588 ) (     110.0138    127.7401      0.3593 )
    9     1     110.4747    -35.7852     41.7811         118.6346    -35.8398     41.7577
          2     -57.3676     23.7554    -55.4937         -57.4139     31.9580    -55.4852
          3      33.0718    -31.2152     78.1598          33.0455    -31.2065     86.3919
          (      70.7966    169.4974      0.2803 ) (      78.9949    169.5101      0.2799 )
   10     1     112.4712      9.6070      7.9486         120.6311      9.5524      7.9252
          2      10.4913    112.2343      3.0883          10.4449    120.4370      3.0968
          3      10.3016     -1.3588    120.7186          10.2753     -1.3502    128.9507
          (     115.1414     28.8517     -0.0586 ) (     123.3396     28.7707     -0.0582 )
   11     1      26.4543     13.1308    -69.4623          34.6142     13.0761    -69.4857
          2      11.2741     23.1867     -7.1692          11.2277     31.3894     -7.1607
          3    -106.3488    -31.5565    129.1777        -106.3751    -31.5479    137.4098
          (      59.6063    206.9156      0.5752 ) (      67.8045    206.9835      0.5748 )
   12     1      43.1505     19.6950     -3.6899          51.3104     19.6403     -3.7133
          2      17.5714    159.0520     39.6531          17.5251    167.2547     39.6616
          3       2.6029     23.5244     78.2326           2.5765     23.5331     86.4646
          (      93.4783    133.0174      0.5552 ) (     101.6766    133.0385      0.5545 )
   13     1     149.8808    -40.2668     71.2897         158.0407    -40.3214     71.2663
          2     -64.1895     56.9162    -54.1903         -64.2358     65.1189    -54.1818
          3      44.1378    -27.1715     45.7564          44.1115    -27.1628     53.9884
          (      84.1845    194.8391      0.6866 ) (      92.3827    194.7897      0.6873 )
   14     1     131.5284    -14.7611    -19.7781         139.6883    -14.8157    -19.8015
          2     -44.4800     97.2283     18.1597         -44.5263    105.4309     18.1682
          3     -55.6638     15.9272     98.2202         -55.6901     15.9359    106.4523
          (     108.9923     98.4622      0.8237 ) (     117.1905     98.5283      0.8236 )
   15     1      74.1367     26.9189    -38.1079          82.2966     26.8642    -38.1313
          2      28.6241     81.7585     -7.6512          28.5777     89.9612     -7.6427
          3     -64.4618    -17.3204    134.3933         -64.4881    -17.3118    142.6254
          (      96.7628    133.9540      0.3145 ) (     104.9611    133.9747      0.3147 )
   16     1     101.4366    -16.1176    -10.9815         109.5966    -16.1723    -11.0049
          2     -11.0742    152.6146      7.7654         -11.1205    160.8172      7.7739
          3      -8.3989     14.5362    105.3463          -8.4252     14.5449    113.5784
          (     119.7992     66.0228      0.5861 ) (     127.9974     66.1006      0.5851 )
   17     1      59.1877     29.7009    -20.7960          67.3476     29.6462    -20.8194
          2      25.7253    130.9639    -59.4977          25.6790    139.1666    -59.4891
          3      -6.1644    -40.4076     84.2650          -6.1907    -40.3989     92.4971
          (      91.4722    122.9785      0.8867 ) (      99.6704    122.9231      0.8878 )
   18     1     112.2519    -49.2291    -55.8444         120.4118    -49.2837    -55.8677
          2     -76.5450     70.5834     63.6818         -76.5913     78.7861     63.6903
          3     -39.6312     35.2922     52.2393         -39.6575     35.3009     60.4714
          (      78.3582    180.1343      0.7488 ) (      86.5564    180.1743      0.7496 )
   19     1     128.9071    -21.7695    -18.1094         137.0670    -21.8241    -18.1328
          2     -17.5865    114.6437      7.0592         -17.6328    122.8464      7.0677
          3     -20.6282      9.0220    154.0042         -20.6545      9.0307    162.2363
          (     132.5183     69.4102      0.2214 ) (     140.7166     69.5239      0.2206 )
   20     1     127.3315    -29.2425      9.4346         135.4914    -29.2971      9.4112
          2     -30.5161    117.5903    -15.8408         -30.5625    125.7930    -15.8323
          3      10.1598     -6.4759    136.4177          10.1335     -6.4672    144.6497
          (     127.1132     69.3251     -0.0326 ) (     135.3114     69.3985     -0.0349 )
   21     1     119.7914    -11.7401      9.7423         127.9514    -11.7948      9.7189
          2      -3.9582    156.2070     -9.1116          -4.0046    164.4097     -9.1031
          3       4.0925    -17.5628    126.5366           4.0661    -17.5542    134.7686
          (     134.1784     48.0733      0.6640 ) (     142.3766     48.0832      0.6653 )
   22     1     132.1772    -31.1531     26.5691         140.3372    -31.2078     26.5457
          2     -44.3061     83.7444    -38.7875         -44.3524     91.9471    -38.7790
          3      19.0463    -19.7237     68.7546          19.0200    -19.7151     76.9866
          (      94.8921    119.5204      0.5242 ) (     103.0903    119.5052      0.5249 )
   23     1      67.6788     27.8429      7.6986          75.8387     27.7883      7.6752
          2      16.1718    158.7179     52.4422          16.1255    166.9205     52.4507
          3       4.4550     60.8869     78.5277           4.4287     60.8956     86.7597
          (     101.6414    144.2144      0.7616 ) (     109.8397    144.1939      0.7620 )
   24     1      48.8088     60.8949     -8.0233          56.9687     60.8402     -8.0467
          2      40.4296    141.5541    -52.7776          40.3832    149.7568    -52.7691
          3      -6.2924    -72.5761     74.2422          -6.3187    -72.5675     82.4742
          (      88.2017    178.4772      0.5756 ) (      96.3999    178.4096      0.5763 )
   25     1     107.1350    -34.1961     56.6748         115.2949    -34.2508     56.6514
          2     -56.5827     64.5341    -45.6658         -56.6290     72.7367    -45.6573
          3      47.9789    -19.7014     78.2694          47.9526    -19.6928     86.5014
          (      83.3128    139.5812      0.9511 ) (      91.5110    139.6375      0.9495 )
   26     1     142.7732     -5.6336      7.8630         150.9331     -5.6883      7.8396
          2     -14.3415    103.6060      6.1542         -14.3878    111.8087      6.1627
          3       9.9095      3.4759    114.8302           9.8832      3.4846    123.0623
          (     120.4031     48.7473      0.2719 ) (     128.6013     48.7403      0.2692 )
   27     1     110.6380     13.6341    -37.2390         118.7979     13.5794    -37.2624
          2       4.0101     63.0829    -14.6811           3.9638     71.2856    -14.6726
          3     -52.5257    -23.3370    117.6309         -52.5520    -23.3284    125.8629
          (      97.1173    107.0899      0.6994 ) (     105.3155    107.1082      0.6994 )
   28     1      65.1241     31.9264     24.2360          73.2840     31.8718     24.2126
          2      19.1845    166.6288     72.0425          19.1382    174.8315     72.0510
          3       9.1089     55.1726     79.2250           9.0826     55.1813     87.4571
          (     103.6593    161.4538      0.8265 ) (     111.8575    161.4266      0.8268 )
   29     1      78.7958     18.1815     58.6263          86.9557     18.1268     58.6029
          2       4.1635     25.2397     19.5541           4.1172     33.4424     19.5626
          3      78.4349     34.4117    106.3111          78.4086     34.4203    114.5432
          (      70.1156    155.1671      0.7829 ) (      78.3138    155.1621      0.7820 )
   30     1     132.2712    -48.5951    -25.1742         140.4312    -48.6498    -25.1976
          2     -66.5229     72.4669     52.3424         -66.5692     80.6696     52.3509
          3     -13.0996     29.2001     56.0648         -13.1259     29.2088     64.2969
          (      86.9343    162.3245      0.4066 ) (      95.1325    162.3683      0.4071 )
   31     1     120.1186     19.0239      5.5751         128.2785     18.9693      5.5517
          2      21.1955    116.5391     -1.9012          21.1492    124.7418     -1.8927
          3       3.0284     -0.7111    140.0795           3.0021     -0.7024    148.3116
          (     125.5791     44.1663     -0.7758 ) (     133.7773     44.1141     -0.7750 )
   32     1     128.4549      6.3817      5.9976         136.6148      6.3271      5.9742
          2      12.3952    116.2354      9.7393          12.3489    124.4381      9.7478
          3      14.3174      9.1547    127.4644          14.2911      9.1634    135.6964
          (     124.0516     34.4874      0.5435 ) (     132.2498     34.4215      0.5424 )
   33     1     316.4418     -0.9836     -4.3373         324.6017     -1.0382     -4.3607
          2       1.5356    324.4507      1.2994           1.4893    332.6534      1.3079
          3     -10.0768      3.4648    319.0296         -10.1031      3.4735    327.2617
          (     319.9741     16.3135     -0.5955 ) (     328.1723     16.3939     -0.5866 )
   34     1     309.8543      3.9233      2.0599         318.0142      3.8686      2.0365
          2       9.7035    307.3268      0.5739           9.6571    315.5295      0.5824
          3      -7.9337      0.4351    317.6294          -7.9600      0.4438    325.8614
          (     311.6035     17.6609     -0.4866 ) (     319.8017     17.6557     -0.4776 )
   35     1     294.2991    -11.0215     -7.4801         302.4590    -11.0762     -7.5035
          2     -19.3261    319.1857     17.5623         -19.3724    327.3884     17.5708
          3     -18.2074     17.3655    316.7746         -18.2337     17.3741    325.0067
          (     310.0865     57.2730      0.5007 ) (     318.2847     57.3968      0.4989 )
   36     1     322.3973    -12.0807     -7.5646         330.5572    -12.1353     -7.5880
          2     -24.6491    300.7902     10.0472         -24.6954    308.9929     10.0557
          3     -14.2689      6.1619    302.5352         -14.2952      6.1706    310.7672
          (     308.5742     48.0685      0.6782 ) (     316.7724     48.1448      0.6768 )
   37     1     293.5921     -0.7303     -3.5255         301.7520     -0.7850     -3.5489
          2      -6.7132    322.5719      5.4572          -6.7596    330.7746      5.4657
          3      -1.7863      4.3297    310.2887          -1.8127      4.3383    318.5208
          (     308.8176     32.0261      0.0131 ) (     317.0158     32.1069      0.0107 )
   38     1     331.7483    -12.2804      5.6903         339.9083    -12.3351      5.6669
          2     -21.9699    299.5339    -10.0145         -22.0163    307.7365    -10.0060
          3      10.2447     -8.4664    297.6931          10.2184     -8.4577    305.9252
          (     309.6585     53.7387      0.6013 ) (     317.8567     53.7365      0.6011 )
   39     1     318.5064      6.0239    -12.6078         326.6664      5.9692    -12.6312
          2      -6.6449    301.9833     12.4331          -6.6912    310.1859     12.4416
          3     -15.4126      9.8995    315.7482         -15.4389      9.9081    323.9803
          (     312.0793     39.7069      0.2001 ) (     320.2775     39.7327      0.2045 )
   40     1     308.6048      2.1874     11.2661         316.7647      2.1328     11.2427
          2     -12.6783    308.8749    -12.8983         -12.7246    317.0776    -12.8898
          3      14.1491     -9.4585    317.2728          14.1228     -9.4498    325.5049
          (     311.5842     34.0947      0.7012 ) (     319.7824     34.0526      0.7074 )
   41     1    1105.6846      9.3399      6.0014        1113.8445      9.2853      5.9780
          2      10.5184   1124.3349     11.8737          10.4721   1132.5375     11.8822
          3       9.7429     12.8066   1168.9398           9.7166     12.8152   1177.1719
          (    1132.9864     72.3552      0.3723 ) (    1141.1846     72.3735      0.3734 )
   42     1    1121.8941     26.3470     10.4538        1130.0541     26.2924     10.4304
          2      24.1471   1149.0656     -2.8551          24.1007   1157.2683     -2.8466
          3       7.7306     -5.0249   1158.1797           7.7043     -5.0162   1166.4118
          (    1143.0465     59.5098     -0.8367 ) (    1151.2447     59.4309     -0.8391 )
   43     1    1125.2714     11.5833     -7.6240        1133.4313     11.5287     -7.6474
          2      15.3235   1097.6719     -3.8563          15.2772   1105.8746     -3.8478
          3      -9.6172     -2.2579   1157.2833          -9.6435     -2.2493   1165.5153
          (    1126.7422     67.9307     -0.0513 ) (    1134.9404     67.9337     -0.0482 )
   44     1    1093.6112    -17.3729     -7.3872        1101.7712    -17.4275     -7.4106
          2     -20.5762   1106.2878    -10.0251         -20.6225   1114.4905    -10.0166
          3      -2.3027    -14.8459   1101.4294          -2.3290    -14.8372   1109.6614
          (    1100.4428     47.8278     -0.1940 ) (    1108.6410     47.9148     -0.1962 )
   45     1    1167.1627    -14.8479     -3.3698        1175.3226    -14.9025     -3.3932
          2     -15.0969   1162.7643     23.9879         -15.1432   1170.9669     23.9964
          3      -5.6855     24.3253   1168.3559          -5.7118     24.3340   1176.5879
          (    1166.0943     57.6746      0.1382 ) (    1174.2925     57.7439      0.1403 )
   46     1    1121.4280    -14.7909     -2.5543        1129.5879    -14.8455     -2.5777
          2     -13.8460   1148.7697     14.0476         -13.8924   1156.9724     14.0561
          3       3.8648     12.0401   1137.1731           3.8385     12.0488   1145.4051
          (    1135.7903     47.2133      0.1891 ) (    1143.9885     47.3120      0.1882 )
   47     1     762.1220    -37.9041    -27.0840         770.2819    -37.9587    -27.1074
          2     -40.9903    777.0576      2.9415         -41.0366    785.2603      2.9500
          3     -10.8913     -4.9653    810.6073         -10.9176     -4.9566    818.8394
          (     783.2623     96.2634     -0.5308 ) (     791.4605     96.3920     -0.5306 )
   48     1     761.3045    -18.8090     -5.8420         769.4644    -18.8637     -5.8654
          2       0.2269    804.5219    -26.1051           0.1806    812.7245    -26.0966
          3      38.0576    -15.3557    773.5268          38.0313    -15.3471    781.7588
          (     779.7844     69.4409      0.4063 ) (     787.9826     69.4359      0.4080 )
   49     1     774.6288    -29.1524      2.8632         782.7887    -29.2071      2.8398
          2       2.7873    791.5609    -10.9940           2.7410    799.7636    -10.9855
          3     -36.3664     -2.9788    753.4497         -36.3928     -2.9702    761.6818
          (     773.2131     57.8247     -0.3383 ) (     781.4114     57.8812     -0.3368 )
   50     1     777.6602    -20.2193    -21.6571         785.8201    -20.2739    -21.6805
          2       3.4704    808.5297     -0.9485           3.4241    816.7324     -0.9400
          3      17.7124     -4.7870    805.2734          17.6861     -4.7784    813.5055
          (     797.1545     36.2189     -0.6196 ) (     805.3527     36.2983     -0.6221 )
```

The susceptibility's mean is -323.5. For a cell of 631.0 Å³ that is -0.851×10⁻⁶ by volume, so the sample's own field adds −(8π/3) × (-0.851) = 7.13 ppm. Atom 1's tensor without that term has the diagonal 28.46, 91.71, 85.71, whose mean is 68.62. With the term, and averaged over like atoms, O1 has 75.76 ppm. Like atoms differ by at most 0.00 ppm before they are averaged.

| Site | σ₁₁ | σ₂₂ | σ₃₃ | Isotropic |
| --- | --- | --- | --- | --- |
| O1 | -17.7 | 36.7 | 208.3 | 75.8 |
| O2 | -13.3 | 2.2 | 239.9 | 76.3 |
| O3 | 119.2 | 138.2 | 195.5 | 151.0 |
| O4 | 62.6 | 114.8 | 141.8 | 106.4 |
| O5 | 121.0 | 132.8 | 154.8 | 136.2 |
| O6 | 31.2 | 43.9 | 188.5 | 87.8 |
| O7 | 33.1 | 112.8 | 130.4 | 92.1 |
| O8 | 52.7 | 93.6 | 180.5 | 108.9 |
| O9 | 1.1 | 62.1 | 170.6 | 77.9 |
| O10 | 107.6 | 122.8 | 136.4 | 122.3 |
| O11 | -16.9 | 27.1 | 190.1 | 66.7 |
| O12 | 46.4 | 76.0 | 179.4 | 100.6 |
| O13 | 16.2 | 46.7 | 211.0 | 91.3 |
| O14 | 80.4 | 89.1 | 178.9 | 116.1 |
| O15 | 43.9 | 89.8 | 177.9 | 103.9 |
| O16 | 100.3 | 114.0 | 166.4 | 126.9 |
| O17 | 55.3 | 62.2 | 178.2 | 98.6 |
| O18 | 17.9 | 40.5 | 198.1 | 85.5 |
| O19 | 107.4 | 134.5 | 177.0 | 139.7 |
| O20 | 99.1 | 135.1 | 168.5 | 134.2 |
| O21 | 122.6 | 130.7 | 170.7 | 141.3 |
| O22 | 52.7 | 81.1 | 172.2 | 102.0 |
| O23 | 55.0 | 72.2 | 199.2 | 108.8 |
| O24 | 23.3 | 61.1 | 201.7 | 95.3 |
| O25 | 42.7 | 46.3 | 182.4 | 90.4 |
| O26 | 105.3 | 123.2 | 154.1 | 127.5 |
| O27 | 63.2 | 79.3 | 170.3 | 104.2 |
| O28 | 52.3 | 66.3 | 213.8 | 110.8 |
| O29 | 19.9 | 36.8 | 175.1 | 77.2 |
| O30 | 23.9 | 72.0 | 186.3 | 94.1 |
| O31 | 105.0 | 144.1 | 149.1 | 132.7 |
| O32 | 117.1 | 125.0 | 151.5 | 131.2 |
| P1 | 317.3 | 330.3 | 333.7 | 327.1 |
| P2 | 308.5 | 321.6 | 326.2 | 318.7 |
| P3 | 293.3 | 307.7 | 350.7 | 317.2 |
| P4 | 297.1 | 304.8 | 345.2 | 315.7 |
| P5 | 300.0 | 315.8 | 332.1 | 315.9 |
| P6 | 295.3 | 306.0 | 349.0 | 316.8 |
| P7 | 300.7 | 316.5 | 340.4 | 319.2 |
| P8 | 305.7 | 310.7 | 339.7 | 318.7 |
| Ca1 | 1108.4 | 1131.1 | 1180.8 | 1140.1 |
| Ca2 | 1112.2 | 1166.8 | 1171.6 | 1150.2 |
| Ca3 | 1099.4 | 1135.0 | 1167.3 | 1133.9 |
| Ca4 | 1082.1 | 1110.7 | 1130.0 | 1107.6 |
| Ca5 | 1145.7 | 1170.5 | 1203.5 | 1173.2 |
| Ca6 | 1120.8 | 1139.9 | 1168.1 | 1142.9 |
| Sc1 | 733.7 | 807.4 | 830.1 | 790.4 |
| Sc2 | 756.9 | 777.5 | 826.3 | 786.9 |
| Sc3 | 748.2 | 786.8 | 806.0 | 780.3 |
| Sc4 | 782.4 | 811.8 | 818.7 | 804.3 |

The coarser mesh makes the crystal repeat after at least 14.8 Å, with 6 k-points. On it r²SCAN-L's least direct gap is 4.57 eV. VASP's susceptibility, in 10⁻⁶ cm³ per mole of cells, and its tensors, in ppm, are:

```
Approximate magnetic susceptibility, vGv (10^-6 cm^3/mole)
     1       -319.501297          2.317382          1.236006
     2          2.096995       -322.856695         -1.623728
     3          1.203093         -1.057540       -322.724880

CSA tensor (J. Mason, Solid State Nucl. Magn. Reson. 2, 285 (1993))
  for chemical shielding  (including the isotropic core contribution)
  BDIR labels direction of applied magnetic field (i.e. B0)
  For BDIR==1, B0 along x-axis, etc.
  Induced field listed along cartesian directions for each BDIR
 ------------------------------------------------------------------------------------------
                 EXCLUDING G=0 CONTRIBUTION              INCLUDING G=0 CONTRIBUTION
 ------------------------------------------------------------------------------------------
  ion  BDIR            X           Y           Z                X           Y           Z
          (   iso_shield        span        skew ) (   iso_shield        span        skew )
 ------------------------------------------------------------------------------------------
    1     1      28.4579    -44.1774     86.6728          36.5662    -44.2254     86.6466
          2     -16.1845     92.4026    -86.5926         -16.2247    100.5899    -86.5736
          3      52.8655    -79.8854     85.7605          52.8425    -79.8769     93.9520
          (      68.8737    226.2908      0.5172 ) (      77.0360    226.2691      0.5179 )
    2     1      76.5355    -71.2724   -101.5538          84.6439    -71.3204   -101.5800
          2     -54.2903     32.9822     75.4265         -54.3306     41.1695     75.4455
          3     -85.8229     83.0247     98.7618         -85.8459     83.0332    106.9533
          (      69.4265    252.8737      0.8803 ) (      77.5889    252.9114      0.8809 )
    3     1     123.8788    -15.5536    -13.7156         131.9872    -15.6016    -13.7419
          2     -15.7839    133.9447     13.8065         -15.8242    142.1320     13.8254
          3     -20.1844     22.7867    174.2279         -20.2075     22.7951    182.4194
          (     144.0171     76.2904      0.5023 ) (     152.1795     76.4160      0.5007 )
    4     1     128.6523     -2.3381     -3.2181         136.7606     -2.3861     -3.2444
          2     -16.6300     57.2439      5.2867         -16.6703     65.4313      5.3056
          3     -17.7211     -7.2755    112.8857         -17.7442     -7.2671    121.0771
          (      99.5940     78.8131     -0.3259 ) (     107.7563     78.7910     -0.3258 )
    5     1     146.7335    -10.0931      0.9916         154.8418    -10.1411      0.9653
          2       0.9075    127.3642      3.2509           0.8673    135.5515      3.2698
          3      -1.0463     -0.6516    114.3986          -1.0693     -0.6431    122.5901
          (     129.4988     33.5065      0.2719 ) (     137.6611     33.4492      0.2720 )
    6     1      39.1765     37.6301     29.7101          47.2848     37.5821     29.6838
          2      29.0615    150.6440     66.8377          29.0212    158.8313     66.8567
          3      11.7168     31.7906     52.9782          11.6937     31.7990     61.1697
          (      80.9329    157.5882      0.8390 ) (      89.0953    157.5927      0.8390 )
    7     1      88.9800     21.2102    -41.2846          97.0884     21.1622    -41.3109
          2      19.9441    110.3755     19.7261          19.9039    118.5628     19.7450
          3     -19.4912     29.2212     55.7394         -19.5143     29.2297     63.9309
          (      85.0316     97.7065     -0.6314 ) (      93.1940     97.6898     -0.6322 )
    8     1      79.6545     51.2339     10.2600          87.7628     51.1858     10.2337
          2      34.1215    149.6367    -20.1770          34.0813    157.8240    -20.1581
          3       9.2188    -30.7170     76.4882           9.1957    -30.7086     84.6797
          (     101.9265    127.9996      0.3606 ) (     110.0888    127.9405      0.3613 )
    9     1     110.4725    -35.7736     41.8533         118.5808    -35.8217     41.8270
          2     -57.1507     23.9627    -55.5633         -57.1909     32.1500    -55.5444
          3      33.0416    -31.2077     78.2147          33.0186    -31.1993     86.4061
          (      70.8833    169.2979      0.2814 ) (      79.0457    169.2768      0.2813 )
   10     1     112.4694      9.6223      7.9387         120.5778      9.5743      7.9125
          2      10.3932    112.5699      3.2451          10.3529    120.7572      3.2640
          3      10.2112     -1.1431    121.1192          10.1882     -1.1347    129.3107
          (     115.3862     28.8507     -0.0505 ) (     123.5485     28.7784     -0.0505 )
   11     1      26.4206     13.1113    -69.4774          34.5290     13.0632    -69.5037
          2      11.3495     24.7146     -7.2194          11.3092     32.9019     -7.2005
          3    -106.3387    -31.2847    129.2740        -106.3617    -31.2762    137.4655
          (      60.1364    206.9948      0.5606 ) (      68.2988    207.0684      0.5599 )
   12     1      43.0867     19.6630     -3.7231          51.1950     19.6150     -3.7493
          2      17.6100    159.2738     39.5114          17.5698    167.4611     39.5304
          3       2.5705     23.3306     78.3669           2.5475     23.3390     86.5583
          (      93.5758    133.1724      0.5515 ) (     101.7382    133.2323      0.5508 )
   13     1     149.9507    -40.2933     71.3193         158.0590    -40.3413     71.2931
          2     -64.2562     57.2379    -54.1137         -64.2964     65.4252    -54.0948
          3      44.1542    -27.2087     46.1270          44.1312    -27.2002     54.3185
          (      84.4385    194.6686      0.6881 ) (      92.6009    194.5989      0.6888 )
   14     1     131.5022    -14.7704    -19.8158         139.6106    -14.8184    -19.8420
          2     -44.5536     97.5672     18.3221         -44.5938    105.7545     18.3410
          3     -55.7819     15.9662     98.5799         -55.8050     15.9746    106.7713
          (     109.2164     98.5513      0.8222 ) (     117.3788     98.6137      0.8218 )
   15     1      74.0418     26.9173    -38.1577          82.1502     26.8692    -38.1840
          2      28.7290     82.4013     -7.9313          28.6888     90.5886     -7.9123
          3     -64.5345    -17.3852    134.6863         -64.5575    -17.3767    142.8778
          (      97.0431    134.2528      0.3108 ) (     105.2055    134.2815      0.3105 )
   16     1     101.4017    -16.1529    -11.0083         109.5101    -16.2010    -11.0346
          2     -11.0552    152.6798      7.8890         -11.0954    160.8671      7.9079
          3      -8.4440     14.6807    105.5300          -8.4670     14.6891    113.7215
          (     119.8705     66.1417      0.5854 ) (     128.0329     66.2459      0.5843 )
   17     1      59.1456     29.7141    -20.7657          67.2539     29.6660    -20.7920
          2      25.7949    131.1483    -59.5620          25.7547    139.3356    -59.5431
          3      -6.2045    -40.4418     84.4526          -6.2275    -40.4334     92.6440
          (      91.5821    123.2042      0.8855 ) (      99.7445    123.1675      0.8865 )
   18     1     112.2560    -49.2393    -55.8648         120.3643    -49.2874    -55.8910
          2     -76.3366     70.7341     63.7049         -76.3768     78.9214     63.7238
          3     -39.6132     35.2651     52.3342         -39.6362     35.2735     60.5256
          (      78.4414    179.9885      0.7487 ) (      86.6038    180.0204      0.7495 )
   19     1     128.8860    -21.7737    -18.1415         136.9943    -21.8218    -18.1678
          2     -17.6251    114.8870      7.2796         -17.6653    123.0743      7.2985
          3     -20.5930      9.0490    154.0771         -20.6160      9.0574    162.2686
          (     132.6167     69.3966      0.2246 ) (     140.7791     69.4920      0.2243 )
   20     1     127.2347    -29.2360      9.4695         135.3430    -29.2841      9.4432
          2     -30.4743    117.5409    -15.8775         -30.5145    125.7282    -15.8586
          3      10.1439     -6.4339    136.4526          10.1208     -6.4255    144.6441
          (     127.0761     69.3086     -0.0340 ) (     135.2384     69.3610     -0.0361 )
   21     1     119.7328    -11.7234      9.7095         127.8412    -11.7714      9.6832
          2      -4.0551    156.4786     -9.0824          -4.0953    164.6659     -9.0635
          3       4.0506    -17.5733    126.7073           4.0276    -17.5649    134.8988
          (     134.3063     48.2765      0.6632 ) (     142.4686     48.3105      0.6639 )
   22     1     132.1267    -31.1676     26.5807         140.2350    -31.2156     26.5544
          2     -44.2541     83.8068    -38.6094         -44.2943     91.9941    -38.5904
          3      19.0088    -19.6728     68.8968          18.9858    -19.6644     77.0883
          (      94.9434    119.2404      0.5268 ) (     103.1058    119.2010      0.5276 )
   23     1      67.5763     27.8627      7.7141          75.6847     27.8146      7.6879
          2      16.0372    159.0938     52.3633          15.9969    167.2811     52.3822
          3       4.6450     60.7928     78.6771           4.6220     60.8013     86.8686
          (     101.7824    144.1466      0.7678 ) (     109.9448    144.1520      0.7683 )
   24     1      48.7565     60.9214     -8.0554          56.8649     60.8733     -8.0817
          2      40.4843    141.7175    -52.7003          40.4440    149.9048    -52.6814
          3      -6.4345    -72.5812     74.2993          -6.4575    -72.5728     82.4908
          (      88.2578    178.5380      0.5771 ) (      96.4201    178.4874      0.5779 )
   25     1     107.0938    -34.2274     56.6973         115.2021    -34.2755     56.6710
          2     -56.6358     64.9751    -45.7455         -56.6760     73.1624    -45.7266
          3      48.1394    -19.8065     78.6605          48.1164    -19.7981     86.8520
          (      83.5764    139.6686      0.9512 ) (      91.7388    139.7017      0.9498 )
   26     1     142.7352     -5.6109      7.8641         150.8436     -5.6589      7.8378
          2     -14.4967    103.9908      6.1662         -14.5369    112.1781      6.1851
          3       9.9762      3.5437    115.3639           9.9532      3.5522    123.5554
          (     120.6966     48.4847      0.2590 ) (     128.8590     48.4486      0.2562 )
   27     1     110.6069     13.6312    -37.2269         118.7153     13.5832    -37.2531
          2       3.9657     63.4999    -14.7704           3.9255     71.6872    -14.7515
          3     -52.5631    -23.2130    117.7258         -52.5862    -23.2045    125.9173
          (      97.2775    106.8020      0.7034 ) (     105.4399    106.7920      0.7039 )
   28     1      65.0855     31.9374     24.2614          73.1938     31.8894     24.2352
          2      19.2072    166.7695     72.1045          19.1670    174.9568     72.1234
          3       9.1227     55.1533     79.2820           9.0997     55.1618     87.4735
          (     103.7123    161.5478      0.8275 ) (     111.8747    161.5441      0.8281 )
   29     1      78.7861     18.1902     58.6385          86.8944     18.1422     58.6123
          2       3.9997     26.4121     19.6163           3.9595     34.5994     19.6352
          3      78.4167     34.1636    106.4505          78.3936     34.1721    114.6420
          (      70.5496    154.5343      0.7844 ) (      78.7119    154.5183      0.7835 )
   30     1     132.2555    -48.6228    -25.1908         140.3639    -48.6708    -25.2171
          2     -66.6447     72.8449     52.3222         -66.6849     81.0322     52.3411
          3     -13.1671     29.2601     56.3849         -13.1901     29.2686     64.5763
          (      87.1618    162.2487      0.4079 ) (      95.3241    162.2791      0.4084 )
   31     1     120.0939     19.0562      5.5758         128.2023     19.0082      5.5496
          2      21.0794    117.3094     -2.0227          21.0391    125.4967     -2.0038
          3       3.0643     -0.8775    140.1551           3.0413     -0.8690    148.3465
          (     125.8528     43.8009     -0.7877 ) (     134.0152     43.7506     -0.7870 )
   32     1     128.4604      6.3811      5.9926         136.5688      6.3330      5.9663
          2      12.3874    116.4691      9.8254          12.3471    124.6564      9.8443
          3      14.2339      9.2491    127.8092          14.2108      9.2575    136.0006
          (     124.2462     34.5111      0.5407 ) (     132.4086     34.4388      0.5406 )
   33     1     316.4150     -0.9643     -4.3761         324.5233     -1.0123     -4.4024
          2       1.4825    324.6149      1.3417           1.4423    332.8022      1.3607
          3     -10.1344      3.5232    319.0323         -10.1575      3.5317    327.2237
          (     320.0207     16.5221     -0.5901 ) (     328.1831     16.6197     -0.5821 )
   34     1     309.8543      3.9200      2.0584         317.9627      3.8720      2.0321
          2       9.7904    307.2840      0.4989           9.7502    315.4713      0.5178
          3      -7.9117      0.4169    317.6447          -7.9347      0.4253    325.8361
          (     311.5943     17.7416     -0.4855 ) (     319.7567     17.7317     -0.4782 )
   35     1     294.2947    -11.0071     -7.4952         302.4030    -11.0551     -7.5215
          2     -19.4535    319.3876     17.6163         -19.4937    327.5749     17.6353
          3     -18.2738     17.4484    316.8230         -18.2968     17.4568    325.0145
          (     310.1684     57.5139      0.5004 ) (     318.3308     57.6513      0.4984 )
   36     1     322.3848    -12.0924     -7.5666         330.4932    -12.1404     -7.5929
          2     -24.6835    300.6898     10.0845         -24.7238    308.8771     10.1034
          3     -14.2828      6.1529    302.4911         -14.3058      6.1614    310.6825
          (     308.5219     48.1620      0.6764 ) (     316.6843     48.2129      0.6758 )
   37     1     293.5702     -0.7030     -3.5337         301.6785     -0.7510     -3.5599
          2      -6.8204    322.6707      5.3759          -6.8606    330.8580      5.3948
          3      -1.7469      4.2937    310.3380          -1.7700      4.3021    318.5294
          (     308.8596     32.1148      0.0087 ) (     317.0220     32.2276      0.0068 )
   38     1     331.7496    -12.2774      5.6813         339.8579    -12.3254      5.6550
          2     -21.9141    299.5489    -10.0153         -21.9543    307.7362     -9.9964
          3      10.2296     -8.4434    297.6746          10.2065     -8.4350    305.8661
          (     309.6577     53.6933      0.6015 ) (     317.8201     53.6594      0.6018 )
   39     1     318.4908      6.0427    -12.6149         326.5991      5.9947    -12.6412
          2      -6.7343    302.0865     12.4265          -6.7745    310.2738     12.4454
          3     -15.4632      9.9615    315.7477         -15.4862      9.9699    323.9391
          (     312.1083     39.7167      0.2022 ) (     320.2707     39.7332      0.2062 )
   40     1     308.5846      2.1978     11.2663         316.6930      2.1497     11.2400
          2     -12.8254    308.9909    -12.9004         -12.8656    317.1782    -12.8814
          3      14.2493     -9.5680    317.2749          14.2263     -9.5595    325.4664
          (     311.6168     34.2472      0.7011 ) (     319.7792     34.2037      0.7059 )
   41     1    1105.6396      9.3102      5.9842        1113.7480      9.2622      5.9579
          2      10.5224   1124.4496     11.8185          10.4822   1132.6369     11.8374
          3       9.8602     12.8164   1169.0712           9.8371     12.8248   1177.2627
          (    1133.0535     72.5005      0.3705 ) (    1141.2159     72.5339      0.3709 )
   42     1    1121.8342     26.3562     10.4445        1129.9426     26.3082     10.4183
          2      24.1610   1149.0591     -2.8420          24.1208   1157.2464     -2.8231
          3       7.7058     -5.0728   1158.2230           7.6827     -5.0643   1166.4144
          (    1143.0388     59.5402     -0.8390 ) (    1151.2011     59.4883     -0.8408 )
   43     1    1125.2187     11.6032     -7.6187        1133.3270     11.5552     -7.6449
          2      15.2743   1098.1264     -3.5008          15.2341   1106.3137     -3.4819
          3      -9.5558     -1.9287   1157.7245          -9.5789     -1.9203   1165.9160
          (    1127.0232     67.8633     -0.0450 ) (    1135.1856     67.8500     -0.0418 )
   44     1    1093.5839    -17.3529     -7.3785        1101.6923    -17.4009     -7.4048
          2     -20.5354   1106.2897    -10.0363         -20.5756   1114.4770    -10.0174
          3      -2.3161    -14.9644   1101.2732          -2.3391    -14.9560   1109.4647
          (    1100.3823     47.8627     -0.1899 ) (    1108.5447     47.9449     -0.1915 )
   45     1    1167.0862    -14.8313     -3.4025        1175.1946    -14.8793     -3.4287
          2     -15.1720   1162.8767     23.9042         -15.2122   1171.0640     23.9231
          3      -5.6123     24.3385   1168.4697          -5.6353     24.3469   1176.6612
          (    1166.1442     57.6249      0.1414 ) (    1174.3066     57.6915      0.1441 )
   46     1    1121.3957    -14.7842     -2.5329        1129.5041    -14.8322     -2.5591
          2     -14.0398   1148.9994     14.0668         -14.0800   1157.1867     14.0857
          3       3.8262     12.0803   1137.2584           3.8032     12.0887   1145.4499
          (    1135.8845     47.5075      0.1889 ) (    1144.0469     47.6232      0.1884 )
   47     1     761.9466    -37.9269    -27.1397         770.0549    -37.9749    -27.1660
          2     -40.8645    777.2620      2.6533         -40.9047    785.4493      2.6722
          3     -11.0289     -5.2121    810.6619         -11.0519     -5.2037    818.8534
          (     783.2902     96.2345     -0.5377 ) (     791.4525     96.3553     -0.5375 )
   48     1     761.2148    -18.7978     -5.8144         769.3232    -18.8459     -5.8407
          2       0.2171    804.7048    -25.9168           0.1769    812.8921    -25.8979
          3      38.0408    -15.1642    773.6188          38.0178    -15.1558    781.8102
          (     779.8461     69.4345      0.4007 ) (     788.0085     69.4477      0.4020 )
   49     1     774.4867    -29.1723      2.7616         782.5950    -29.2203      2.7353
          2       2.7966    791.5523    -11.0607           2.7564    799.7396    -11.0418
          3     -36.3421     -3.0865    753.3672         -36.3652     -3.0781    761.5586
          (     773.1354     57.9435     -0.3403 ) (     781.2978     58.0082     -0.3385 )
   50     1     777.3915    -20.2522    -21.4938         785.4999    -20.3002    -21.5200
          2       3.5744    808.6303     -0.7404           3.5342    816.8176     -0.7215
          3      17.8566     -4.6412    805.0309          17.8336     -4.6327    813.2224
          (     797.0176     36.3579     -0.6155 ) (     805.1799     36.4583     -0.6176 )
```

The susceptibility's mean is -321.7. For a cell of 631.0 Å³ that is -0.847×10⁻⁶ by volume, so the sample's own field adds −(8π/3) × (-0.847) = 7.09 ppm. Atom 1's tensor without that term has the diagonal 28.46, 92.40, 85.76, whose mean is 68.87. With the term, and averaged over like atoms, O1 has 75.97 ppm. Like atoms differ by at most 0.00 ppm before they are averaged.

| Site | σ₁₁ | σ₂₂ | σ₃₃ | Isotropic |
| --- | --- | --- | --- | --- |
| O1 | -17.6 | 36.9 | 208.6 | 76.0 |
| O2 | -12.8 | 2.3 | 240.1 | 76.5 |
| O3 | 119.3 | 138.3 | 195.7 | 151.1 |
| O4 | 63.0 | 115.2 | 141.8 | 106.7 |
| O5 | 121.4 | 133.6 | 154.8 | 136.6 |
| O6 | 31.3 | 43.9 | 188.9 | 88.0 |
| O7 | 33.0 | 112.7 | 130.7 | 92.1 |
| O8 | 52.8 | 93.6 | 180.7 | 109.0 |
| O9 | 1.3 | 62.1 | 170.5 | 78.0 |
| O10 | 107.9 | 122.9 | 136.6 | 122.5 |
| O11 | -17.0 | 28.6 | 190.1 | 67.2 |
| O12 | 46.3 | 76.2 | 179.5 | 100.7 |
| O13 | 16.6 | 46.8 | 211.2 | 91.5 |
| O14 | 80.5 | 89.3 | 179.1 | 116.3 |
| O15 | 43.9 | 90.2 | 178.2 | 104.1 |
| O16 | 100.3 | 114.0 | 166.5 | 127.0 |
| O17 | 55.3 | 62.3 | 178.4 | 98.7 |
| O18 | 18.0 | 40.6 | 198.0 | 85.5 |
| O19 | 107.6 | 134.5 | 177.1 | 139.7 |
| O20 | 99.1 | 135.0 | 168.4 | 134.2 |
| O21 | 122.6 | 130.7 | 170.9 | 141.4 |
| O22 | 52.9 | 81.1 | 172.1 | 102.0 |
| O23 | 55.2 | 72.0 | 199.4 | 108.9 |
| O24 | 23.3 | 61.0 | 201.8 | 95.3 |
| O25 | 42.9 | 46.5 | 182.6 | 90.7 |
| O26 | 105.6 | 123.7 | 154.1 | 127.8 |
| O27 | 63.5 | 79.3 | 170.3 | 104.4 |
| O28 | 52.3 | 66.2 | 213.9 | 110.8 |
| O29 | 20.5 | 37.3 | 175.1 | 77.6 |
| O30 | 24.1 | 72.2 | 186.5 | 94.3 |
| O31 | 105.3 | 144.4 | 149.1 | 132.9 |
| O32 | 117.2 | 125.1 | 151.7 | 131.3 |
| P1 | 317.2 | 330.3 | 333.8 | 327.1 |
| P2 | 308.4 | 321.5 | 326.1 | 318.7 |
| P3 | 293.2 | 307.7 | 350.9 | 317.3 |
| P4 | 296.9 | 304.7 | 345.2 | 315.6 |
| P5 | 299.9 | 315.9 | 332.1 | 316.0 |
| P6 | 295.3 | 306.0 | 349.0 | 316.7 |
| P7 | 300.7 | 316.5 | 340.4 | 319.2 |
| P8 | 305.6 | 310.7 | 339.8 | 318.7 |
| Ca1 | 1108.4 | 1131.2 | 1180.9 | 1140.1 |
| Ca2 | 1112.1 | 1166.8 | 1171.5 | 1150.1 |
| Ca3 | 1099.7 | 1135.1 | 1167.6 | 1134.1 |
| Ca4 | 1082.0 | 1110.5 | 1129.9 | 1107.5 |
| Ca5 | 1145.8 | 1170.5 | 1203.5 | 1173.2 |
| Ca6 | 1120.7 | 1140.0 | 1168.3 | 1143.0 |
| Sc1 | 733.6 | 807.6 | 829.9 | 790.4 |
| Sc2 | 756.9 | 777.6 | 826.3 | 786.9 |
| Sc3 | 748.0 | 786.8 | 806.0 | 780.2 |
| Sc4 | 782.1 | 811.6 | 818.6 | 804.1 |

| Site | Atoms | Isotropic shielding (ppm) | Span (ppm) | Skew |
| --- | --- | --- | --- | --- |
| O1 | 1 | 75.8 ± 0.2 | 226.0 ± 0.2 | +0.52 |
| O2 | 1 | 76.3 ± 0.3 | 253.2 ± 0.3 | +0.88 |
| O3 | 1 | 151.0 ± 0.1 | 76.3 ± 0.1 | +0.50 |
| O4 | 1 | 106.4 ± 0.2 | 79.2 ± 0.4 | -0.32 |
| O5 | 1 | 136.2 ± 0.4 | 33.9 ± 0.4 | +0.30 |
| O6 | 1 | 87.8 ± 0.2 | 157.3 ± 0.3 | +0.84 |
| O7 | 1 | 92.1 ± <0.1 | 97.3 ± 0.4 | -0.64 |
| O8 | 1 | 108.9 ± 0.1 | 127.7 ± 0.2 | +0.36 |
| O9 | 1 | 77.9 ± <0.1 | 169.5 ± 0.2 | +0.28 |
| O10 | 1 | 122.3 ± 0.2 | 28.8 ± <0.1 | -0.06 |
| O11 | 1 | 66.7 ± 0.5 | 207.0 ± 0.1 | +0.57 |
| O12 | 1 | 100.6 ± 0.1 | 133.0 ± 0.2 | +0.55 |
| O13 | 1 | 91.3 ± 0.2 | 194.8 ± 0.2 | +0.69 |
| O14 | 1 | 116.1 ± 0.2 | 98.5 ± 0.1 | +0.82 |
| O15 | 1 | 103.9 ± 0.2 | 134.0 ± 0.3 | +0.31 |
| O16 | 1 | 126.9 ± <0.1 | 66.1 ± 0.2 | +0.59 |
| O17 | 1 | 98.6 ± 0.1 | 122.9 ± 0.2 | +0.89 |
| O18 | 1 | 85.5 ± <0.1 | 180.2 ± 0.2 | +0.75 |
| O19 | 1 | 139.7 ± 0.1 | 69.5 ± <0.1 | +0.22 |
| O20 | 1 | 134.2 ± 0.1 | 69.4 ± <0.1 | -0.04 |
| O21 | 1 | 141.3 ± 0.1 | 48.1 ± 0.2 | +0.67 |
| O22 | 1 | 102.0 ± <0.1 | 119.5 ± 0.3 | +0.53 |
| O23 | 1 | 108.8 ± 0.1 | 144.2 ± <0.1 | +0.76 |
| O24 | 1 | 95.3 ± <0.1 | 178.4 ± 0.1 | +0.58 |
| O25 | 1 | 90.4 ± 0.2 | 139.6 ± 0.1 | +0.95 |
| O26 | 1 | 127.5 ± 0.3 | 48.8 ± 0.3 | +0.27 |
| O27 | 1 | 104.2 ± 0.1 | 107.1 ± 0.3 | +0.70 |
| O28 | 1 | 110.8 ± <0.1 | 161.4 ± 0.1 | +0.83 |
| O29 | 1 | 77.2 ± 0.4 | 155.2 ± 0.6 | +0.78 |
| O30 | 1 | 94.1 ± 0.2 | 162.4 ± 0.1 | +0.41 |
| O31 | 1 | 132.7 ± 0.2 | 44.1 ± 0.4 | -0.77 |
| O32 | 1 | 131.2 ± 0.2 | 34.4 ± <0.1 | +0.54 |
| P1 | 1 | 327.1 ± <0.1 | 16.4 ± 0.2 | -0.58 |
| P2 | 1 | 318.7 ± <0.1 | 17.6 ± 0.1 | -0.48 |
| P3 | 1 | 317.2 ± <0.1 | 57.4 ± 0.3 | +0.50 |
| P4 | 1 | 315.7 ± 0.1 | 48.2 ± 0.1 | +0.68 |
| P5 | 1 | 315.9 ± <0.1 | 32.1 ± 0.1 | +0.01 |
| P6 | 1 | 316.8 ± <0.1 | 53.7 ± 0.1 | +0.60 |
| P7 | 1 | 319.2 ± <0.1 | 39.8 ± <0.1 | +0.20 |
| P8 | 1 | 318.7 ± <0.1 | 34.0 ± 0.2 | +0.71 |
| Ca1 | 1 | 1140.1 ± <0.1 | 72.4 ± 0.2 | +0.37 |
| Ca2 | 1 | 1150.2 ± <0.1 | 59.4 ± 0.1 | -0.84 |
| Ca3 | 1 | 1133.9 ± 0.2 | 67.9 ± 0.1 | -0.05 |
| Ca4 | 1 | 1107.6 ± 0.1 | 47.9 ± <0.1 | -0.20 |
| Ca5 | 1 | 1173.2 ± <0.1 | 57.8 ± 0.1 | +0.14 |
| Ca6 | 1 | 1142.9 ± 0.1 | 47.3 ± 0.3 | +0.19 |
| Sc1 | 1 | 790.4 ± <0.1 | 96.4 ± <0.1 | -0.53 |
| Sc2 | 1 | 786.9 ± <0.1 | 69.4 ± <0.1 | +0.41 |
| Sc3 | 1 | 780.3 ± 0.1 | 57.9 ± 0.1 | -0.34 |
| Sc4 | 1 | 804.3 ± 0.2 | 36.3 ± 0.2 | -0.62 |

### Ca3P2O8, a competing phase

Within 0.02 Å its space group is R3, and its cell of 91 atoms has these vectors in Å, which fix x, y and z: a₁ = (10.3773, 0.0000, 0.0000); a₂ = (5.1886, 8.9870, 0.0000); a₃ = (0.0000, -5.9913, 12.3607). Each atom's number in VASP's tables for this cell (a supercell has its own), its site and its fractional coordinates are:

```
  1 O1    0.04061 0.91878 0.87817
  2 O2    0.10211 0.50373 0.40533
  3 O2    0.39416 0.50744 0.40533
  4 O3    0.65693 0.25559 0.27494
  5 O2    0.09839 0.79950 0.40533
  6 O3    0.98065 0.36242 0.27494
  7 O4    0.35701 0.26364 0.16783
  8 O4    0.37934 0.52485 0.16783
  9 O3    0.08748 0.93187 0.27494
 10 O4    0.09581 0.54718 0.16783
 11 O5    0.34062 0.03448 0.95917
 12 O6    0.58081 0.05000 0.93349
 13 O5    0.62490 0.29979 0.95917
 14 O6    0.11652 0.30267 0.93349
 15 O7    0.50207 0.89860 0.77625
 16 O6    0.36919 0.51430 0.93349
 17 O5    0.07531 0.58407 0.95917
 18 O8    0.82430 0.79824 0.66225
 19 O9    0.35735 0.73238 0.64230
 20 O7    0.59933 0.27832 0.77625
 21 O7    0.12235 0.37558 0.77625
 22 O8    0.13599 0.03971 0.66225
 23 O9    0.91027 0.99964 0.64230
 24 O10   0.63932 0.49325 0.43033
 25 O11   0.83790 0.58974 0.45812
 26 O12   0.49709 0.87291 0.52727
 27 O12   0.63000 0.02435 0.52727
 28 O8    0.37746 0.48655 0.66225
 29 O9    0.09009 0.55256 0.64230
 30 O12   0.34565 0.15727 0.52727
 31 O11   0.13162 0.03048 0.45812
 32 O10   0.86743 0.06965 0.43033
 33 O13   0.42224 0.72059 0.32265
 34 O14   0.54481 0.91038 0.36557
 35 O13   0.85717 0.74489 0.32265
 36 O11   0.57236 0.29602 0.45812
 37 O10   0.06292 0.29776 0.43033
 38 O15   0.63718 0.48330 0.16666
 39 O16   0.85212 0.56081 0.14689
 40 O17   0.98133 0.17210 0.04922
 41 O13   0.39794 0.17982 0.32265
 42 O15   0.87952 0.80384 0.16666
 43 O16   0.41392 0.73396 0.14689
 44 O15   0.31664 0.04618 0.16666
 45 O16   0.58707 0.99901 0.14689
 46 O17   0.12289 0.89579 0.04921
 47 O18   0.92290 0.17457 0.82074
 48 O19   0.87670 0.52381 0.91951
 49 O19   0.60430 0.51899 0.91951
 50 O17   0.84657 0.03054 0.04921
 51 O19   0.59949 0.79621 0.91951
 52 O18   0.35382 0.72327 0.82074
 53 O18   0.90253 0.74365 0.82074
 54 O20   0.87989 0.26383 0.66803
 55 O20   0.59581 0.52430 0.66803
 56 O20   0.85627 0.54792 0.66803
 57 P1    0.99979 0.00042 0.00063
 58 P2    0.56781 0.39069 0.39316
 59 P2    0.99752 0.43466 0.39316
 60 P2    0.04150 0.96098 0.39316
 61 P3    0.50694 0.94907 0.89541
 62 P3    0.54400 0.40235 0.89541
 63 P3    0.05366 0.43941 0.89541
 64 P4    0.50284 0.99431 0.49147
 65 P5    0.46457 0.61575 0.19967
 66 P5    0.91968 0.66424 0.19967
 67 P5    0.41608 0.11934 0.19967
 68 P6    0.96298 0.11804 0.69823
 69 P6    0.41981 0.61721 0.69823
 70 P6    0.91898 0.66121 0.69823
 71 Ca1   0.23525 0.52949 0.29424
 72 Ca2   0.58164 0.23954 0.09604
 73 Ca2   0.14349 0.27486 0.09604
 74 Ca2   0.17882 0.67769 0.09604
 75 Ca3   0.21986 0.99912 0.81277
 76 Ca3   0.78102 0.03263 0.81277
 77 Ca4   0.64066 0.68718 0.60131
 78 Ca3   0.18635 0.59379 0.81277
 79 Ca5   0.30591 0.80208 0.49992
 80 Ca5   0.89201 0.80583 0.49992
 81 Ca4   0.67216 0.24196 0.60131
 82 Ca4   0.08588 0.27347 0.60131
 83 Ca6   0.70113 0.62132 0.32162
 84 Ca5   0.30216 0.39193 0.49992
 85 Ca6   0.29970 0.99917 0.32162
 86 Ca6   0.67755 0.02275 0.32162
 87 Ca7   0.80751 0.39460 0.00115
 88 Ca7   0.39345 0.79904 0.00115
 89 Ca7   0.79789 0.80866 0.00115
 90 Ca8   0.73484 0.53032 0.79548
 91 Ca9   0.92234 0.15533 0.23299
```

| Site | Atoms in the cell | Neighbours (within 1.2 times either atom's nearest, as they are or scaled by covalent radii, with no atom but hydrogen between; a cation among anions lists only those) |
| --- | --- | --- |
| O1 | 1 | 1 P at 1.51 Å; 3 Ca at 2.66 Å |
| O2 | 3 | 1 P at 1.55 Å; 3 Ca at 2.23–2.52 Å |
| O3 | 3 | 1 P at 1.56 Å; 3 Ca at 2.38–2.64 Å |
| O4 | 3 | 1 P at 1.54 Å; 3 Ca at 2.26–2.39 Å |
| O5 | 3 | 1 P at 1.55 Å; 3 Ca at 2.30–2.52 Å |
| O6 | 3 | 1 P at 1.53 Å; 2 Ca at 2.36–2.55 Å |
| O7 | 3 | 1 P at 1.53 Å; 2 Ca at 2.35–2.54 Å |
| O8 | 3 | 1 P at 1.54 Å; 3 Ca at 2.35–2.67 Å |
| O9 | 3 | 1 P at 1.54 Å; 3 Ca at 2.31–2.76 Å |
| O10 | 3 | 1 P at 1.52 Å; 2 Ca at 2.45–2.60 Å |
| O11 | 3 | 1 P at 1.54 Å; 3 Ca at 2.35–2.44 Å |
| O12 | 3 | 1 P at 1.54 Å; 2 Ca at 2.36–2.42 Å |
| O13 | 3 | 1 P at 1.54 Å; 3 Ca at 2.35–2.54 Å |
| O14 | 1 | 1 P at 1.56 Å; 3 Ca at 2.40 Å |
| O15 | 3 | 1 P at 1.54 Å; 3 Ca at 2.38–2.70 Å |
| O16 | 3 | 1 P at 1.53 Å; 2 Ca at 2.32–2.55 Å |
| O17 | 3 | 1 P at 1.55 Å; 3 Ca at 2.38–2.69 Å |
| O18 | 3 | 1 P at 1.54 Å; 3 Ca at 2.40–2.66 Å |
| O19 | 3 | 1 P at 1.56 Å; 3 Ca at 2.25–2.40 Å |
| O20 | 3 | 1 P at 1.54 Å; 3 Ca at 2.27–2.42 Å |
| P1 | 1 | 4 O at 1.51–1.55 Å |
| P2 | 3 | 4 O at 1.52–1.56 Å |
| P3 | 3 | 4 O at 1.53–1.56 Å |
| P4 | 1 | 4 O at 1.54–1.56 Å |
| P5 | 3 | 4 O at 1.53–1.54 Å |
| P6 | 3 | 4 O at 1.54–1.54 Å |
| Ca1 | 1 | 6 O at 2.23–2.26 Å |
| Ca2 | 3 | 7 O at 2.30–2.70 Å |
| Ca3 | 3 | 8 O at 2.35–2.66 Å |
| Ca4 | 3 | 8 O at 2.35–2.76 Å |
| Ca5 | 3 | 7 O at 2.31–2.52 Å |
| Ca6 | 3 | 8 O at 2.37–2.64 Å |
| Ca7 | 3 | 7 O at 2.32–2.52 Å |
| Ca8 | 1 | 6 O at 2.25–2.27 Å |
| Ca9 | 1 | 6 O at 2.38–2.69 Å |

The main mesh makes the crystal repeat after at least 20.8 Å, with 12 k-points. On it r²SCAN-L's least direct gap is 5.76 eV. VASP's susceptibility, in 10⁻⁶ cm³ per mole of cells, and its tensors, in ppm, are:

```
Approximate magnetic susceptibility, vGv (10^-6 cm^3/mole)
     1       -650.000253          0.017703         -0.359186
     2         -0.028650       -650.178490          0.719431
     3         -0.202163          0.795711       -656.290825

CSA tensor (J. Mason, Solid State Nucl. Magn. Reson. 2, 285 (1993))
  for chemical shielding  (including the isotropic core contribution)
  BDIR labels direction of applied magnetic field (i.e. B0)
  For BDIR==1, B0 along x-axis, etc.
  Induced field listed along cartesian directions for each BDIR
 ------------------------------------------------------------------------------------------
                 EXCLUDING G=0 CONTRIBUTION              INCLUDING G=0 CONTRIBUTION
 ------------------------------------------------------------------------------------------
  ion  BDIR            X           Y           Z                X           Y           Z
          (   iso_shield        span        skew ) (   iso_shield        span        skew )
 ------------------------------------------------------------------------------------------
    1     1     112.1159     -0.0528      0.0112         120.9680     -0.0528      0.0139
          2       0.0565    112.0804      0.0104           0.0567    120.9339      0.0124
          3       0.0018      0.0071    155.6805           0.0031      0.0062    164.5764
          (     126.6256     43.6002      0.9984 ) (     135.4928     43.6426      0.9984 )
    2     1     140.0874     15.6622    -12.9762         148.9395     15.6621    -12.9736
          2      16.0745    107.5331    -12.6625          16.0747    116.3866    -12.6606
          3     -30.7656    -20.1743    109.2707         -30.7643    -20.1752    118.1666
          (     118.9637     68.9355      0.6095 ) (     127.8309     68.9172      0.6098 )
    3     1     129.4803    -22.2121     17.4589         138.3323    -22.2121     17.4615
          2     -21.7826    118.1740     -4.8898         -21.7825    127.0275     -4.8879
          3      32.8485    -16.5511    109.2862          32.8499    -16.5520    118.1821
          (     118.9801     68.8977      0.6101 ) (     127.8473     68.8856      0.6103 )
    4     1     130.5856    -15.5431    -21.9708         139.4376    -15.5432    -21.9682
          2     -11.8751     92.2688     -1.5817         -11.8750    101.1224     -1.5798
          3     -15.4246      5.2997    116.7702         -15.4233      5.2987    125.6661
          (     113.2082     59.2780      0.3654 ) (     122.0754     59.2858      0.3645 )
    5     1     101.9913      5.9169     -4.4811         110.8433      5.9168     -4.4785
          2       6.3399    145.6880     17.5739           6.3400    154.5415     17.5759
          3      -2.0854     36.7450    109.3039          -2.0841     36.7441    118.1998
          (     118.9944     68.9026      0.6093 ) (     127.8616     68.8874      0.6097 )
    6     1     113.7460     21.5910      9.5957         122.5981     21.5910      9.5983
          2      25.2650    109.1060     19.8411          25.2652    117.9595     19.8431
          3      12.2925     10.7244    116.7809          12.2938     10.7235    125.6768
          (     113.2110     59.2683      0.3649 ) (     122.0781     59.2803      0.3641 )
    7     1     113.2365      0.9171      3.5335         122.0886      0.9171      3.5361
          2       0.3597    104.7394      9.0927           0.3598    113.5929      9.0947
          3       4.1682     21.0028    108.8494           4.1695     21.0018    117.7453
          (     108.9418     31.7028     -0.3178 ) (     117.8089     31.7086     -0.3164 )
    8     1     107.4280     -3.7057     -9.6503         116.2801     -3.7057     -9.6477
          2      -4.2812    110.4823     -1.5043          -4.2811    119.3358     -1.5023
          3     -20.2762     -6.8978    108.8239         -20.2748     -6.8988    117.7199
          (     108.9114     31.7218     -0.3140 ) (     117.7786     31.7215     -0.3128 )
    9     1      90.0105    -11.5454     12.3652          98.8625    -11.5455     12.3678
          2      -7.8805    132.8206    -18.1927          -7.8804    141.6742    -18.1907
          3       3.1414    -15.9877    116.7738           3.1427    -15.9886    125.6697
          (     113.2016     59.1760      0.3648 ) (     122.0688     59.1886      0.3639 )
   10     1     106.3349      3.6246      6.1110         115.1869      3.6246      6.1136
          2       3.0700    111.5731     -7.6034           3.0702    120.4267     -7.6015
          3      16.1043    -14.1133    108.8302          16.1056    -14.1143    117.7261
          (     108.9127     31.6833     -0.3168 ) (     117.7799     31.6894     -0.3156 )
   11     1     115.3665     -9.2515     -4.9171         124.2185     -9.2516     -4.9145
          2     -14.3055    111.7239     12.6779         -14.3053    120.5775     12.6798
          3     -14.1511     11.9838    122.6505         -14.1497     11.9829    131.5465
          (     116.5803     38.6841      0.5558 ) (     125.4475     38.7006      0.5549 )
   12     1     156.8980     23.5508     23.1679         165.7501     23.5508     23.1705
          2      25.4704    118.8970     16.3394          25.4705    127.7505     16.3414
          3      31.4226     21.6030    126.1295          31.4239     21.6020    135.0255
          (     133.9748     83.7144      0.7861 ) (     142.8420     83.7110      0.7860 )
   13     1     102.4593      6.8476     -8.5229         111.3113      6.8475     -8.5203
          2       1.7929    124.6496    -10.6070           1.7930    133.5031    -10.6050
          3      -3.2895    -18.2469    122.6159          -3.2882    -18.2478    131.5119
          (     116.5749     38.6474      0.5580 ) (     125.4421     38.6636      0.5572 )
   14     1     107.2123      3.2231      2.5706         116.0643      3.2230      2.5732
          2       5.1455    168.6163    -28.2460           5.1456    177.4699    -28.2441
          3       3.0013    -38.0057    126.1155           3.0026    -38.0066    135.0114
          (     133.9814     83.6846      0.7863 ) (     142.8485     83.6819      0.7861 )
   15     1     112.2140      4.3122     -7.7638         121.0661      4.3121     -7.7611
          2       5.4379    119.8068     12.8414           5.4381    128.6603     12.8433
          3       7.2897      2.1583    178.2898           7.2910      2.1574    187.1857
          (     136.7702     69.5956      0.6613 ) (     145.6374     69.6383      0.6615 )
   16     1     149.6571    -29.6483    -25.7419         158.5092    -29.6484    -25.7393
          2     -27.7230    126.1297     11.8779         -27.7229    134.9832     11.8799
          3     -34.4151     16.4072    126.0629         -34.4138     16.4062    134.9588
          (     133.9499     83.6961      0.7868 ) (     142.8171     83.6884      0.7867 )
   17     1     122.8659      9.9789     13.4420         131.7180      9.9788     13.4446
          2       4.9228    104.1384     -2.0658           4.9229    112.9919     -2.0638
          3      17.4584      6.2880    122.5909          17.4597      6.2871    131.4869
          (     116.5318     38.7362      0.5568 ) (     125.3989     38.7550      0.5562 )
   18     1     110.5955     -9.8625     -3.0435         119.4476     -9.8626     -3.0408
          2     -10.0124    130.4483     -3.2386         -10.0123    139.3019     -3.2366
          3      -1.4566    -10.9884    119.0876          -1.4552    -10.9894    127.9835
          (     120.0438     31.7872      0.1106 ) (     128.9110     31.7864      0.1090 )
   19     1     124.3507      2.1084      1.1882         133.2028      2.1084      1.1908
          2      -0.3859    140.2524    -29.4953          -0.3858    149.1060    -29.4934
          3       2.6553    -44.7967    127.1142           2.6567    -44.7976    136.0101
          (     130.5724     75.5957      0.2415 ) (     139.4396     75.5877      0.2421 )
   20     1     122.1477      0.3276     -7.2100         130.9998      0.3276     -7.2074
          2       1.4468    109.8415    -13.1085           1.4469    118.6951    -13.1065
          3      -5.5072      5.2593    178.2952          -5.5059      5.2583    187.1911
          (     136.7615     69.6424      0.6594 ) (     145.6287     69.6834      0.6597 )
   21     1     113.7172     -6.3130     14.9814         122.5692     -6.3130     14.9840
          2      -5.1800    118.2869      0.3351          -5.1799    127.1404      0.3370
          3      -1.7886     -7.3894    178.3006          -1.7873     -7.3903    187.1965
          (     136.7682     69.6111      0.6611 ) (     145.6354     69.6543      0.6613 )
   22     1     134.1007     -3.5626     -1.2851         142.9527     -3.5627     -1.2825
          2      -3.7193    106.9301      4.2562          -3.7192    115.7836      4.2581
          3      -8.8048      6.7709    119.1177          -8.8035      6.7700    128.0137
          (     120.0495     31.8314      0.1093 ) (     128.9167     31.8290      0.1074 )
   23     1     137.0394      7.7144     24.9379         145.8914      7.7143     24.9405
          2       5.2136    127.5377     15.7629           5.2138    136.3913     15.7649
          3      37.4750     24.7094    127.1328          37.4763     24.7085    136.0287
          (     130.5700     75.5913      0.2427 ) (     139.4371     75.5876      0.2433 )
   24     1     156.1312     27.1149     23.8337         164.9832     27.1148     23.8363
          2      24.6409    128.0842     16.7865          24.6410    136.9378     16.7884
          3      33.4070     23.7278    130.9347          33.4083     23.7268    139.8306
          (     138.3834     82.5163      0.8758 ) (     147.2505     82.5066      0.8761 )
   25     1     130.9858     -9.0705     -8.5876         139.8379     -9.0705     -8.5849
          2      -4.6591    107.6173      0.6241          -4.6590    116.4708      0.6260
          3      -6.8615      3.6488    117.7325          -6.8602      3.6479    126.6285
          (     118.7786     30.5608      0.4421 ) (     127.6457     30.5651      0.4397 )
   26     1     132.7986     18.6995     -2.7955         141.6507     18.6995     -2.7929
          2      19.5988    158.7469    -26.6242          19.5989    167.6004    -26.6222
          3      -2.5308    -24.2147     95.6858          -2.5294    -24.2157    104.5817
          (     129.0771     89.6866      0.1423 ) (     137.9443     89.6524      0.1427 )
   27     1     168.8621      1.2322     24.4490         177.7141      1.2321     24.4517
          2       2.1201    122.6482     10.8797           2.1202    131.5018     10.8817
          3      22.2325      9.9177     95.6650          22.2338      9.9168    104.5609
          (     129.0584     89.7149      0.1435 ) (     137.9256     89.6827      0.1439 )
   28     1     116.8983     13.6578      4.3263         125.7504     13.6577      4.3289
          2      13.5016    124.1243     -0.9676          13.5018    132.9779     -0.9657
          3      10.2625      4.2460    119.0740          10.2639      4.2450    127.9699
          (     120.0322     31.8093      0.1137 ) (     128.8994     31.8112      0.1118 )
   29     1     135.5343     -6.0728    -26.1263         144.3864     -6.0728    -26.1237
          2      -8.5664    128.9719     13.6763          -8.5663    137.8255     13.6783
          3     -40.1165     20.0999    127.0720         -40.1152     20.0989    135.9679
          (     130.5261     75.5631      0.2429 ) (     139.3933     75.5527      0.2435 )
   30     1     135.6971    -21.2676    -21.6558         144.5492    -21.2676    -21.6532
          2     -20.3754    155.8349     15.7427         -20.3752    164.6884     15.7447
          3     -19.7111     14.3071     95.6844         -19.7097     14.3061    104.5803
          (     129.0721     89.6861      0.1426 ) (     137.9393     89.6509      0.1431 )
   31     1     119.4861     11.3088      4.8124         128.3382     11.3088      4.8150
          2      15.7092    119.2030      7.1411          15.7093    128.0565      7.1431
          3       6.5508      4.1164    117.7823           6.5521      4.1154    126.6782
          (     118.8238     30.4724      0.4425 ) (     127.6910     30.4805      0.4403 )
   32     1     157.5652    -23.8210    -26.4774         166.4173    -23.8210    -26.4748
          2     -26.2824    126.6815     12.2183         -26.2822    135.5351     12.2203
          3     -37.2516     17.0790    130.9907         -37.2502     17.0781    139.8866
          (     138.4125     82.4972      0.8766 ) (     147.2797     82.4823      0.8769 )
   33     1     116.9409      3.3397    -21.4680         125.7929      3.3397    -21.4654
          2       3.8994    106.2305     -7.2208           3.8996    115.0840     -7.2189
          3     -10.2057      0.1704    160.5626         -10.2044      0.1695    169.4585
          (     127.9113     60.9640      0.7526 ) (     136.7785     61.0008      0.7526 )
   34     1     101.2121     -0.0345     -0.0016         110.0642     -0.0346      0.0010
          2       0.0301    101.1829      0.0044           0.0303    110.0364      0.0063
          3      -0.0012      0.0024    104.0784           0.0002      0.0015    112.9744
          (     102.1578      2.8957      0.9796 ) (     111.0250      2.9381      0.9809 )
   35     1     112.0471     -6.7255     16.9982         120.8991     -6.7256     17.0009
          2      -6.1542    111.0934    -14.9594          -6.1540    119.9470    -14.9574
          3       4.9653     -8.9093    160.5348           4.9666     -8.9103    169.4307
          (     127.8918     60.9425      0.7528 ) (     136.7589     60.9815      0.7529 )
   36     1     107.6029     -8.8471      3.7863         116.4550     -8.8472      3.7890
          2      -4.4346    131.1141     -7.7508          -4.4345    139.9677     -7.7489
          3       0.2877     -7.7329    117.7530           0.2890     -7.7338    126.6489
          (     118.8233     30.4562      0.4455 ) (     127.6905     30.4642      0.4433 )
   37     1     112.7454      0.3953      2.6428         121.5974      0.3953      2.6454
          2      -2.0652    171.5232    -29.0562          -2.0651    180.3767    -29.0543
          3       3.8315    -40.7858    130.9836           3.8328    -40.7867    139.8795
          (     138.4174     82.4759      0.8762 ) (     147.2845     82.4660      0.8765 )
   38     1     120.9301     -9.4349     -2.4380         129.7822     -9.4349     -2.4354
          2     -10.3231    137.4158     -0.4545         -10.3230    146.2693     -0.4525
          3      -8.9369      4.6504    121.8362          -8.9355      4.6495    130.7321
          (     126.7274     29.1154      0.3429 ) (     135.5945     29.1053      0.3415 )
   39     1     139.2541      4.5937     23.0641         148.1062      4.5937     23.0667
          2       6.1292    131.8087     12.0969           6.1293    140.6623     12.0989
          3      35.4824     17.3701    129.4422          35.4838     17.3692    138.3381
          (     133.5017     66.7478      0.2020 ) (     142.3689     66.7435      0.2026 )
   40     1     123.6591     21.6908     13.5863         132.5111     21.6908     13.5889
          2      19.8672    134.9752     10.6857          19.8673    143.8288     10.6876
          3       5.3065      0.0353     92.0144           5.3079      0.0344    100.9104
          (     116.8829     63.1098      0.3876 ) (     125.7501     63.0729      0.3884 )
   41     1     105.7907      2.5425      4.4618         114.6428      2.5425      4.4644
          2       3.1067    117.3580     22.2295           3.1068    126.2116     22.2315
          3       5.2385      8.7744    160.5119           5.2399      8.7735    169.4078
          (     127.8869     60.9083      0.7547 ) (     136.7541     60.9485      0.7547 )
   42     1     124.7845     12.5450      1.6259         133.6366     12.5450      1.6285
          2      11.6558    133.5942     -1.8691          11.6559    142.4478     -1.8671
          3       0.4342    -10.0490    121.8566           0.4356    -10.0499    130.7526
          (     126.7451     29.1232      0.3422 ) (     135.6123     29.1152      0.3405 )
   43     1     129.0930     -0.2522     -1.0192         137.9451     -0.2522     -1.0166
          2       1.2775    142.0400    -26.0540           1.2777    150.8936    -26.0520
          3      -2.7018    -39.4230    129.4705          -2.7004    -39.4240    138.3664
          (     133.5345     66.7809      0.2003 ) (     142.4017     66.7717      0.2010 )
   44     1     141.8889     -1.7753      0.8049         150.7409     -1.7753      0.8076
          2      -2.6591    116.4697      2.3526          -2.6590    125.3233      2.3546
          3       8.5165      5.4308    121.9165           8.5178      5.4299    130.8125
          (     126.7584     29.1735      0.3385 ) (     135.6256     29.1650      0.3369 )
   45     1     138.3606     -6.6433    -22.0411         147.2127     -6.6433    -22.0385
          2      -5.1021    132.7149     13.8868          -5.1020    141.5684     13.8888
          3     -32.8088     22.0629    129.4782         -32.8074     22.0620    138.3741
          (     133.5179     66.7769      0.2018 ) (     142.3851     66.7661      0.2024 )
   46     1     114.1874    -14.3909      2.4456         123.0394    -14.3910      2.4482
          2     -16.2208    144.4624    -17.1047         -16.2207    153.3160    -17.1027
          3      -2.6309     -4.5899     92.0112          -2.6296     -4.5908    100.9071
          (     116.8870     63.1040      0.3868 ) (     125.7542     63.0650      0.3877 )
   47     1     109.1478     -1.2626     -4.2067         117.9998     -1.2626     -4.2041
          2      -1.0301    128.7281     13.3698          -1.0300    137.5817     13.3718
          3      -6.4376      1.8054    164.5813          -6.4363      1.8045    173.4772
          (     134.1524     58.0044      0.3602 ) (     143.0196     58.0453      0.3605 )
   48     1     105.8004      2.0617     10.0554         114.6524      2.0617     10.0581
          2       1.5710    106.9306     -6.8172           1.5711    115.7841     -6.8153
          3      21.9205    -11.4593    107.2706          21.9218    -11.4602    116.1666
          (     106.6672     36.9439     -0.1258 ) (     115.5344     36.9501     -0.1247 )
   49     1     105.1518     -1.1768    -10.9404         114.0039     -1.1769    -10.9377
          2      -1.6911    107.6166     -5.3007          -1.6910    116.4702     -5.2988
          3     -20.8883    -13.2641    107.2780         -20.8870    -13.2650    116.1740
          (     106.6822     36.9569     -0.1264 ) (     115.5494     36.9563     -0.1252 )
   50     1     150.1668     -4.5638    -16.0448         159.0189     -4.5638    -16.0421
          2      -6.3865    108.4281      6.4178          -6.3863    117.2816      6.4197
          3      -2.6792      4.5842     91.9992          -2.6779      4.5832    100.8951
          (     116.8647     63.1449      0.3891 ) (     125.7319     63.1046      0.3899 )
   51     1     108.2884     -0.1224      0.8917         117.1404     -0.1225      0.8943
          2      -0.6357    104.5148     12.1193          -0.6356    113.3683     12.1212
          3      -1.0240     24.7203    107.2995          -1.0227     24.7194    116.1954
          (     106.7009     36.9531     -0.1286 ) (     115.5680     36.9573     -0.1274 )
   52     1     124.8499     -8.0418     13.6556         133.7020     -8.0419     13.6582
          2      -7.7903    113.0451     -3.0157          -7.7902    121.8986     -3.0137
          3       4.7674      4.6951    164.6165           4.7687      4.6942    173.5124
          (     134.1705     58.0386      0.3589 ) (     143.0377     58.0799      0.3594 )
   53     1     122.8669      8.9524     -9.4502         131.7190      8.9524     -9.4476
          2       9.1963    114.9995    -10.2860           9.1964    123.8530    -10.2840
          3       1.6727     -6.4537    164.6066           1.6741     -6.4547    173.5025
          (     134.1577     58.0476      0.3579 ) (     143.0248     58.0875      0.3583 )
   54     1     115.9016      1.3525     -3.5031         124.7537      1.3524     -3.5005
          2       2.8516    117.1504      8.7513           2.8518    126.0039      8.7532
          3      -3.2296     22.8821    115.9158          -3.2283     22.8812    124.8117
          (     116.3226     32.6353     -0.0435 ) (     125.1898     32.6351     -0.0421 )
   55     1     115.0147     -2.3597      9.3400         123.8667     -2.3597      9.3426
          2      -0.8412    117.9292     -1.3674          -0.8410    126.7828     -1.3654
          3      21.4488     -8.6531    115.8683          21.4501     -8.6541    124.7642
          (     116.2707     32.6657     -0.0388 ) (     125.1379     32.6687     -0.0377 )
   56     1     118.6758     -1.2409     -5.8355         127.5279     -1.2410     -5.8329
          2       0.2516    114.2968     -7.4002           0.2517    123.1503     -7.3982
          3     -18.2059    -14.2604    115.8884         -18.2046    -14.2613    124.7843
          (     116.2870     32.6681     -0.0411 ) (     125.1542     32.6638     -0.0399 )
   57     1     277.8642      1.2130      0.0032         286.7163      1.2130      0.0058
          2      -1.2123    277.8489      0.0063          -1.2122    286.7025      0.0082
          3       0.0012      0.0010    339.7038           0.0025      0.0001    348.5997
          (     298.4723     61.8549      0.9995 ) (     307.3395     61.8973      0.9996 )
   58     1     313.0068     16.9536     14.9254         321.8589     16.9536     14.9281
          2      22.5031    289.7459      0.7191          22.5032    298.5994      0.7210
          3      23.5007      2.0225    293.5758          23.5020      2.0216    302.4718
          (     298.7762     58.7862      0.4242 ) (     307.6434     58.7849      0.4237 )
   59     1     278.4678     -2.5669     -6.8313         287.3199     -2.5669     -6.8286
          2       2.9859    324.2662    -13.2992           2.9860    333.1198    -13.2972
          3     -10.0062    -21.3515    293.5978         -10.0049    -21.3524    302.4937
          (     298.7773     58.7819      0.4239 ) (     307.6444     58.7776      0.4235 )
   60     1     312.6253    -22.7098     -8.0977         321.4773    -22.7099     -8.0951
          2     -17.1588    290.0983     12.5635         -17.1587    298.9518     12.5655
          3     -13.4893     19.3399    293.5966         -13.4880     19.3390    302.4925
          (     298.7734     58.7727      0.4240 ) (     307.6406     58.7687      0.4234 )
   61     1     303.4672     19.5849     15.7321         312.3193     19.5848     15.7348
          2      18.4328    281.4752      7.0518          18.4329    290.3287      7.0537
          3      23.6991      7.3077    325.8003          23.7004      7.3068    334.6962
          (     303.5809     71.4426      0.1986 ) (     312.4481     71.4712      0.1985 )
   62     1     303.4326    -18.4505    -13.9674         312.2847    -18.4505    -13.9648
          2     -19.5971    281.5079     10.0985         -19.5970    290.3614     10.1005
          3     -18.1818     16.9008    325.7534         -18.1805     16.8999    334.6494
          (     303.5647     71.4181      0.1990 ) (     312.4318     71.4435      0.1988 )
   63     1     270.5043      0.5938     -1.7652         279.3564      0.5938     -1.7626
          2      -0.5575    314.4377    -17.1530          -0.5573    323.2913    -17.1510
          3      -5.5236    -24.1696    325.7863          -5.5223    -24.1706    334.6822
          (     303.5761     71.4411      0.1983 ) (     312.4433     71.4682      0.1981 )
   64     1     316.4784     -0.1571     -0.0030         325.3305     -0.1571     -0.0004
          2       0.1612    316.4846      0.0039           0.1614    325.3382      0.0059
          3      -0.0030      0.0007    282.0713          -0.0016     -0.0002    290.9672
          (     305.0114     34.4140     -0.9996 ) (     313.8786     34.3715     -0.9995 )
   65     1     292.8280     -6.7386    -11.8303         301.6800     -6.7387    -11.8277
          2      -5.7492    312.6657     -7.4481          -5.7490    321.5192     -7.4461
          3     -12.1841    -10.6910    303.3618         -12.1828    -10.6920    312.2578
          (     302.9518     36.6794     -0.4960 ) (     311.8190     36.6776     -0.4961 )
   66     1     302.2778     11.2206     12.3581         311.1299     11.2206     12.3607
          2      12.2015    303.1998     -6.5281          12.2017    312.0533     -6.5262
          3      15.3558     -5.1758    303.3192          15.3571     -5.1767    312.2152
          (     302.9323     36.6717     -0.4957 ) (     311.7995     36.6743     -0.4958 )
   67     1     313.1165     -5.9562     -0.5341         321.9686     -5.9563     -0.5315
          2      -4.9723    292.3787     13.9707          -4.9721    301.2322     13.9727
          3      -3.1739     15.8990    303.3588          -3.1725     15.8981    312.2547
          (     302.9514     36.6824     -0.4960 ) (     311.8185     36.6810     -0.4963 )
   68     1     304.0241      2.7758     -1.9127         312.8762      2.7757     -1.9101
          2       0.6566    295.5461      6.9058           0.6567    304.3997      6.9077
          3      -0.4790      9.9676    311.2548          -0.4776      9.9666    320.1508
          (     303.6084     23.4065     -0.0945 ) (     312.4755     23.4360     -0.0924 )
   69     1     296.1834      3.8708      6.9331         305.0355      3.8708      6.9357
          2       1.7476    303.3912     -1.7991           1.7477    312.2448     -1.7972
          3       8.8714     -4.5656    311.2512           8.8727     -4.5665    320.1472
          (     303.6086     23.3970     -0.0942 ) (     312.4758     23.4293     -0.0924 )
   70     1     299.1469     -3.4720     -5.0151         307.9990     -3.4720     -5.0125
          2      -5.5890    300.4209     -5.1065          -5.5888    309.2744     -5.1046
          3      -8.3979     -5.3660    311.2114          -8.3966     -5.3670    320.1074
          (     303.5931     23.3608     -0.0966 ) (     312.4602     23.3877     -0.0947 )
   71     1    1049.3014      2.5792     -0.0000        1058.1535      2.5792      0.0026
          2      -2.5762   1049.2207     -0.0573          -2.5761   1058.0743     -0.0553
          3       0.0107     -0.0601   1074.7875           0.0121     -0.0611   1083.6834
          (    1057.7699     25.5670      0.9937 ) (    1066.6371     25.6094      0.9938 )
   72     1    1132.5935    -15.1798     -1.5428        1141.4455    -15.1799     -1.5402
          2     -10.1307   1132.3778     -3.0153         -10.1305   1141.2314     -3.0134
          3      -8.9004     -5.1256   1155.4106          -8.8990     -5.1265   1164.3065
          (    1140.1273     37.9879     -0.3913 ) (    1148.9945     38.0267     -0.3898 )
   73     1    1143.4199      3.8730     -1.8479        1152.2720      3.8729     -1.8453
          2       8.9301   1121.5637      2.8529           8.9302   1130.4172      2.8548
          3       0.0062     10.2799   1155.4068           0.0075     10.2790   1164.3027
          (    1140.1301     37.9937     -0.3924 ) (    1148.9973     38.0336     -0.3908 )
   74     1    1121.4989      3.7266      3.3910        1130.3509      3.7265      3.3937
          2       8.7424   1143.4109      0.1699           8.7426   1152.2644      0.1718
          3       8.9020     -5.1517   1155.3800           8.9033     -5.1526   1164.2759
          (    1140.0966     37.9484     -0.3879 ) (    1148.9638     37.9904     -0.3864 )
   75     1    1157.4052     -4.6283     32.9373        1166.2573     -4.6284     32.9399
          2      -1.1854   1150.3149    -12.0947          -1.1853   1159.1684    -12.0927
          3      32.4936    -15.3264   1150.8997          32.4950    -15.3273   1159.7956
          (    1152.8733     71.3485      0.1502 ) (    1161.7404     71.3472      0.1507 )
   76     1    1149.5872     -3.3330     -5.9922        1158.4392     -3.3331     -5.9896
          2       0.1167   1158.1299     34.5712           0.1169   1166.9835     34.5731
          3      -2.9732     35.8093   1150.8882          -2.9719     35.8084   1159.7842
          (    1152.8684     71.3521      0.1492 ) (    1161.7356     71.3481      0.1498 )
   77     1    1120.5506     -7.5575     -4.1160        1129.4026     -7.5575     -4.1134
          2     -12.9561   1143.2139     -3.4138         -12.9559   1152.0674     -3.4118
          3     -10.1542     -4.8143   1175.9682         -10.1529     -4.8152   1184.8641
          (    1146.5775     61.6144     -0.0261 ) (    1155.4447     61.6554     -0.0254 )
   78     1    1154.6205      2.7905    -26.9452        1163.4726      2.7904    -26.9426
          2       6.2149   1153.0896    -22.4707           6.2150   1161.9432    -22.4687
          3     -29.5369    -20.4872   1150.8860         -29.5356    -20.4881   1159.7819
          (    1152.8654     71.3647      0.1494 ) (    1161.7326     71.3564      0.1500 )
   79     1    1135.3875     -3.3183     -7.6427        1144.2396     -3.3184     -7.6401
          2       1.9017   1129.1088     -9.4908           1.9018   1137.9624     -9.4888
          3      -5.1739     -9.3733   1155.8037          -5.1725     -9.3742   1164.6997
          (    1140.1000     34.8581      0.4615 ) (    1148.9672     34.8883      0.4623 )
   80     1    1130.0837     -4.9570     12.0434        1138.9358     -4.9571     12.0461
          2       0.2474   1134.4231     -1.8714           0.2475   1143.2767     -1.8694
          3      10.7041      0.1986   1155.8222          10.7054      0.1977   1164.7181
          (    1140.1097     34.8564      0.4633 ) (    1148.9769     34.8920      0.4640 )
   81     1    1128.7083     17.6878      5.0037        1137.5604     17.6878      5.0063
          2      12.2734   1135.0952     -1.8412          12.2735   1143.9487     -1.8392
          3       9.2361     -6.3808   1175.9933           9.2374     -6.3817   1184.8893
          (    1146.5989     61.6439     -0.0276 ) (    1155.4661     61.6864     -0.0269 )
   82     1    1146.4893     -1.9954     -0.8890        1155.3413     -1.9954     -0.8864
          2      -7.4156   1117.3327      5.2742          -7.4155   1126.1863      5.2762
          3       0.9134     11.1955   1175.9877           0.9147     11.1945   1184.8836
          (    1146.6032     61.6383     -0.0280 ) (    1155.4704     61.6793     -0.0272 )
   83     1    1128.9808     -4.6996     28.4855        1137.8329     -4.6997     28.4881
          2      -8.1028   1157.9861    -16.2194          -8.1027   1166.8396    -16.2174
          3      30.5523    -11.2334   1129.1478          30.5536    -11.2343   1138.0438
          (    1138.7049     73.6410     -0.2297 ) (    1147.5721     73.6342     -0.2295 )
   84     1    1131.3078      0.4618     -4.3933        1140.1598      0.4618     -4.3907
          2       5.6435   1133.1431     11.3635           5.6437   1141.9966     11.3655
          3      -5.5172      9.1740   1155.8045          -5.5159      9.1731   1164.7004
          (    1140.0851     34.8560      0.4635 ) (    1148.9523     34.8879      0.4643 )
   85     1    1156.3217     -7.6616    -28.2862        1165.1738     -7.6617    -28.2835
          2     -11.0825   1130.6642    -16.5468         -11.0824   1139.5178    -16.5449
          3     -24.9971    -20.8261   1129.1526         -24.9957    -20.8270   1138.0485
          (    1138.7128     73.6550     -0.2288 ) (    1147.5800     73.6411     -0.2286 )
   86     1    1145.2119     17.4941     -0.1882        1154.0639     17.4940     -0.1856
          2      14.0661   1141.7682     32.7762          14.0662   1150.6218     32.7781
          3      -5.5347     32.0770   1129.1466          -5.5333     32.0760   1138.0426
          (    1138.7089     73.6586     -0.2296 ) (    1147.5761     73.6498     -0.2293 )
   87     1    1128.1319     -2.1499      9.2798        1136.9839     -2.1500      9.2824
          2      -5.3268   1140.7370      3.9224          -5.3267   1149.5905      3.9244
          3      10.7781      0.1973   1159.4564          10.7794      0.1964   1168.3523
          (    1142.7751     38.2843      0.0808 ) (    1151.6423     38.3235      0.0818 )
   88     1    1140.8778     -2.0037     -1.2356        1149.7298     -2.0037     -1.2330
          2      -5.2084   1128.0446    -10.0097          -5.2083   1136.8982    -10.0077
          3      -5.2202     -9.4465   1159.4745          -5.2188     -9.4474   1168.3704
          (    1142.7989     38.3167      0.0779 ) (    1151.6661     38.3514      0.0790 )
   89     1    1134.3900      8.9558     -8.0505        1143.2421      8.9557     -8.0479
          2       5.7504   1134.5310      6.0784           5.7506   1143.3845      6.0804
          3      -5.5718      9.2449   1159.4930          -5.5705      9.2440   1168.3889
          (    1142.8047     38.3290      0.0789 ) (    1151.6718     38.3645      0.0799 )
   90     1    1046.6223     -0.6095      0.0035        1055.4744     -0.6095      0.0061
          2       0.6081   1046.5039     -0.1089           0.6082   1055.3574     -0.1069
          3      -0.0008     -0.1042   1096.3508           0.0006     -0.1051   1105.2467
          (    1063.1590     49.8474      0.9952 ) (    1072.0262     49.8898      0.9953 )
   91     1    1170.4395      2.3190     -0.0009        1179.2915      2.3190      0.0018
          2      -2.3151   1170.3973      0.0190          -2.3150   1179.2508      0.0209
          3      -0.0072      0.0106   1076.1308          -0.0058      0.0097   1085.0267
          (    1138.9892     94.3088     -0.9991 ) (    1147.8563     94.2649     -0.9991 )
```

The susceptibility's mean is -652.2. For a cell of 1152.8 Å³ that is -0.939×10⁻⁶ by volume, so the sample's own field adds −(8π/3) × (-0.939) = 7.87 ppm. Atom 1's tensor without that term has the diagonal 112.12, 112.08, 155.68, whose mean is 126.63. With the term, and averaged over like atoms, O1 has 134.50 ppm. Like atoms differ by at most 0.05 ppm before they are averaged.

| Site | σ₁₁ | σ₂₂ | σ₃₃ | Isotropic |
| --- | --- | --- | --- | --- |
| O1 | 119.9 | 119.9 | 163.6 | 134.5 |
| O2 | 99.4 | 112.8 | 168.3 | 126.8 |
| O3 | 95.0 | 113.9 | 154.3 | 121.1 |
| O4 | 99.3 | 120.1 | 131.0 | 116.8 |
| O5 | 108.7 | 117.3 | 147.4 | 124.4 |
| O6 | 111.0 | 119.9 | 194.7 | 141.8 |
| O7 | 117.5 | 129.3 | 187.2 | 144.6 |
| O8 | 112.6 | 126.8 | 144.4 | 127.9 |
| O9 | 103.7 | 132.3 | 179.3 | 138.4 |
| O10 | 117.1 | 122.2 | 199.6 | 146.3 |
| O11 | 113.7 | 122.2 | 144.2 | 126.7 |
| O12 | 94.3 | 132.6 | 183.9 | 136.9 |
| O13 | 112.9 | 120.4 | 173.9 | 135.8 |
| O14 | 109.0 | 109.0 | 112.0 | 110.0 |
| O15 | 121.7 | 131.3 | 150.8 | 134.6 |
| O16 | 110.3 | 136.9 | 177.0 | 141.4 |
| O17 | 97.3 | 116.6 | 160.4 | 124.7 |
| O18 | 116.5 | 135.1 | 174.6 | 142.0 |
| O19 | 95.3 | 116.1 | 132.3 | 114.6 |
| O20 | 107.6 | 124.6 | 140.3 | 124.2 |
| P1 | 285.7 | 285.7 | 347.6 | 306.3 |
| P2 | 281.4 | 298.4 | 340.2 | 306.6 |
| P3 | 278.1 | 306.7 | 349.5 | 311.4 |
| P4 | 290.0 | 324.3 | 324.3 | 312.9 |
| P5 | 289.4 | 316.9 | 326.1 | 310.8 |
| P6 | 299.4 | 312.2 | 322.8 | 311.5 |
| Ca1 | 1057.1 | 1057.1 | 1082.7 | 1065.6 |
| Ca2 | 1126.5 | 1152.9 | 1164.6 | 1148.0 |
| Ca3 | 1126.9 | 1157.2 | 1198.2 | 1160.7 |
| Ca4 | 1123.3 | 1155.0 | 1185.0 | 1154.5 |
| Ca5 | 1133.2 | 1142.6 | 1168.1 | 1148.0 |
| Ca6 | 1107.0 | 1152.2 | 1180.6 | 1146.6 |
| Ca7 | 1132.0 | 1149.6 | 1170.4 | 1150.7 |
| Ca8 | 1054.4 | 1054.4 | 1104.3 | 1071.0 |
| Ca9 | 1084.1 | 1178.3 | 1178.3 | 1146.9 |

The coarser mesh makes the crystal repeat after at least 10.4 Å, with 3 k-points. On it r²SCAN-L's least direct gap is 5.98 eV. VASP's susceptibility, in 10⁻⁶ cm³ per mole of cells, and its tensors, in ppm, are:

```
Approximate magnetic susceptibility, vGv (10^-6 cm^3/mole)
     1       -640.999067          0.034957          0.281690
     2         -0.212486       -652.246954         -1.762951
     3          0.246692         -1.710546       -589.470689

CSA tensor (J. Mason, Solid State Nucl. Magn. Reson. 2, 285 (1993))
  for chemical shielding  (including the isotropic core contribution)
  BDIR labels direction of applied magnetic field (i.e. B0)
  For BDIR==1, B0 along x-axis, etc.
  Induced field listed along cartesian directions for each BDIR
 ------------------------------------------------------------------------------------------
                 EXCLUDING G=0 CONTRIBUTION              INCLUDING G=0 CONTRIBUTION
 ------------------------------------------------------------------------------------------
  ion  BDIR            X           Y           Z                X           Y           Z
          (   iso_shield        span        skew ) (   iso_shield        span        skew )
 ------------------------------------------------------------------------------------------
    1     1     118.7713     -2.4794      0.4823         127.4532     -2.4803      0.4757
          2      -0.7243    109.1382     -0.3054          -0.7220    118.0445     -0.2731
          3      -0.6127     -1.5148    158.7266          -0.6232     -1.4963    166.5152
          (     128.8787     49.8812      0.5923 ) (     137.3376     48.7680      0.5918 )
    2     1     145.3345     15.9368    -14.0678         154.0163     15.9359    -14.0743
          2      15.2205    100.7256    -10.4999          15.2228    109.6319    -10.4676
          3     -31.8911    -18.2742    109.8149         -31.9016    -18.2556    117.6035
          (     118.6250     73.1334      0.6637 ) (     127.0839     73.1734      0.6674 )
    3     1     137.4839    -17.2004     20.0712         146.1658    -17.2014     20.0646
          2     -18.2793    115.3856     -3.1652         -18.2770    124.2919     -3.1329
          3      33.2438    -15.9447    110.2992          33.2332    -15.9261    118.0878
          (     121.0562     68.5387      0.6213 ) (     129.5152     68.9828      0.6017 )
    4     1     133.1717    -15.4396    -20.4611         141.8535    -15.4405    -20.4676
          2     -11.8841     88.7029      4.1381         -11.8818     97.6092      4.1705
          3     -14.7971      9.1056    116.9567         -14.8076      9.1242    124.7453
          (     112.9438     63.5439      0.3372 ) (     121.4027     63.1348      0.3605 )
    5     1     110.3971      5.8594     -5.2139         119.0790      5.8585     -5.2205
          2       5.2973    147.8220     18.4143           5.2996    156.7283     18.4466
          3      -2.6297     36.3698    115.9426          -2.6403     36.3883    123.7312
          (     124.7206     66.4765      0.5211 ) (     133.1795     66.9703      0.5130 )
    6     1     119.3114     19.4377      3.6081         127.9933     19.4368      3.6015
          2      24.8118    106.2508     22.9145          24.8141    115.1572     22.9468
          3       9.3339     13.8401    127.1176           9.3233     13.8586    134.9061
          (     117.5599     62.6162      0.0135 ) (     126.0189     62.2955      0.0251 )
    7     1     118.5623      1.7289      4.7199         127.2442      1.7280      4.7134
          2       1.8534    108.9984     10.0416           1.8557    117.9047     10.0739
          3       2.9265     21.4436    113.7054           2.9160     21.4622    121.4940
          (     113.7554     33.5007     -0.2916 ) (     122.2143     33.4464     -0.3094 )
    8     1     111.1933     -5.3137     -9.2262         119.8751     -5.3146     -9.2327
          2      -8.9611    108.3577     -1.6964          -8.9588    117.2640     -1.6641
          3     -19.2933     -4.3415    110.6053         -19.3039     -4.3230    118.3939
          (     110.0521     32.5335     -0.1080 ) (     118.5110     32.4824     -0.1269 )
    9     1      97.7621    -11.4792     16.9268         106.4440    -11.4801     16.9203
          2      -8.9371    132.5101    -15.9601          -8.9348    141.4164    -15.9278
          3       4.6299    -11.6122    121.0884           4.6194    -11.5937    128.8770
          (     117.1202     53.1870      0.2677 ) (     125.5791     53.1030      0.2804 )
   10     1     108.6450      4.5317      4.7732         117.3268      4.5308      4.7667
          2       5.6276    105.6013     -6.9210           5.6299    114.5076     -6.8887
          3      16.7616    -13.6465    112.0174          16.7510    -13.6280    119.8060
          (     108.7545     31.5767     -0.3203 ) (     117.2135     31.2137     -0.3553 )
   11     1     122.7209     -6.6022     -4.4266         131.4028     -6.6031     -4.4332
          2     -10.6632    111.8970     13.0407         -10.6609    120.8033     13.0730
          3     -12.4574     14.5325    128.5061         -12.4680     14.5510    136.2947
          (     121.0413     39.6517      0.3255 ) (     129.5003     39.2544      0.3323 )
   12     1     160.9634     23.2887     23.8199         169.6452     23.2878     23.8133
          2      24.6191    114.5184     12.2872          24.6214    123.4247     12.3195
          3      36.1310     23.8445    128.2188          36.1204     23.8630    136.0073
          (     134.5668     88.7591      0.7792 ) (     143.0258     88.6356      0.7876 )
   13     1     108.9231      3.1403     -7.3842         117.6050      3.1394     -7.3908
          2      -1.1195    125.9403    -11.6223          -1.1172    134.8467    -11.5900
          3      -3.4569    -17.0150    131.2465          -3.4675    -16.9965    139.0350
          (     122.0366     36.6074      0.5710 ) (     130.4955     36.2456      0.5684 )
   14     1     112.3293      1.2862      3.5805         121.0112      1.2853      3.5739
          2       4.8069    168.5993    -32.3146           4.8091    177.5056    -32.2823
          3       3.1874    -32.9731    137.4921           3.1768    -32.9546    145.2807
          (     139.4736     79.6440      0.7472 ) (     147.9325     79.6787      0.7538 )
   15     1     116.7555      4.7098     -9.9025         125.4373      4.7088     -9.9091
          2       6.7450    118.5097     13.5622           6.7473    127.4160     13.5945
          3       6.8880      3.7370    178.2753           6.8774      3.7555    186.0639
          (     137.8468     68.3822      0.6556 ) (     146.3057     67.4301      0.6502 )
   16     1     154.5131    -28.1953    -28.5720         163.1950    -28.1962    -28.5786
          2     -25.0382    124.1035      8.8225         -25.0359    133.0098      8.8548
          3     -30.4028     14.5286    130.5816         -30.4134     14.5471    138.3702
          (     136.3994     81.1827      0.7671 ) (     144.8583     81.1290      0.7747 )
   17     1     125.0579     10.4707     11.5711         133.7397     10.4698     11.5645
          2       3.4635     96.4623     -2.1256           3.4658    105.3686     -2.0933
          3      17.1730      7.4170    121.1378          17.1624      7.4355    128.9263
          (     114.2193     43.9301      0.3523 ) (     122.6782     43.3648      0.3779 )
   18     1     114.7994     -8.9875     -4.8364         123.4813     -8.9884     -4.8430
          2     -10.1790    128.2434     -3.5285         -10.1767    137.1498     -3.4961
          3      -1.4436    -12.3380    128.4217          -1.4542    -12.3195    136.2102
          (     123.8215     29.7193     -0.2576 ) (     132.2804     29.5646     -0.2357 )
   19     1     130.0256      2.0924     -1.0966         138.7075      2.0914     -1.1031
          2       1.0873    140.5523    -33.1809           1.0896    149.4586    -33.1485
          3       1.3525    -42.7584    137.2947           1.3420    -42.7399    145.0832
          (     135.9575     76.0818      0.2329 ) (     144.4164     76.0864      0.2242 )
   20     1     124.4322      0.8259     -7.9721         133.1141      0.8250     -7.9786
          2       1.9913    108.3930    -11.1252           1.9936    117.2993    -11.0929
          3      -4.3647      6.6113    182.3606          -4.3753      6.6298    190.1491
          (     138.3953     74.8575      0.5821 ) (     146.8542     73.7520      0.5822 )
   21     1     117.0935     -5.5334     16.6490         125.7754     -5.5343     16.6424
          2      -5.7934    115.8454      0.7616          -5.7911    124.7518      0.7940
          3      -1.1738     -6.0565    184.1914          -1.1844     -6.0379    191.9800
          (     139.0435     74.6038      0.7143 ) (     147.5024     73.6072      0.7108 )
   22     1     135.9002     -2.5555      0.8120         144.5821     -2.5565      0.8054
          2      -3.8484    106.0623      4.3850          -3.8461    114.9686      4.4173
          3     -11.1900      7.3054    123.7580         -11.2006      7.3240    131.5465
          (     121.9068     34.3968     -0.0846 ) (     130.3657     34.1653     -0.0449 )
   23     1     141.8234      6.2294     27.3366         150.5053      6.2284     27.3301
          2       4.1777    126.2522     13.2517           4.1800    135.1585     13.2841
          3      42.2254     23.8673    131.6164          42.2148     23.8859    139.4050
          (     133.2307     79.9561      0.2925 ) (     141.6896     80.0817      0.2774 )
   24     1     160.2615     27.2680     26.9908         168.9433     27.2671     26.9843
          2      23.3668    123.5744     12.7681          23.3691    132.4808     12.8004
          3      28.7146     21.4208    136.7962          28.7040     21.4393    144.5848
          (     140.2107     82.3289      0.7980 ) (     148.6696     82.0296      0.8146 )
   25     1     132.3615     -9.7864     -6.1574         141.0434     -9.7873     -6.1639
          2      -3.0209    100.0726      1.1316          -3.0186    108.9789      1.1639
          3      -6.5967      6.7650    117.0408          -6.6072      6.7835    124.8294
          (     116.4917     37.7442      0.1290 ) (     124.9506     37.4746      0.1735 )
   26     1     136.8120     16.2136     -0.6450         145.4939     16.2127     -0.6515
          2      22.0600    156.5044    -29.0315          22.0623    165.4108    -28.9992
          3       0.1015    -28.1747    105.1032           0.0910    -28.1562    112.8918
          (     132.8065     86.0810      0.0854 ) (     141.2655     86.7634      0.0799 )
   27     1     170.4275      0.3818     19.6648         179.1094      0.3808     19.6582
          2       2.3659    122.7688      9.1645           2.3682    131.6752      9.1968
          3      24.2507      7.4162     98.2433          24.2401      7.4348    106.0318
          (     130.4799     86.5234      0.2134 ) (     138.9388     87.2397      0.1976 )
   28     1     120.1564     13.0505      4.5849         128.8383     13.0496      4.5784
          2      15.1708    123.1442      0.5107          15.1731    132.0505      0.5430
          3       8.4481      1.9455    115.0994           8.4375      1.9640    122.8880
          (     119.4667     31.5538      0.3593 ) (     127.9256     31.7121      0.3977 )
   29     1     138.2151     -4.4962    -26.3254         146.8970     -4.4972    -26.3320
          2      -7.7892    124.8251      9.9672          -7.7869    133.7314      9.9996
          3     -38.8572     16.4676    127.2658         -38.8677     16.4861    135.0544
          (     130.1020     71.5941      0.3211 ) (     138.5609     71.8054      0.3028 )
   30     1     139.2304    -20.3270    -20.3973         147.9123    -20.3279    -20.4039
          2     -23.8950    153.9973     16.2580         -23.8927    162.9036     16.2903
          3     -20.4237     13.3167    108.8082         -20.4343     13.3353    116.5968
          (     134.0120     79.9959      0.3219 ) (     142.4709     80.7853      0.3091 )
   31     1     127.0762      9.6581      3.9508         135.7581      9.6571      3.9442
          2      12.2763    119.7567      7.9627          12.2786    128.6630      7.9950
          3       3.6187      7.5962    125.2563           3.6081      7.6148    133.0448
          (     124.0297     28.8014      0.1811 ) (     132.4887     28.6343      0.2200 )
   32     1     164.3642    -22.3643    -28.0630         173.0461    -22.3653    -28.0696
          2     -25.6874    124.6233      7.7156         -25.6852    133.5297      7.7479
          3     -39.8901     19.8332    133.3810         -39.9007     19.8518    141.1696
          (     140.7895     85.8522      0.9154 ) (     149.2485     86.1164      0.9066 )
   33     1     120.6218      3.3487    -20.3664         129.3037      3.3477    -20.3730
          2       3.6387    106.2955     -3.6909           3.6410    115.2018     -3.6586
          3      -8.2923      1.5215    168.0803          -8.3028      1.5400    175.8689
          (     131.6659     66.7358      0.6381 ) (     140.1248     65.7088      0.6401 )
   34     1     108.8400      1.4126     -0.5277         117.5219      1.4117     -0.5342
          2       0.4860     97.9106     -4.4173           0.4883    106.8170     -4.3850
          3       0.3565     -2.7952    108.6549           0.3460     -2.7766    116.4434
          (     105.1352     13.1357     -0.8311 ) (     113.5941     12.4277     -0.8752 )
   35     1     115.3527     -8.5876     16.3451         124.0346     -8.5885     16.3385
          2      -7.8180    109.1313    -12.2955          -7.8158    118.0376    -12.2632
          3       4.9388     -8.7412    166.1802           4.9282     -8.7227    173.9688
          (     130.2214     67.3203      0.6037 ) (     138.6803     66.3372      0.6028 )
   36     1     112.6274     -3.8586      2.8732         121.3093     -3.8596      2.8666
          2      -1.2256    132.2817     -8.7551          -1.2234    141.1880     -8.7228
          3       1.1807     -4.8076    125.3650           1.1702     -4.7891    133.1535
          (     123.4247     24.6849      0.2669 ) (     131.8836     24.6025      0.3103 )
   37     1     119.2239      0.8582      1.7228         127.9058      0.8573      1.7163
          2      -2.6607    170.6448    -33.1033          -2.6584    179.5511    -33.0710
          3       4.5519    -37.5694    142.6181           4.5413    -37.5508    150.4066
          (     144.1623     77.9533      0.8920 ) (     152.6212     78.1217      0.8893 )
   38     1     125.3121     -7.6720     -1.1341         133.9939     -7.6729     -1.1406
          2     -11.1167    135.9257      0.9354         -11.1144    144.8320      0.9677
          3      -4.5038      1.4436    119.9853          -4.5143      1.4622    127.7739
          (     127.0744     23.7428      0.6927 ) (     135.5333     24.3954      0.6876 )
   39     1     142.2270      2.8134     22.9069         150.9089      2.8125     22.9003
          2       5.0277    129.8095      8.7010           5.0300    138.7158      8.7333
          3      33.8679     15.1907    131.8290          33.8573     15.2093    139.6176
          (     134.6218     62.7255      0.2744 ) (     143.0808     62.8946      0.2541 )
   40     1     129.5440     20.2736     15.3322         138.2259     20.2726     15.3256
          2      24.1240    132.9725      8.8588          24.1263    141.8788      8.8911
          3      11.4131      0.5301    103.4705          11.4025      0.5487    111.2590
          (     121.9957     59.5085      0.4824 ) (     130.4546     60.2209      0.4699 )
   41     1     108.4488      1.6533      4.1245         117.1306      1.6524      4.1179
          2       3.7376    114.6902     25.0445           3.7399    123.5965     25.0768
          3       5.4872     11.1630    160.8973           5.4766     11.1815    168.6858
          (     128.0121     60.4514      0.9334 ) (     136.4710     59.6434      0.9337 )
   42     1     130.9775     10.6149      1.5339         139.6594     10.6139      1.5273
          2      11.5440    131.8633     -2.2545          11.5463    140.7696     -2.2222
          3      -0.4940    -10.9572    133.0575          -0.5046    -10.9386    140.8461
          (     131.9661     25.8457     -0.1161 ) (     140.4250     25.8099     -0.0652 )
   43     1     133.6502      1.0389      1.6918         142.3321      1.0379      1.6853
          2       0.6165    142.1276    -29.7002           0.6188    151.0339    -29.6679
          3       0.1685    -36.5341    140.0767           0.1580    -36.5155    147.8653
          (     138.6182     66.3262      0.2220 ) (     147.0771     66.3181      0.2120 )
   44     1     143.9209     -2.3790     -1.3443         152.6027     -2.3799     -1.3508
          2      -2.6207    113.8627      3.7497          -2.6184    122.7691      3.7820
          3      13.2697      6.9015    127.8315          13.2591      6.9200    135.6200
          (     128.5384     34.4292      0.0267 ) (     136.9973     34.2854      0.0634 )
   45     1     141.9049     -6.4523    -24.3608         150.5867     -6.4532    -24.3673
          2      -4.7294    130.4929     11.9955          -4.7272    139.3992     12.0278
          3     -37.1375     22.7716    133.4946         -37.1481     22.7901    141.2832
          (     135.2975     71.5299      0.2858 ) (     143.7564     71.7020      0.2687 )
   46     1     117.3552     -9.5896     -1.5517         126.0371     -9.5905     -1.5582
          2     -20.4633    141.3496    -20.8885         -20.4610    150.2559    -20.8562
          3      -5.9832     -7.6695     99.5826          -5.9938     -7.6510    107.3711
          (     119.4291     58.9263      0.2288 ) (     127.8881     59.6942      0.2224 )
   47     1     112.1484     -0.6356     -5.5399         120.8303     -0.6365     -5.5465
          2      -1.4246    126.3944     15.6229          -1.4223    135.3007     15.6553
          3      -7.3516      3.8120    166.1501          -7.3622      3.8306    173.9387
          (     134.8976     57.7536      0.5577 ) (     143.3566     56.9568      0.5454 )
   48     1     107.4408      2.6448     10.1982         116.1227      2.6439     10.1916
          2       2.6602    100.9680     -4.7092           2.6625    109.8743     -4.6769
          3      22.4063    -10.0116    108.3483          22.3958     -9.9931    116.1369
          (     105.5857     36.9804      0.1062 ) (     114.0446     36.8057      0.0791 )
   49     1     110.2261     -5.6341    -11.6667         118.9079     -5.6351    -11.6733
          2      -4.4947    105.7908     -3.5262          -4.4924    114.6972     -3.4939
          3     -22.6948    -13.7880    110.0348         -22.7054    -13.7694    117.8233
          (     108.6839     39.9480     -0.1526 ) (     117.1428     39.8106     -0.1779 )
   50     1     151.3110     -5.5289    -13.1780         159.9929     -5.5298    -13.1846
          2      -5.3888    108.5735      1.4236          -5.3866    117.4798      1.4559
          3      -5.6825     -0.7223     96.6761          -5.6931     -0.7037    104.4646
          (     118.8535     58.4811      0.5599 ) (     127.3125     59.3317      0.5297 )
   51     1     115.6730      1.0264      1.1946         124.3549      1.0255      1.1880
          2       0.4990    106.8004     13.8862           0.5013    115.7068     13.9185
          3      -0.5232     24.4633    110.2629          -0.5338     24.4819    118.0515
          (     110.9121     38.5576     -0.3670 ) (     119.3711     38.5251     -0.3846 )
   52     1     128.2125     -7.6353     15.0144         136.8943     -7.6362     15.0079
          2      -7.6601    112.9416      0.0196          -7.6578    121.8479      0.0519
          3       4.9911      6.7908    172.3585           4.9805      6.8094    180.1470
          (     137.8375     65.6012      0.3594 ) (     146.2964     64.5795      0.3538 )
   53     1     125.5755     10.3696     -9.5643         134.2574     10.3686     -9.5709
          2      10.5461    113.2351     -6.5768          10.5484    122.1414     -6.5445
          3       1.0454     -5.4164    168.7445           1.0348     -5.3978    176.5330
          (     135.8517     62.9505      0.2599 ) (     144.3106     61.9145      0.2522 )
   54     1     122.2797      1.6490     -5.0027         130.9616      1.6481     -5.0093
          2       1.6288    119.7273     10.8235           1.6311    128.6336     10.8558
          3      -2.3194     24.5977    120.6005          -2.3300     24.6162    128.3891
          (     120.8692     36.2540     -0.1613 ) (     129.3281     36.2866     -0.1801 )
   55     1     119.6499     -0.7597      8.3320         128.3318     -0.7606      8.3254
          2       3.0834    115.4779     -0.8525           3.0857    124.3842     -0.8202
          3      22.4577     -5.9990    116.3172          22.4472     -5.9805    124.1058
          (     117.1483     31.8897      0.0921 ) (     125.6073     31.9375      0.0529 )
   56     1     122.6694     -1.8964     -3.6690         131.3513     -1.8974     -3.6755
          2      -1.5622    109.0566     -5.8341          -1.5599    117.9629     -5.8018
          3     -18.3861    -13.6241    119.1990         -18.3967    -13.6055    126.9876
          (     116.9750     32.8183     -0.0184 ) (     125.4339     32.5871     -0.0315 )
   57     1     276.6865     -1.3513      0.2624         285.3683     -1.3522      0.2558
          2      -1.3807    277.9919     -3.5124          -1.3784    286.8982     -3.4801
          3       1.9693      0.3966    337.7013           1.9587      0.4152    345.4899
          (     297.4599     61.9386      0.9042 ) (     305.9188     60.9839      0.8993 )
   58     1     312.9567     16.5504     14.8838         321.6386     16.5495     14.8772
          2      22.0135    289.0122      0.2518          22.0158    297.9185      0.2841
          3      25.7513      2.8665    291.1859          25.7407      2.8851    298.9744
          (     297.7182     59.9637      0.4602 ) (     306.1772     60.0340      0.4664 )
   59     1     279.1369     -3.4741     -7.6880         287.8188     -3.4750     -7.6946
          2       2.7588    324.1721    -14.1696           2.7611    333.0784    -14.1373
          3      -9.7901    -20.2472    297.0608          -9.8006    -20.2286    304.8493
          (     300.1232     58.3309      0.3567 ) (     308.5822     58.5101      0.3678 )
   60     1     312.0662    -22.1321     -7.9449         320.7481    -22.1331     -7.9515
          2     -17.2915    290.0619     12.3430         -17.2892    298.9682     12.3753
          3     -11.3433     18.9059    294.6354         -11.3539     18.9245    302.4240
          (     298.9212     57.3823      0.3688 ) (     307.3801     57.3816      0.3841 )
   61     1     303.2515     18.9878     15.0939         311.9334     18.9869     15.0874
          2      17.9671    281.2389      7.2110          17.9694    290.1453      7.2433
          3      21.9280      7.0212    328.8567          21.9175      7.0397    336.6453
          (     304.4491     71.8405      0.1697 ) (     312.9080     71.0923      0.1725 )
   62     1     303.5206    -17.1356    -13.9563         312.2024    -17.1365    -13.9629
          2     -19.0571    280.0539     10.5574         -19.0548    288.9603     10.5897
          3     -19.9099     18.9233    322.0503         -19.9205     18.9418    329.8388
          (     301.8749     70.6003      0.2612 ) (     310.3338     69.9529      0.2691 )
   63     1     272.2441      1.4491     -0.8998         280.9260      1.4482     -0.9064
          2       0.3359    315.0530    -17.5683           0.3382    323.9593    -17.5360
          3      -4.4969    -22.6629    330.5173          -4.5075    -22.6444    338.3059
          (     305.9382     72.3194      0.1942 ) (     314.3971     71.7703      0.1912 )
   64     1     314.2250      0.3799      0.1028         322.9069      0.3789      0.0962
          2      -0.1569    316.9983     -3.3869          -0.1546    325.9047     -3.3546
          3      -1.7994      1.2705    280.8074          -1.8100      1.2891    288.5960
          (     304.0103     36.2807     -0.8459 ) (     312.4692     37.3931     -0.8386 )
   65     1     294.3374     -7.5301    -12.5775         303.0192     -7.5310    -12.5841
          2      -6.3670    312.4714     -6.9192          -6.3647    321.3777     -6.8868
          3     -14.8225     -8.0822    309.7357         -14.8331     -8.0636    317.5243
          (     305.5148     36.7056     -0.6738 ) (     313.9738     36.4303     -0.6988 )
   66     1     302.8507     11.2283     12.5665         311.5326     11.2273     12.5599
          2      12.1095    301.6669     -6.3004          12.1118    310.5733     -6.2681
          3      16.4312     -1.9544    297.9635          16.4207     -1.9358    305.7520
          (     300.8270     38.0096     -0.2693 ) (     309.2860     38.1548     -0.2666 )
   67     1     314.0273     -5.4189     -1.0802         322.7092     -5.4198     -1.0868
          2      -3.9231    292.3432     14.5710          -3.9208    301.2495     14.6033
          3      -0.5113     15.0736    306.0820          -0.5218     15.0921    313.8706
          (     304.1508     35.7192     -0.6399 ) (     312.6098     35.5871     -0.6355 )
   68     1     304.7799      2.0850     -1.6455         313.4618      2.0841     -1.6521
          2      -0.3800    295.6036      7.6839          -0.3777    304.5100      7.7163
          3      -3.3676      8.7539    314.7650          -3.3782      8.7724    322.5535
          (     305.0495     25.7919      0.0421 ) (     313.5084     25.0122      0.0168 )
   69     1     297.3755      4.7352      7.4339         306.0574      4.7343      7.4273
          2       2.1688    303.4642     -1.3152           2.1711    312.3705     -1.2829
          3      10.9481     -1.7450    317.3917          10.9375     -1.7264    325.1802
          (     306.0771     28.4755      0.1388 ) (     314.5360     27.7720      0.0981 )
   70     1     299.4493     -3.6613     -5.0656         308.1312     -3.6623     -5.0722
          2      -5.5867    299.0983     -4.6098          -5.5844    308.0046     -4.5775
          3     -10.2389     -2.2111    305.2107         -10.2495     -2.1925    312.9993
          (     301.2528     20.1369     -0.2418 ) (     309.7117     19.6886     -0.2903 )
   71     1    1070.6821      3.9772     -0.0952        1079.3640      3.9763     -0.1017
          2      -1.9844   1041.1031    -22.6763          -1.9821   1050.0094    -22.6440
          3       2.0261    -21.7581   1083.4896           2.0156    -21.7396   1091.2782
          (    1065.0916     61.4627     -0.2744 ) (    1073.5506     60.6590     -0.2891 )
   72     1    1139.9223    -20.6972      1.0148        1148.6042    -20.6981      1.0082
          2     -14.2058   1133.3884     -1.1722         -14.2035   1142.2947     -1.1399
          3      -3.8688     -3.1633   1158.6831          -3.8794     -3.1447   1166.4717
          (    1143.9979     40.1339     -0.7769 ) (    1152.4569     39.1150     -0.8211 )
   73     1    1152.8335      2.5642     -4.6671        1161.5153      2.5633     -4.6736
          2      13.3211   1120.3783      4.9613          13.3233   1129.2846      4.9936
          3      -2.7037     13.0272   1160.7447          -2.7143     13.0457   1168.5333
          (    1144.6522     46.6419     -0.6270 ) (    1153.1111     45.6867     -0.6539 )
   74     1    1125.0773      2.9226      3.5121        1133.7592      2.9216      3.5056
          2       5.8392   1134.6695      0.5203           5.8415   1143.5758      0.5526
          3      11.0737     -4.4689   1161.3525          11.0631     -4.4503   1169.1411
          (    1140.3664     40.8645      0.2950 ) (    1148.8254     39.9989      0.2700 )
   75     1    1162.2654     -7.0019     34.3759        1170.9473     -7.0028     34.3694
          2      -1.9176   1148.9950    -13.8702          -1.9153   1157.9014    -13.8378
          3      33.6110    -16.6123   1156.5499          33.6005    -16.5937   1164.3385
          (    1155.9368     74.9338      0.3212 ) (    1164.3957     74.9766      0.3049 )
   76     1    1151.4631     -6.0609     -4.5190        1160.1450     -6.0618     -4.5256
          2      -0.4034   1155.2694     31.0755          -0.4011   1164.1757     31.1078
          3      -4.3151     31.9400   1153.3110          -4.3257     31.9585   1161.0996
          (    1153.3478     63.9037      0.1259 ) (    1161.8068     64.0081      0.1154 )
   77     1    1124.4736     -7.1925     -4.9823        1133.1555     -7.1934     -4.9888
          2     -10.9926   1137.4744     -2.8552         -10.9904   1146.3807     -2.8228
          3     -12.4829     -3.0512   1179.6360         -12.4934     -3.0326   1187.4246
          (    1147.1947     62.6041      0.2439 ) (    1155.6536     61.7065      0.2280 )
   78     1    1159.0567      2.5849    -29.3676        1167.7386      2.5840    -29.3742
          2       5.6226   1152.1382    -25.0871           5.6249   1161.0445    -25.0548
          3     -32.2797    -21.4641   1151.0802         -32.2903    -21.4455   1158.8688
          (    1154.0917     77.9451      0.1304 ) (    1162.5506     78.0394      0.1164 )
   79     1    1142.2348     -4.1068    -10.2852        1150.9167     -4.1078    -10.2917
          2       6.9971   1128.2827    -11.0868           6.9993   1137.1890    -11.0544
          3      -6.9340     -9.3668   1156.5411          -6.9446     -9.3483   1164.3297
          (    1142.3529     38.5242      0.2760 ) (    1150.8118     37.7259      0.2721 )
   80     1    1135.0938     -9.1274     13.3752        1143.7757     -9.1283     13.3686
          2      -3.5627   1136.5320     -2.8154          -3.5604   1145.4383     -2.7831
          3      12.9473      1.2680   1162.6428          12.9367      1.2866   1170.4314
          (    1144.7562     41.6394      0.3820 ) (    1153.2151     40.9050      0.3641 )
   81     1    1133.9494     22.0099      2.2519        1142.6313     22.0090      2.2454
          2      15.0617   1134.6324      0.8957          15.0640   1143.5387      0.9280
          3       6.1304     -4.9527   1179.1834           6.1199     -4.9342   1186.9720
          (    1149.2551     64.1250     -0.1634 ) (    1157.7140     63.1299     -0.1819 )
   82     1    1154.3421      0.0359      2.9817        1163.0240      0.0350      2.9751
          2     -10.0577   1116.2960      7.9256         -10.0554   1125.2024      7.9579
          3       3.6641     12.3438   1182.8715           3.6535     12.3623   1190.6600
          (    1151.1699     70.5481     -0.1570 ) (    1159.6288     69.5019     -0.1691 )
   83     1    1132.3244     -4.6698     29.7793        1141.0062     -4.6707     29.7728
          2      -6.9623   1157.2337    -17.0836          -6.9601   1166.1401    -17.0513
          3      31.1768    -10.7818   1129.5760          31.1663    -10.7632   1137.3646
          (    1139.7114     73.7861     -0.2481 ) (    1148.1703     74.0565     -0.2563 )
   84     1    1133.6186      0.6559     -3.3202        1142.3004      0.6549     -3.3268
          2       2.7168   1125.4026      8.6328           2.7191   1134.3089      8.6651
          3      -3.4949      9.6977   1162.8014          -3.5055      9.7162   1170.5900
          (    1140.6075     42.4690      0.4746 ) (    1149.0664     41.5145      0.4686 )
   85     1    1160.7147     -5.4418    -29.1432        1169.3965     -5.4428    -29.1497
          2     -10.2486   1129.0918    -16.9720         -10.2463   1137.9981    -16.9397
          3     -25.1885    -21.6617   1133.6389         -25.1991    -21.6431   1141.4275
          (    1141.1485     76.3703     -0.1188 ) (    1149.6074     76.4519     -0.1247 )
   86     1    1146.8780     20.2537     -0.9561        1155.5599     20.2528     -0.9627
          2      13.9966   1139.6235     31.1530          13.9989   1148.5299     31.1853
          3      -4.1546     30.7198   1131.1906          -4.1652     30.7384   1138.9792
          (    1139.2307     71.8748     -0.2504 ) (    1147.6897     72.1277     -0.2503 )
   87     1    1130.7560     -2.5505      8.1332        1139.4379     -2.5514      8.1266
          2      -2.7616   1134.7395      1.9431          -2.7593   1143.6459      1.9754
          3       8.4756      1.2183   1165.9712           8.4650      1.2369   1173.7598
          (    1143.8223     40.1881      0.5887 ) (    1152.2812     39.3450      0.5697 )
   88     1    1147.5711     -1.1234      2.3227        1156.2529     -1.1243      2.3161
          2      -8.9988   1126.6777    -10.3356          -8.9965   1135.5840    -10.3032
          3      -3.4548     -9.4315   1161.0477          -3.4654     -9.4130   1168.8363
          (    1145.0988     40.7190     -0.2555 ) (    1153.5577     39.7380     -0.2787 )
   89     1    1139.0079     12.4657    -10.1952        1147.6898     12.4647    -10.2017
          2       8.2886   1135.4962      6.5147           8.2909   1144.4025      6.5470
          3      -9.0000     10.6549   1166.4048          -9.0105     10.6735   1174.1933
          (    1146.9696     47.3084     -0.0435 ) (    1155.4285     46.4817     -0.0652 )
   90     1    1071.2619     -0.9543     -0.1824        1079.9438     -0.9553     -0.1890
          2       0.2304   1037.0270    -24.3867           0.2327   1045.9333    -24.3544
          3      -1.4856    -21.2873   1104.5165          -1.4961    -21.2688   1112.3051
          (    1070.9351     81.5123     -0.0119 ) (    1079.3941     80.5609     -0.0203 )
   91     1    1174.6807      3.6754      0.2759        1183.3626      3.6745      0.2694
          2      -2.0502   1168.6301      4.0916          -2.0480   1177.5365      4.1239
          3      -2.5661      2.8556   1079.8033          -2.5767      2.8742   1087.5919
          (    1141.0380     95.1398     -0.8712 ) (    1149.4970     96.0374     -0.8770 )
```

The susceptibility's mean is -627.6. For a cell of 1152.8 Å³ that is -0.904×10⁻⁶ by volume, so the sample's own field adds −(8π/3) × (-0.904) = 7.57 ppm. Atom 1's tensor without that term has the diagonal 118.77, 109.14, 158.73, whose mean is 128.88. With the term, and averaged over like atoms, O1 has 136.45 ppm. Like atoms differ by at most 7.82 ppm before they are averaged.

| Site | σ₁₁ | σ₂₂ | σ₃₃ | Isotropic |
| --- | --- | --- | --- | --- |
| O1 | 121.8 | 121.8 | 165.8 | 136.5 |
| O2 | 101.6 | 115.2 | 170.4 | 129.0 |
| O3 | 96.7 | 118.5 | 155.2 | 123.4 |
| O4 | 101.2 | 121.5 | 132.6 | 118.4 |
| O5 | 110.8 | 120.1 | 149.1 | 126.7 |
| O6 | 113.6 | 123.1 | 196.4 | 144.4 |
| O7 | 118.3 | 130.0 | 189.7 | 146.0 |
| O8 | 113.8 | 129.2 | 145.0 | 129.3 |
| O9 | 106.2 | 134.1 | 181.7 | 140.7 |
| O10 | 120.8 | 125.1 | 202.0 | 149.3 |
| O11 | 115.8 | 126.0 | 144.9 | 128.9 |
| O12 | 100.6 | 134.4 | 185.0 | 140.0 |
| O13 | 113.4 | 122.0 | 177.2 | 137.5 |
| O14 | 111.2 | 111.2 | 115.8 | 112.7 |
| O15 | 124.1 | 134.8 | 151.3 | 136.8 |
| O16 | 113.2 | 138.3 | 179.7 | 143.8 |
| O17 | 103.0 | 118.7 | 161.3 | 127.7 |
| O18 | 117.1 | 136.0 | 178.3 | 143.8 |
| O19 | 95.9 | 118.4 | 133.6 | 116.0 |
| O20 | 109.3 | 126.6 | 141.8 | 125.9 |
| P1 | 285.1 | 285.1 | 344.8 | 305.0 |
| P2 | 281.2 | 298.6 | 339.7 | 306.5 |
| P3 | 278.6 | 306.7 | 349.6 | 311.7 |
| P4 | 287.9 | 323.4 | 323.4 | 311.6 |
| P5 | 289.6 | 317.8 | 325.8 | 311.1 |
| P6 | 299.5 | 312.3 | 323.2 | 311.7 |
| Ca1 | 1063.7 | 1063.7 | 1090.6 | 1072.7 |
| Ca2 | 1127.2 | 1156.1 | 1168.5 | 1150.6 |
| Ca3 | 1128.2 | 1157.6 | 1200.3 | 1162.0 |
| Ca4 | 1124.0 | 1157.6 | 1188.7 | 1156.8 |
| Ca5 | 1134.0 | 1144.0 | 1172.4 | 1150.1 |
| Ca6 | 1108.0 | 1152.8 | 1182.0 | 1147.6 |
| Ca7 | 1132.4 | 1151.8 | 1174.3 | 1152.9 |
| Ca8 | 1061.9 | 1061.9 | 1111.6 | 1078.5 |
| Ca9 | 1086.9 | 1179.5 | 1179.5 | 1148.6 |

| Site | Atoms | Isotropic shielding (ppm) | Span (ppm) | Skew |
| --- | --- | --- | --- | --- |
| O1 | 1 | 134.5 ± 2.0 | 43.7 ± 0.4 | +1.00 |
| O2 | 3 | 126.8 ± 2.2 | 68.9 ± 0.1 | +0.61 |
| O3 | 3 | 121.1 ± 2.4 | 59.3 ± 0.8 | +0.36 |
| O4 | 3 | 116.8 ± 1.6 | 31.7 ± 0.3 | -0.31 |
| O5 | 3 | 124.4 ± 2.2 | 38.7 ± 0.4 | +0.56 |
| O6 | 3 | 141.8 ± 2.5 | 83.7 ± 0.9 | +0.79 |
| O7 | 3 | 144.6 ± 1.4 | 69.7 ± 1.7 | +0.66 |
| O8 | 3 | 127.9 ± 1.4 | 31.8 ± 0.6 | +0.11 |
| O9 | 3 | 138.4 ± 2.2 | 75.6 ± 0.1 | +0.24 |
| O10 | 3 | 146.3 ± 3.0 | 82.5 ± 1.3 | +0.88 |
| O11 | 3 | 126.7 ± 2.2 | 30.5 ± 1.4 | +0.44 |
| O12 | 3 | 136.9 ± 3.1 | 89.6 ± 5.3 | +0.14 |
| O13 | 3 | 135.8 ± 1.8 | 61.0 ± 2.8 | +0.75 |
| O14 | 1 | 110.0 ± 2.7 | 3.0 ± 1.6 | +1.00 |
| O15 | 3 | 134.6 ± 2.2 | 29.1 ± 1.9 | +0.34 |
| O16 | 3 | 141.4 ± 2.4 | 66.8 ± 0.2 | +0.20 |
| O17 | 3 | 124.7 ± 2.9 | 63.1 ± 4.7 | +0.39 |
| O18 | 3 | 142.0 ± 1.7 | 58.1 ± 3.1 | +0.36 |
| O19 | 3 | 114.6 ± 1.4 | 37.0 ± 0.7 | -0.12 |
| O20 | 3 | 124.2 ± 1.7 | 32.7 ± 0.1 | -0.04 |
| P1 | 1 | 306.3 ± 1.3 | 61.9 ± 2.2 | +1.00 |
| P2 | 3 | 306.6 ± 0.2 | 58.8 ± 0.2 | +0.42 |
| P3 | 3 | 311.4 ± 0.2 | 71.5 ± 0.5 | +0.20 |
| P4 | 1 | 312.9 ± 1.3 | 34.3 ± 1.2 | -1.00 |
| P5 | 3 | 310.8 ± 0.3 | 36.7 ± 0.4 | -0.50 |
| P6 | 3 | 311.5 ± 0.2 | 23.4 ± 0.3 | -0.09 |
| Ca1 | 1 | 1065.6 ± 7.0 | 25.6 ± 1.3 | +1.00 |
| Ca2 | 3 | 1148.0 ± 2.6 | 38.0 ± 3.3 | -0.39 |
| Ca3 | 3 | 1160.7 ± 1.3 | 71.3 ± 0.8 | +0.15 |
| Ca4 | 3 | 1154.5 ± 2.3 | 61.7 ± 3.0 | -0.03 |
| Ca5 | 3 | 1148.0 ± 2.2 | 34.9 ± 3.5 | +0.46 |
| Ca6 | 3 | 1146.6 ± 1.0 | 73.6 ± 0.3 | -0.23 |
| Ca7 | 3 | 1150.7 ± 2.2 | 38.4 ± 3.5 | +0.08 |
| Ca8 | 1 | 1071.0 ± 7.5 | 49.9 ± 0.2 | +1.00 |
| Ca9 | 1 | 1146.9 ± 1.8 | 94.2 ± 1.7 | -1.00 |

### ScPO4, a competing phase

Within 0.02 Å its space group is I41/amd, and its cell of 12 atoms has these vectors in Å, which fix x, y and z: a₁ = (-3.2816, 3.2816, 2.8923); a₂ = (3.2816, -3.2816, 2.8923); a₃ = (3.2816, 3.2816, -2.8923). Each atom's number in VASP's tables for this cell (a supercell has its own), its site and its fractional coordinates are:

```
  1 O1    0.51238 0.33159 0.18080
  2 O1    0.08159 0.40079 0.31921
  3 O1    0.08159 0.76238 0.68080
  4 O1    0.15079 0.33159 0.81921
  5 O1    0.66841 0.84921 0.18080
  6 O1    0.23762 0.91841 0.31921
  7 O1    0.59921 0.91841 0.68080
  8 O1    0.66841 0.48762 0.81921
  9 P1    0.25000 0.75000 0.50000
 10 P1    0.50000 0.50000 0.00000
 11 Sc1   0.00000 0.00000 0.00000
 12 Sc1   0.75000 0.25000 0.50000
```

| Site | Atoms in the cell | Neighbours (within 1.2 times either atom's nearest, as they are or scaled by covalent radii, with no atom but hydrogen between; a cation among anions lists only those) |
| --- | --- | --- |
| O1 | 8 | 1 P at 1.54 Å; 2 Sc at 2.15–2.26 Å |
| P1 | 2 | 4 O at 1.54 Å |
| Sc1 | 2 | 8 O at 2.15–2.26 Å |

The main mesh makes the crystal repeat after at least 26.3 Å, with 160 k-points. On it r²SCAN-L's least direct gap is 5.04 eV. VASP's susceptibility, in 10⁻⁶ cm³ per mole of cells, and its tensors, in ppm, are:

```
Approximate magnetic susceptibility, vGv (10^-6 cm^3/mole)
     1        -75.674317          0.000000         -0.000000
     2          0.000000        -75.674317          0.000000
     3         -0.000000          0.000000        -72.907233

CSA tensor (J. Mason, Solid State Nucl. Magn. Reson. 2, 285 (1993))
  for chemical shielding  (including the isotropic core contribution)
  BDIR labels direction of applied magnetic field (i.e. B0)
  For BDIR==1, B0 along x-axis, etc.
  Induced field listed along cartesian directions for each BDIR
 ------------------------------------------------------------------------------------------
                 EXCLUDING G=0 CONTRIBUTION              INCLUDING G=0 CONTRIBUTION
 ------------------------------------------------------------------------------------------
  ion  BDIR            X           Y           Z                X           Y           Z
          (   iso_shield        span        skew ) (   iso_shield        span        skew )
 ------------------------------------------------------------------------------------------
    1     1     108.0046      0.0000     -0.0000         117.4257      0.0000     -0.0000
          2      -0.0000    112.7388    -22.0389          -0.0000    122.1599    -22.0389
          3      -0.0000      7.6261     52.3662          -0.0000      7.6261     61.6586
          (      91.0366     62.0691     -0.8201 ) (     100.4147     62.1943     -0.8205 )
    2     1     112.7388      0.0000     22.0389         122.1599      0.0000     22.0389
          2       0.0000    108.0046      0.0000           0.0000    117.4257      0.0000
          3      -7.6261      0.0000     52.3662          -7.6261      0.0000     61.6586
          (      91.0366     62.0691     -0.8201 ) (     100.4147     62.1943     -0.8205 )
    3     1     112.7388     -0.0000    -22.0389         122.1599     -0.0000    -22.0389
          2       0.0000    108.0046     -0.0000           0.0000    117.4257     -0.0000
          3       7.6261      0.0000     52.3662           7.6261      0.0000     61.6586
          (      91.0366     62.0691     -0.8201 ) (     100.4147     62.1943     -0.8205 )
    4     1     108.0046      0.0000      0.0000         117.4257      0.0000      0.0000
          2       0.0000    112.7388     22.0389           0.0000    122.1599     22.0389
          3       0.0000     -7.6261     52.3662          -0.0000     -7.6261     61.6586
          (      91.0366     62.0691     -0.8201 ) (     100.4147     62.1943     -0.8205 )
    5     1     112.7388      0.0000     22.0389         122.1599      0.0000     22.0389
          2       0.0000    108.0046      0.0000           0.0000    117.4257      0.0000
          3      -7.6261      0.0000     52.3662          -7.6261      0.0000     61.6586
          (      91.0366     62.0691     -0.8201 ) (     100.4147     62.1943     -0.8205 )
    6     1     108.0046      0.0000      0.0000         117.4257      0.0000      0.0000
          2      -0.0000    112.7388    -22.0389          -0.0000    122.1599    -22.0389
          3      -0.0000      7.6261     52.3662          -0.0000      7.6261     61.6586
          (      91.0366     62.0691     -0.8201 ) (     100.4147     62.1943     -0.8205 )
    7     1     108.0046      0.0000      0.0000         117.4257      0.0000      0.0000
          2       0.0000    112.7388     22.0389           0.0000    122.1599     22.0389
          3       0.0000     -7.6261     52.3662          -0.0000     -7.6261     61.6586
          (      91.0366     62.0691     -0.8201 ) (     100.4147     62.1943     -0.8205 )
    8     1     112.7388     -0.0000    -22.0389         122.1599     -0.0000    -22.0389
          2       0.0000    108.0046     -0.0000           0.0000    117.4257     -0.0000
          3       7.6261      0.0000     52.3662           7.6261      0.0000     61.6586
          (      91.0366     62.0691     -0.8201 ) (     100.4147     62.1943     -0.8205 )
    9     1     316.0169      0.0000     -0.0000         325.4379      0.0000     -0.0000
          2       0.0000    316.0169      0.0000           0.0000    325.4379      0.0000
          3      -0.0000      0.0000    312.1470          -0.0000      0.0000    321.4394
          (     314.7269      3.8698     -1.0000 ) (     324.1051      3.9985     -1.0000 )
   10     1     316.0169      0.0000     -0.0000         325.4379      0.0000     -0.0000
          2       0.0000    316.0169      0.0000           0.0000    325.4379      0.0000
          3       0.0000     -0.0000    312.1470           0.0000     -0.0000    321.4394
          (     314.7269      3.8698     -1.0000 ) (     324.1051      3.9985     -1.0000 )
   11     1     886.3563     -0.0000      0.0000         895.7774     -0.0000      0.0000
          2       0.0000    886.3563      0.0000           0.0000    895.7774      0.0000
          3      -0.0000      0.0000    832.7962          -0.0000      0.0000    842.0886
          (     868.5030     53.5601     -1.0000 ) (     877.8811     53.6888     -1.0000 )
   12     1     886.3563     -0.0000      0.0000         895.7774     -0.0000      0.0000
          2       0.0000    886.3563      0.0000           0.0000    895.7774      0.0000
          3      -0.0000      0.0000    832.7962          -0.0000      0.0000    842.0886
          (     868.5030     53.5601     -1.0000 ) (     877.8811     53.6888     -1.0000 )
```

The susceptibility's mean is -74.8. For a cell of 124.6 Å³ that is -0.996×10⁻⁶ by volume, so the sample's own field adds −(8π/3) × (-0.996) = 8.35 ppm. Atom 1's tensor without that term has the diagonal 108.00, 112.74, 52.37, whose mean is 91.04. With the term, and averaged over like atoms, O1 has 99.38 ppm. Like atoms differ by at most 0.00 ppm before they are averaged.

| Site | σ₁₁ | σ₂₂ | σ₃₃ | Isotropic |
| --- | --- | --- | --- | --- |
| O1 | 59.7 | 116.5 | 122.0 | 99.4 |
| P1 | 320.3 | 324.5 | 324.5 | 323.1 |
| Sc1 | 840.9 | 894.8 | 894.8 | 876.8 |

The coarser mesh makes the crystal repeat after at least 19.7 Å, with 72 k-points. On it r²SCAN-L's least direct gap is 5.06 eV. VASP's susceptibility, in 10⁻⁶ cm³ per mole of cells, and its tensors, in ppm, are:

```
Approximate magnetic susceptibility, vGv (10^-6 cm^3/mole)
     1        -77.629787          0.000000          0.000000
     2          0.000000        -77.629787          0.000000
     3         -0.000000          0.000000        -74.703459

CSA tensor (J. Mason, Solid State Nucl. Magn. Reson. 2, 285 (1993))
  for chemical shielding  (including the isotropic core contribution)
  BDIR labels direction of applied magnetic field (i.e. B0)
  For BDIR==1, B0 along x-axis, etc.
  Induced field listed along cartesian directions for each BDIR
 ------------------------------------------------------------------------------------------
                 EXCLUDING G=0 CONTRIBUTION              INCLUDING G=0 CONTRIBUTION
 ------------------------------------------------------------------------------------------
  ion  BDIR            X           Y           Z                X           Y           Z
          (   iso_shield        span        skew ) (   iso_shield        span        skew )
 ------------------------------------------------------------------------------------------
    1     1     108.1446      0.0000      0.0000         117.7065      0.0000      0.0000
          2      -0.0000    112.8713    -21.9898          -0.0000    122.4332    -21.9898
          3      -0.0000      7.7189     52.4176          -0.0000      7.7189     61.8073
          (      91.1445     62.1153     -0.8211 ) (     100.6490     62.2829     -0.8216 )
    2     1     112.8713      0.0000     21.9898         122.4332      0.0000     21.9898
          2       0.0000    108.1446      0.0000           0.0000    117.7065      0.0000
          3      -7.7189     -0.0000     52.4176          -7.7189     -0.0000     61.8073
          (      91.1445     62.1153     -0.8211 ) (     100.6490     62.2829     -0.8216 )
    3     1     112.8713     -0.0000    -21.9898         122.4332     -0.0000    -21.9898
          2       0.0000    108.1446      0.0000           0.0000    117.7065      0.0000
          3       7.7189      0.0000     52.4176           7.7189      0.0000     61.8073
          (      91.1445     62.1153     -0.8211 ) (     100.6490     62.2829     -0.8216 )
    4     1     108.1446      0.0000      0.0000         117.7065      0.0000      0.0000
          2       0.0000    112.8713     21.9898           0.0000    122.4332     21.9898
          3       0.0000     -7.7189     52.4176           0.0000     -7.7189     61.8073
          (      91.1445     62.1153     -0.8211 ) (     100.6490     62.2829     -0.8216 )
    5     1     112.8713      0.0000     21.9898         122.4332      0.0000     21.9898
          2       0.0000    108.1446      0.0000           0.0000    117.7065      0.0000
          3      -7.7189      0.0000     52.4176          -7.7189      0.0000     61.8073
          (      91.1445     62.1153     -0.8211 ) (     100.6490     62.2829     -0.8216 )
    6     1     108.1446     -0.0000      0.0000         117.7065     -0.0000      0.0000
          2      -0.0000    112.8713    -21.9898          -0.0000    122.4332    -21.9898
          3      -0.0000      7.7189     52.4176          -0.0000      7.7189     61.8073
          (      91.1445     62.1153     -0.8211 ) (     100.6490     62.2829     -0.8216 )
    7     1     108.1446      0.0000      0.0000         117.7065      0.0000      0.0000
          2       0.0000    112.8713     21.9898           0.0000    122.4332     21.9898
          3       0.0000     -7.7189     52.4176           0.0000     -7.7189     61.8073
          (      91.1445     62.1153     -0.8211 ) (     100.6490     62.2829     -0.8216 )
    8     1     112.8713     -0.0000    -21.9898         122.4332     -0.0000    -21.9898
          2      -0.0000    108.1446      0.0000          -0.0000    117.7065      0.0000
          3       7.7189      0.0000     52.4176           7.7189      0.0000     61.8073
          (      91.1445     62.1153     -0.8211 ) (     100.6490     62.2829     -0.8216 )
    9     1     316.2318      0.0000     -0.0000         325.7937      0.0000     -0.0000
          2       0.0000    316.2318      0.0000           0.0000    325.7937      0.0000
          3       0.0000      0.0000    312.1966           0.0000      0.0000    321.5863
          (     314.8867      4.0352     -1.0000 ) (     324.3912      4.2073     -1.0000 )
   10     1     316.2318      0.0000     -0.0000         325.7937      0.0000     -0.0000
          2       0.0000    316.2318      0.0000           0.0000    325.7937      0.0000
          3       0.0000      0.0000    312.1966           0.0000      0.0000    321.5863
          (     314.8867      4.0352     -1.0000 ) (     324.3912      4.2073     -1.0000 )
   11     1     886.4226      0.0000     -0.0000         895.9845      0.0000     -0.0000
          2      -0.0000    886.4226      0.0000          -0.0000    895.9845      0.0000
          3      -0.0000      0.0000    832.5792          -0.0000      0.0000    841.9689
          (     868.4748     53.8434     -1.0000 ) (     877.9793     54.0155     -1.0000 )
   12     1     886.4226      0.0000      0.0000         895.9845      0.0000      0.0000
          2       0.0000    886.4226      0.0000           0.0000    895.9845      0.0000
          3      -0.0000      0.0000    832.5792          -0.0000      0.0000    841.9689
          (     868.4748     53.8434     -1.0000 ) (     877.9793     54.0155     -1.0000 )
```

The susceptibility's mean is -76.7. For a cell of 124.6 Å³ that is -1.022×10⁻⁶ by volume, so the sample's own field adds −(8π/3) × (-1.022) = 8.56 ppm. Atom 1's tensor without that term has the diagonal 108.14, 112.87, 52.42, whose mean is 91.14. With the term, and averaged over like atoms, O1 has 99.70 ppm. Like atoms differ by at most 0.00 ppm before they are averaged.

| Site | σ₁₁ | σ₂₂ | σ₃₃ | Isotropic |
| --- | --- | --- | --- | --- |
| O1 | 59.9 | 116.8 | 122.4 | 99.7 |
| P1 | 320.5 | 324.9 | 324.9 | 323.4 |
| Sc1 | 840.9 | 895.1 | 895.1 | 877.0 |

| Site | Atoms | Isotropic shielding (ppm) | Span (ppm) | Skew |
| --- | --- | --- | --- | --- |
| O1 | 8 | 99.4 ± 0.3 | 62.4 ± 0.1 | -0.82 |
| P1 | 2 | 323.1 ± 0.4 | 4.2 ± 0.2 | -1.00 |
| Sc1 | 2 | 876.8 ± 0.2 | 53.9 ± 0.3 | -1.00 |

### Shifts

O's mean shielding in Ca3P2O8 is 131.3 ppm, so O1 has a shift of 131.3 − (75.8) = +55.5 ppm. The others follow in the same way.

| Element | Reference | Its mean shielding (ppm) |
| --- | --- | --- |
| O | Ca3P2O8 | 131.3 |
| P | Ca3P2O8 | 310.0 |
| Ca | Ca3P2O8 | 1143.3 |
| Sc | ScPO4 | 876.8 |

| Phase | Site | Reference | Shift (ppm) |
| --- | --- | --- | --- |
| F1-1 | O1 | Ca3P2O8 | +55.5 ± 1.9 |
| F1-1 | O2 | Ca3P2O8 | +55.0 ± 1.9 |
| F1-1 | O3 | Ca3P2O8 | -19.7 ± 2.0 |
| F1-1 | O4 | Ca3P2O8 | +24.8 ± 1.9 |
| F1-1 | O5 | Ca3P2O8 | -4.9 ± 1.8 |
| F1-1 | O6 | Ca3P2O8 | +43.4 ± 2.0 |
| F1-1 | O7 | Ca3P2O8 | +39.2 ± 2.1 |
| F1-1 | O8 | Ca3P2O8 | +22.3 ± 2.1 |
| F1-1 | O9 | Ca3P2O8 | +53.4 ± 2.1 |
| F1-1 | O10 | Ca3P2O8 | +9.0 ± 1.9 |
| F1-1 | O11 | Ca3P2O8 | +64.5 ± 1.6 |
| F1-1 | O12 | Ca3P2O8 | +30.7 ± 2.1 |
| F1-1 | O13 | Ca3P2O8 | +40.0 ± 1.9 |
| F1-1 | O14 | Ca3P2O8 | +15.2 ± 2.0 |
| F1-1 | O15 | Ca3P2O8 | +27.4 ± 1.9 |
| F1-1 | O16 | Ca3P2O8 | +4.4 ± 2.1 |
| F1-1 | O17 | Ca3P2O8 | +32.7 ± 2.1 |
| F1-1 | O18 | Ca3P2O8 | +45.8 ± 2.1 |
| F1-1 | O19 | Ca3P2O8 | -8.4 ± 2.1 |
| F1-1 | O20 | Ca3P2O8 | -3.0 ± 2.2 |
| F1-1 | O21 | Ca3P2O8 | -10.0 ± 2.1 |
| F1-1 | O22 | Ca3P2O8 | +29.3 ± 2.1 |
| F1-1 | O23 | Ca3P2O8 | +22.5 ± 2.0 |
| F1-1 | O24 | Ca3P2O8 | +35.9 ± 2.1 |
| F1-1 | O25 | Ca3P2O8 | +40.8 ± 1.9 |
| F1-1 | O26 | Ca3P2O8 | +3.7 ± 1.9 |
| F1-1 | O27 | Ca3P2O8 | +27.0 ± 2.0 |
| F1-1 | O28 | Ca3P2O8 | +20.5 ± 2.1 |
| F1-1 | O29 | Ca3P2O8 | +54.0 ± 1.7 |
| F1-1 | O30 | Ca3P2O8 | +37.2 ± 2.0 |
| F1-1 | O31 | Ca3P2O8 | -1.4 ± 1.9 |
| F1-1 | O32 | Ca3P2O8 | +0.1 ± 2.0 |
| Ca3P2O8 | O1 | Ca3P2O8 | -3.2 ± 0.2 |
| Ca3P2O8 | O2 | Ca3P2O8 | +4.4 ± 0.1 |
| Ca3P2O8 | O3 | Ca3P2O8 | +10.2 ± 0.2 |
| Ca3P2O8 | O4 | Ca3P2O8 | +14.5 ± 0.5 |
| Ca3P2O8 | O5 | Ca3P2O8 | +6.9 ± 0.1 |
| Ca3P2O8 | O6 | Ca3P2O8 | -10.6 ± 0.4 |
| Ca3P2O8 | O7 | Ca3P2O8 | -13.4 ± 0.8 |
| Ca3P2O8 | O8 | Ca3P2O8 | +3.4 ± 0.7 |
| Ca3P2O8 | O9 | Ca3P2O8 | -7.1 ± 0.1 |
| Ca3P2O8 | O10 | Ca3P2O8 | -15.0 ± 0.9 |
| Ca3P2O8 | O11 | Ca3P2O8 | +4.6 ± 0.1 |
| Ca3P2O8 | O12 | Ca3P2O8 | -5.7 ± 0.9 |
| Ca3P2O8 | O13 | Ca3P2O8 | -4.5 ± 0.4 |
| Ca3P2O8 | O14 | Ca3P2O8 | +21.3 ± 0.5 |
| Ca3P2O8 | O15 | Ca3P2O8 | -3.3 ± <0.1 |
| Ca3P2O8 | O16 | Ca3P2O8 | -10.1 ± 0.2 |
| Ca3P2O8 | O17 | Ca3P2O8 | +6.5 ± 0.8 |
| Ca3P2O8 | O18 | Ca3P2O8 | -10.7 ± 0.4 |
| Ca3P2O8 | O19 | Ca3P2O8 | +16.7 ± 0.7 |
| Ca3P2O8 | O20 | Ca3P2O8 | +7.1 ± 0.4 |
| ScPO4 | O1 | Ca3P2O8 | +31.9 ± 1.8 |
| F1-1 | P1 | Ca3P2O8 | -17.1 ± 0.1 |
| F1-1 | P2 | Ca3P2O8 | -8.7 ± <0.1 |
| F1-1 | P3 | Ca3P2O8 | -7.2 ± 0.1 |
| F1-1 | P4 | Ca3P2O8 | -5.7 ± <0.1 |
| F1-1 | P5 | Ca3P2O8 | -5.9 ± 0.1 |
| F1-1 | P6 | Ca3P2O8 | -6.8 ± <0.1 |
| F1-1 | P7 | Ca3P2O8 | -9.2 ± 0.1 |
| F1-1 | P8 | Ca3P2O8 | -8.7 ± 0.1 |
| Ca3P2O8 | P1 | Ca3P2O8 | +3.7 ± 1.2 |
| Ca3P2O8 | P2 | Ca3P2O8 | +3.4 ± 0.1 |
| Ca3P2O8 | P3 | Ca3P2O8 | -1.4 ± 0.3 |
| Ca3P2O8 | P4 | Ca3P2O8 | -2.9 ± 1.2 |
| Ca3P2O8 | P5 | Ca3P2O8 | -0.8 ± 0.3 |
| Ca3P2O8 | P6 | Ca3P2O8 | -1.4 ± 0.3 |
| ScPO4 | P1 | Ca3P2O8 | -13.0 ± 0.4 |
| F1-1 | Ca1 | Ca3P2O8 | +3.2 ± 2.4 |
| F1-1 | Ca2 | Ca3P2O8 | -6.9 ± 2.5 |
| F1-1 | Ca3 | Ca3P2O8 | +9.4 ± 2.2 |
| F1-1 | Ca4 | Ca3P2O8 | +35.7 ± 2.5 |
| F1-1 | Ca5 | Ca3P2O8 | -30.0 ± 2.4 |
| F1-1 | Ca6 | Ca3P2O8 | +0.4 ± 2.4 |
| Ca3P2O8 | Ca1 | Ca3P2O8 | +77.6 ± 4.6 |
| Ca3P2O8 | Ca2 | Ca3P2O8 | -4.7 ± 0.2 |
| Ca3P2O8 | Ca3 | Ca3P2O8 | -17.5 ± 1.1 |
| Ca3P2O8 | Ca4 | Ca3P2O8 | -11.2 ± 0.1 |
| Ca3P2O8 | Ca5 | Ca3P2O8 | -4.7 ± 0.3 |
| Ca3P2O8 | Ca6 | Ca3P2O8 | -3.3 ± 1.4 |
| Ca3P2O8 | Ca7 | Ca3P2O8 | -7.4 ± 0.2 |
| Ca3P2O8 | Ca8 | Ca3P2O8 | +72.2 ± 5.0 |
| Ca3P2O8 | Ca9 | Ca3P2O8 | -3.6 ± 0.7 |
| F1-1 | Sc1 | ScPO4 | +86.5 ± 0.2 |
| F1-1 | Sc2 | ScPO4 | +89.9 ± 0.2 |
| F1-1 | Sc3 | ScPO4 | +96.5 ± 0.3 |
| F1-1 | Sc4 | ScPO4 | +72.6 ± 0.4 |

### Pictures

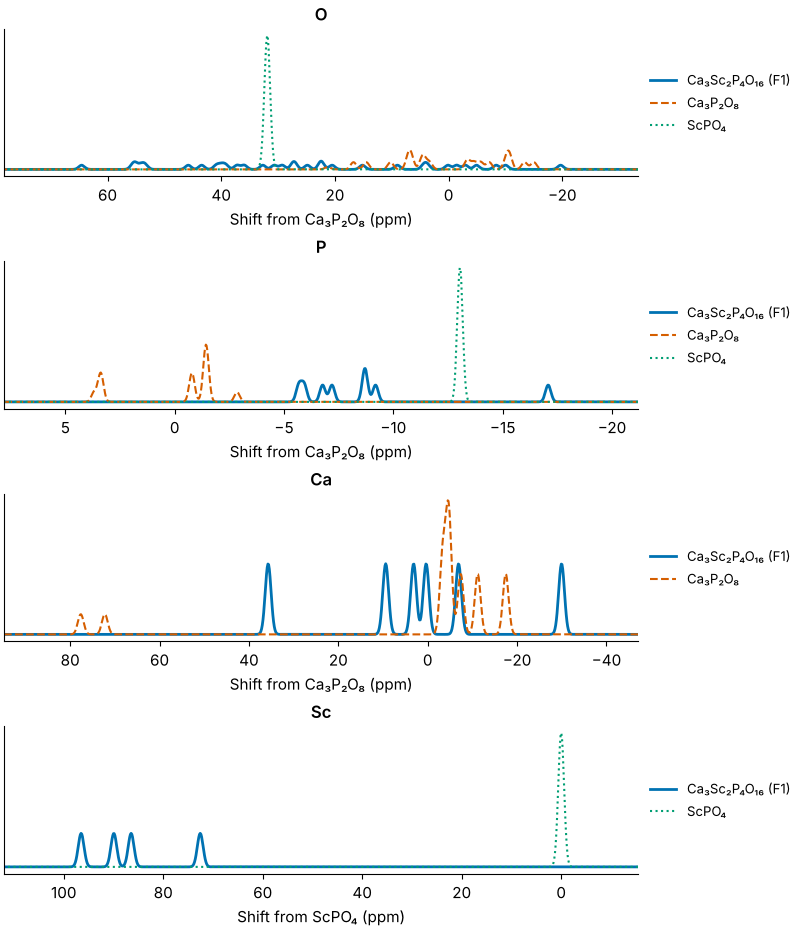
The isotropic NMR lines of Ca3Sc2P4O16 (F1) and of its competing phases, as fast spinning would leave them, in r²SCAN-L. Areas follow the numbers of atoms. The widths are only for drawing, and quadrupolar shifts and broadening are left out.

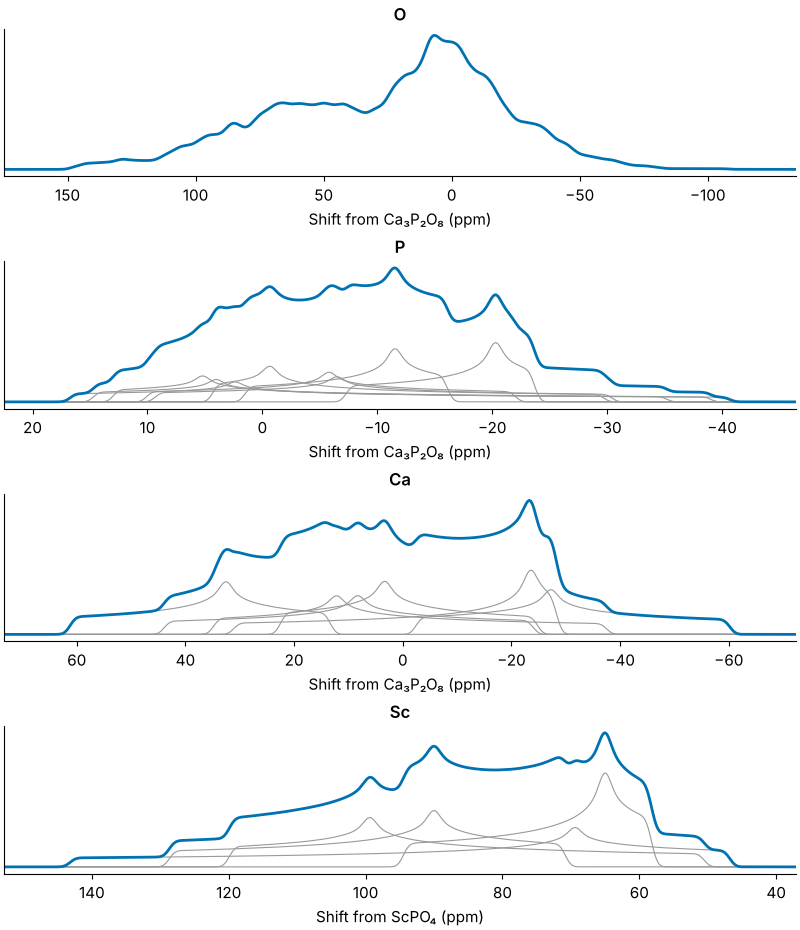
The lines of a powder of Ca3Sc2P4O16 (F1-1) at rest, from the shieldings' anisotropy alone. Thick lines are the sums, and thin ones single sites. Quadrupolar and dipolar broadening are left out.

### Wall times

Each is the whole time from the start to the converged result. Like runs can differ several times over from one machine to another.

```
VASP, r²SCAN-L, NMR shieldings, Ca3Sc2P4O16 (F1-1), 50 atoms, 600 eV, 8 k-points: 117.9 min on 16 virtual CPU cores (AMD EPYC)
VASP, r²SCAN-L, NMR shieldings, Ca3Sc2P4O16 (F1-1), 50 atoms, 600 eV, 6 k-points: 84.4 min on 16 virtual CPU cores (AMD EPYC)
VASP, r²SCAN-L, NMR shieldings, Ca3P2O8, 91 atoms, 600 eV, 12 k-points: 424.1 min on 60 virtual CPU cores (AMD EPYC)
VASP, r²SCAN-L, NMR shieldings, Ca3P2O8, 91 atoms, 600 eV, 3 k-points: 108.4 min on 60 virtual CPU cores (AMD EPYC)
VASP, r²SCAN-L, NMR shieldings, ScPO4, 12 atoms, 600 eV, 160 k-points: 8.5 min on 16 virtual CPU cores (AMD EPYC)
VASP, r²SCAN-L, NMR shieldings, ScPO4, 12 atoms, 600 eV, 72 k-points: 2.9 min on 16 virtual CPU cores (AMD EPYC)
```

## Field gradients at the nuclei of Ca3Sc2P4O16, polymorph F1

A nucleus with a spin above 1/2 isn't spherical, so its energy depends on its direction in the gradient of the electric field at its site. That gradient is a traceless tensor, zero at a cubic site, and comes mostly from the atom's own p and d electrons close to the nucleus. It is therefore a sensitive mark of how a site is bonded. Its principal values are ordered so that |Vxx| ≤ |Vyy| ≤ |Vzz|, and it is described by Vzz and the asymmetry η = |Vxx − Vyy|/|Vzz|. The sign of Vzz means little where η is near 1.

VASP finds the tensor from the all-electron density that the PAW method rebuilds inside each atom. The structures are held as they were relaxed in r²SCAN+rVV10, and the dispersion term, which hardly touches the density, is left out here. Each run is made in r²SCAN and again in LAK, a meta-GGA of another design, and the difference is the error bar. Each functional has its own zero of total energy, so the two energies can't be compared. The bar shows how far a value hangs on the functional, and leaves out the error of the structure, vibrations and spin–orbit coupling. Like atoms' values are averaged. A gradient under 0.005×10²¹ V/m² is within the numerical noise, and gets no η or coupling.

The coupling C_Q = eQVzz/h sets the levels of H = h C_Q [3Iz² − I(I + 1) + η(Ix² − Iy²)]/(4I(2I − 1)), whose transitions in no magnetic field are the lines of quadrupole resonance. Nuclear constants, which are inputs: ¹⁷O, spin 5/2, Q = -25.6 mb; ⁴³Ca, spin 7/2, Q = -40.8 mb; ⁴⁵Sc, spin 7/2, Q = -220 mb. The usual NMR nuclei of P have no quadrupole moment, so their gradients split no NMR line.

Ordering of polymorph F1: F1-1, P1, 50 atoms, standing for orderings with 100% of the polymorph's weight at 300 K.

For reference, Ca3P2O8 and ScPO4 are relaxed in the same way and put through the same calculation. They made up the lowest mixture of competing phases at 0 K in the learned potential of the structure search. DFT may favour another mixture, so a sample that split could hold other phases, with other spectra.

### Ca3Sc2P4O16, polymorph F1, ordering F1-1

Within 0.02 Å its space group is P1, and its cell of 50 atoms has these vectors in Å, which fix x, y and z: a₁ = (4.9196, 0.0070, -0.0099); a₂ = (0.4541, 8.5807, 0.0110); a₃ = (0.1210, 1.0700, 14.9505). Each atom's number in VASP's tables for this cell (a supercell has its own), its site and its fractional coordinates are:

```
  1 O1    0.57819 0.21425 0.42246
  2 O2    0.13120 0.45953 0.42141
  3 O3    0.41221 0.85323 0.35877
  4 O4    0.15496 0.41426 0.20679
  5 O5    0.40972 0.22404 0.97337
  6 O6    0.88308 0.70430 0.08558
  7 O7    0.11689 0.18994 0.31120
  8 O8    0.55834 0.59641 0.29347
  9 O9    0.64792 0.01332 0.07040
 10 O10   0.70973 0.98575 0.52340
 11 O11   0.79808 0.84971 0.25383
 12 O12   0.04913 0.15024 0.14901
 13 O13   0.33981 0.80264 0.19238
 14 O14   0.69042 0.30776 0.22999
 15 O15   0.73212 0.50177 0.52724
 16 O16   0.79454 0.45763 0.02439
 17 O17   0.86380 0.68290 0.91714
 18 O18   0.66288 0.00317 0.90761
 19 O19   0.90561 0.33919 0.85483
 20 O20   0.35195 0.84416 0.65291
 21 O21   0.97930 0.72743 0.46752
 22 O22   0.89344 0.28955 0.68912
 23 O23   0.62570 0.60418 0.71622
 24 O24   0.12592 0.09455 0.79342
 25 O25   0.21630 0.53889 0.57619
 26 O26   0.26476 0.56444 0.00523
 27 O27   0.32599 0.35639 0.76275
 28 O28   0.45262 0.20874 0.59023
 29 O29   0.77307 0.86985 0.74313
 30 O30   0.34859 0.76147 0.81829
 31 O31   0.20407 0.96202 0.99123
 32 O32   0.22098 0.03862 0.49483
 33 P1    0.01475 0.55257 0.49742
 34 P2    0.48729 0.11751 0.50639
 35 P3    0.52051 0.77567 0.27675
 36 P4    0.99576 0.26448 0.22264
 37 P5    0.47868 0.04690 0.98485
 38 P6    0.96047 0.60360 0.00718
 39 P7    0.05921 0.27251 0.77653
 40 P8    0.52072 0.77220 0.73153
 41 Ca1   0.46898 0.76002 0.51131
 42 Ca2   0.95161 0.96892 0.38561
 43 Ca3   0.50725 0.53775 0.13732
 44 Ca4   0.94343 0.21898 0.99593
 45 Ca5   0.51150 0.49452 0.87780
 46 Ca6   0.00682 0.03715 0.63621
 47 Sc1   0.39306 0.37276 0.33260
 48 Sc2   0.98787 0.90804 0.13514
 49 Sc3   0.99868 0.89042 0.85724
 50 Sc4   0.53586 0.41527 0.64336
```

(This table is printed above, under “NMR shieldings of Ca3Sc2P4O16, polymorph F1”.)

The main run is in r²SCAN, on a 5×3×2 mesh of k-points. Its settings, its last cycles and its gradients are:

```
ENCUT = 600
LASPH = True
EDIFF = 9.999999999999999e-06
ISMEAR = 0
SIGMA = 0.03
METAGGA = R2SCAN
LEFG = True

       N       E                     dE             d eps       ncg     rms          rms(c)
DAV:   7    -0.548465789850E+03    0.36630E-04   -0.24126E-04 11760   0.861E-02    0.580E-02
DAV:   8    -0.548465763035E+03    0.26816E-04   -0.16121E-04 10608   0.723E-02    0.201E-02
DAV:   9    -0.548465753276E+03    0.97584E-05   -0.16080E-05  6024   0.284E-02
   1 F= -.54846575E+03 E0= -.54846575E+03  d E =-.680396E-13

Electric field gradients (V/A^2)
---------------------------------------------------------------------
 ion       V_xx      V_yy      V_zz      V_xy      V_xz      V_yz
---------------------------------------------------------------------
   1     -31.318   -15.732    47.050     9.962   -33.319   -49.512
   2     -19.514    -8.562    28.075   -24.994   -41.853    54.230
   3     -24.036   -21.013    45.049   -24.690   -17.369    51.403
   4      -1.665    28.256   -26.591    65.275     9.023    -6.249
   5     -23.451    77.281   -53.830   -12.235     2.285   -19.743
   6     -34.567     5.645    28.922    -4.012   -26.954    58.659
   7     -12.280   -21.305    33.585     5.785    50.722   -29.820
   8     -51.206    88.201   -36.996     9.644    -3.613   -21.036
   9      18.267   -49.035    30.768    -2.274    60.111   -22.309
  10       0.264    29.913   -30.177   -55.275    21.648    -5.564
  11      48.830   -21.218   -27.613    58.668   -29.462   -13.169
  12     -62.986    41.354    21.631    -9.762   -18.912    57.592
  13      -2.961   -40.788    43.749   -20.332    64.728     4.500
  14      70.877   -39.234   -31.643   -41.065   -21.238    -5.488
  15      60.031   -36.993   -23.038    18.793   -40.721   -10.884
  16      -0.644    32.779   -32.135    55.424   -12.742   -17.211
  17     -36.503   -16.295    52.798     3.967    37.788   -39.057
  18      25.384   -34.782     9.398   -11.198   -61.640    31.565
  19     -15.541   -19.874    35.415   -32.641   -41.865    40.359
  20      -6.749   -29.081    35.830   -36.020    50.903   -24.108
  21     -22.539    67.217   -44.678    -9.319     7.794   -33.610
  22      -3.772   -41.738    45.509   -13.036    59.385     3.877
  23     -50.142    73.495   -23.353   -31.736    -1.503    18.524
  24     -56.544    82.960   -26.416   -12.981    -0.860   -16.461
  25      14.678   -41.646    26.967     7.556    68.595    -9.655
  26      69.937   -34.760   -35.177   -23.310    -2.733     6.604
  27      50.872   -22.846   -28.027    55.924   -18.511    -6.699
  28     -38.462    -5.745    44.207    -2.295   -15.173    55.845
  29      47.088   -18.445   -28.643    66.080    17.568     2.340
  30      -0.030   -37.541    37.571    -8.945   -64.844    -6.958
  31      56.506   -33.957   -22.548    54.008   -10.967     2.464
  32      43.566    -3.166   -40.400    50.096     5.469     1.359
  33      -4.534     0.413     4.121     2.260     7.005    -0.093
  34      -3.860     2.182     1.678    -5.342     2.956    -0.408
  35      18.233    -5.311   -12.922    -0.099     5.612   -13.098
  36      -8.775     2.885     5.889     3.813    -4.786    -3.704
  37      -2.806    -2.091     4.896     9.608     3.662     1.656
  38     -16.540    11.613     4.927     3.002     0.176     4.890
  39      -1.114     5.872    -4.758    -2.419     7.341    -9.108
  40       1.482     2.803    -4.285     5.937    -7.658     7.156
  41       6.758    -5.246    -1.512   -13.337    10.190     4.684
  42      20.060    -4.727   -15.332   -18.365    -2.019     2.556
  43       2.851    24.847   -27.698    -5.662    10.249     2.068
  44       9.096    -4.189    -4.907    15.974     1.878    17.197
  45      11.587    -2.059    -9.528    13.782     6.246   -18.885
  46       9.381     8.012   -17.393     8.807     0.137    -8.528
  47      20.180    -3.796   -16.384    17.840    23.892    16.909
  48       2.009   -21.407    19.398     9.757   -32.525     8.915
  49      -7.954   -20.851    28.805    11.089    29.558    15.219
  50      14.601    -5.817    -8.784     3.801    -3.786    -3.526
```

For an error bar it is repeated in LAK, on a 5×3×2 mesh of k-points. Its settings, its last cycles and its gradients are:

```
ENCUT = 600
LASPH = True
EDIFF = 9.999999999999999e-06
ISMEAR = 0
SIGMA = 0.03
METAGGA = LAK
LEFG = True

       N       E                     dE             d eps       ncg     rms          rms(c)
DAV:   9    -0.371585872651E+03    0.27987E-04   -0.90417E-05  9112   0.816E-02    0.287E-02
DAV:  10    -0.371585873177E+03   -0.52515E-06   -0.22270E-04 10800   0.638E-02    0.172E-02
DAV:  11    -0.371585870147E+03    0.30300E-05   -0.15272E-05  5752   0.423E-02
   1 F= -.37158587E+03 E0= -.37158587E+03  d E =-.150668E-41

Electric field gradients (V/A^2)
---------------------------------------------------------------------
 ion       V_xx      V_yy      V_zz      V_xy      V_xz      V_yz
---------------------------------------------------------------------
   1     -31.488   -15.752    47.240    11.794   -34.424   -49.005
   2     -20.247    -8.253    28.500   -24.560   -40.767    54.116
   3     -25.142   -19.893    45.035   -24.581   -18.102    52.013
   4      -2.922    30.582   -27.660    65.342     7.552    -6.217
   5     -26.186    79.482   -53.296   -12.923     2.429   -19.391
   6     -34.674     4.412    30.262    -5.439   -26.942    58.906
   7     -12.828   -22.218    35.046     3.495    50.765   -30.522
   8     -50.374    88.169   -37.795     7.920    -3.182   -21.954
   9      16.273   -49.020    32.746    -2.638    60.460   -21.578
  10       0.580    30.653   -31.233   -57.483    21.931    -6.788
  11      50.149   -20.050   -30.098    58.355   -28.896   -13.717
  12     -61.651    40.334    21.316   -10.549   -19.315    58.153
  13      -3.926   -40.783    44.709   -19.317    64.987     3.913
  14      71.876   -39.576   -32.300   -40.106   -20.212    -4.858
  15      60.881   -37.124   -23.757    19.833   -39.880   -10.460
  16       0.011    33.290   -33.301    57.392   -12.664   -18.547
  17     -36.580   -17.701    54.280     2.378    38.157   -38.929
  18      23.778   -34.956    11.178   -11.455   -62.010    31.371
  19     -15.716   -19.352    35.069   -31.894   -42.603    41.418
  20      -6.273   -29.377    35.650   -34.979    52.228   -24.945
  21     -24.539    68.266   -43.727    -9.637     7.871   -33.423
  22      -4.203   -42.871    47.074   -11.643    59.534     3.313
  23     -48.920    73.749   -24.830   -33.073    -1.959    18.413
  24     -55.610    83.639   -28.030   -14.394    -0.805   -16.534
  25      13.576   -42.405    28.829     7.249    68.848    -8.698
  26      71.108   -33.738   -37.370   -23.289    -2.882     6.191
  27      51.952   -21.881   -30.071    55.388   -18.083    -7.048
  28     -38.728    -6.699    45.427    -3.170   -15.272    55.913
  29      47.895   -17.445   -30.450    65.525    16.908     2.589
  30      -0.652   -38.476    39.128    -7.207   -65.216    -6.380
  31      57.164   -33.010   -24.154    55.218   -10.991     2.026
  32      45.125    -2.748   -42.377    50.603     5.738     0.967
  33      -4.985     0.545     4.440     2.253     7.301    -0.081
  34      -4.009     2.180     1.829    -5.463     3.040    -0.463
  35      18.788    -5.352   -13.436    -0.120     5.816   -13.634
  36      -8.877     2.919     5.958     3.772    -5.046    -3.819
  37      -3.309    -1.669     4.978     9.803     3.749     1.615
  38     -16.789    11.828     4.961     2.917     0.229     4.976
  39      -0.997     6.082    -5.084    -2.525     7.560    -9.427
  40       1.658     2.872    -4.529     6.157    -7.955     7.325
  41       7.146    -5.592    -1.554   -14.142    10.299     4.510
  42      20.779    -4.618   -16.161   -18.947    -2.266     2.566
  43       2.901    25.737   -28.638    -5.942    10.737     2.029
  44       9.065    -4.402    -4.663    16.409     2.072    17.717
  45      11.405    -1.730    -9.674    14.317     6.253   -19.700
  46       9.805     8.221   -18.026     9.183     0.030    -8.833
  47      20.409    -3.986   -16.423    17.987    23.733    16.974
  48       2.216   -21.980    19.764     9.857   -33.231     8.619
  49      -7.957   -21.419    29.376    11.217    30.137    15.547
  50      14.637    -5.770    -8.868     3.861    -3.736    -3.605
```

At Sc3, atom 49 of the table, the tensor's principal values are -22.75, -27.41 and 50.16 V/Å². As 1 V/Å² is 10²⁰ V/m², Vzz = 5.016×10²¹ V/m², and η = |-2.275 − (-2.741)|/5.016 = 0.09. Its coupling is C_Q = eQVzz/h = 0.02418 × (-220) × (5.016) = -26.681 MHz.

| Site | Atoms | Vzz (10²¹ V/m²) | η |
| --- | --- | --- | --- |
| O1 | 1 | +8.431 ± 0.075 | 0.17 ± 0.03 |
| O2 | 1 | +8.881 ± 0.073 | 0.11 ± 0.01 |
| O3 | 1 | +8.024 ± 0.097 | 0.39 ± 0.03 |
| O4 | 1 | +8.027 ± 0.102 | 0.43 ± 0.03 |
| O5 | 1 | +8.166 ± 0.216 | 0.39 ± 0.05 |
| O6 | 1 | +8.185 ± 0.093 | 0.34 ± 0.04 |
| O7 | 1 | +7.170 ± 0.171 | 0.63 ± 0.07 |
| O8 | 1 | +9.235 ± 0.002 | 0.13 ± 0.02 |
| O9 | 1 | +8.738 ± 0.053 | 0.35 ± 0.03 |
| O10 | 1 | +7.530 ± 0.300 | 0.38 ± 0.03 |
| O11 | 1 | +9.085 ± 0.067 | 0.21 ± 0.04 |
| O12 | 1 | +9.242 ± 0.008 | 0.45 ± 0.03 |
| O13 | 1 | +8.971 ± 0.054 | 0.44 ± 0.03 |
| O14 | 1 | +8.738 ± 0.007 | 0.34 ± 0.02 |
| O15 | 1 | +8.060 ± 0.032 | 0.07 ± 0.01 |
| O16 | 1 | +7.812 ± 0.270 | 0.07 ± <0.01 |
| O17 | 1 | +7.991 ± 0.142 | 0.48 ± 0.05 |
| O18 | 1 | +8.671 ± 0.036 | 0.37 ± 0.02 |
| O19 | 1 | +8.425 ± 0.080 | 0.20 ± 0.03 |
| O20 | 1 | +8.415 ± 0.117 | 0.37 ± 0.04 |
| O21 | 1 | +7.776 ± 0.098 | 0.41 ± 0.04 |
| O22 | 1 | +8.529 ± 0.107 | 0.31 ± 0.04 |
| O23 | 1 | +8.430 ± 0.086 | 0.38 ± 0.03 |
| O24 | 1 | +8.651 ± 0.092 | 0.34 ± 0.03 |
| O25 | 1 | +8.972 ± 0.077 | 0.28 ± 0.02 |
| O26 | 1 | +7.504 ± 0.116 | 0.17 ± 0.02 |
| O27 | 1 | +8.437 ± 0.046 | 0.26 ± 0.04 |
| O28 | 1 | +8.203 ± 0.077 | 0.15 ± 0.02 |
| O29 | 1 | +9.028 ± 0.021 | 0.35 ± 0.04 |
| O30 | 1 | +8.629 ± 0.114 | 0.29 ± 0.04 |
| O31 | 1 | +8.248 ± 0.165 | 0.47 ± 0.03 |
| O32 | 1 | +7.572 ± 0.168 | 0.09 ± 0.03 |
| P1 | 1 | -0.888 ± 0.049 | 0.84 ± 0.02 |
| P2 | 1 | -0.759 ± 0.022 | 0.62 ± 0.01 |
| P3 | 1 | -2.323 ± 0.088 | 0.68 ± 0.01 |
| P4 | 1 | -1.074 ± 0.018 | 0.92 ± 0.01 |
| P5 | 1 | -1.220 ± 0.029 | 0.63 ± 0.01 |
| P6 | 1 | -1.686 ± 0.022 | 0.71 ± <0.01 |
| P7 | 1 | +1.355 ± 0.045 | 0.86 ± 0.01 |
| P8 | 1 | -1.454 ± 0.050 | 0.12 ± 0.01 |
| Ca1 | 1 | -1.924 ± 0.060 | 0.83 ± 0.03 |
| Ca2 | 1 | +3.002 ± 0.109 | 0.09 ± <0.01 |
| Ca3 | 1 | -3.106 ± 0.113 | 0.69 ± <0.01 |
| Ca4 | 1 | -2.500 ± 0.062 | 0.97 ± <0.01 |
| Ca5 | 1 | -2.963 ± 0.091 | 0.44 ± 0.01 |
| Ca6 | 1 | -2.026 ± 0.072 | 0.83 ± 0.01 |
| Sc1 | 1 | +4.376 ± 0.011 | 0.42 ± 0.01 |
| Sc2 | 1 | +4.439 ± 0.098 | 0.59 ± 0.02 |
| Sc3 | 1 | +5.016 ± 0.100 | 0.09 ± <0.01 |
| Sc4 | 1 | +1.606 ± 0.004 | 0.39 ± 0.01 |

| Site | Nucleus | C_Q (MHz) | Lines with no applied or hyperfine field (MHz) |
| --- | --- | --- | --- |
| O1 | ¹⁷O | -5.22 ± 0.05 | 0.81, 1.56 |
| O2 | ¹⁷O | -5.50 ± 0.05 | 0.84, 1.65 |
| O3 | ¹⁷O | -4.97 ± 0.06 | 0.86, 1.45 |
| O4 | ¹⁷O | -4.97 ± 0.06 | 0.88, 1.44 |
| O5 | ¹⁷O | -5.05 ± 0.13 | 0.87, 1.47 |
| O6 | ¹⁷O | -5.07 ± 0.06 | 0.85, 1.49 |
| O7 | ¹⁷O | -4.44 ± 0.11 | 0.91, 1.25 |
| O8 | ¹⁷O | -5.72 ± <0.01 | 0.87, 1.71 |
| O9 | ¹⁷O | -5.41 ± 0.03 | 0.91, 1.59 |
| O10 | ¹⁷O | -4.66 ± 0.19 | 0.80, 1.36 |
| O11 | ¹⁷O | -5.62 ± 0.04 | 0.88, 1.67 |
| O12 | ¹⁷O | -5.72 ± <0.01 | 1.03, 1.65 |
| O13 | ¹⁷O | -5.55 ± 0.03 | 0.99, 1.61 |
| O14 | ¹⁷O | -5.41 ± <0.01 | 0.91, 1.59 |
| O15 | ¹⁷O | -4.99 ± 0.02 | 0.75, 1.50 |
| O16 | ¹⁷O | -4.84 ± 0.17 | 0.73, 1.45 |
| O17 | ¹⁷O | -4.95 ± 0.09 | 0.91, 1.42 |
| O18 | ¹⁷O | -5.37 ± 0.02 | 0.92, 1.57 |
| O19 | ¹⁷O | -5.21 ± 0.05 | 0.81, 1.55 |
| O20 | ¹⁷O | -5.21 ± 0.07 | 0.89, 1.52 |
| O21 | ¹⁷O | -4.81 ± 0.06 | 0.84, 1.40 |
| O22 | ¹⁷O | -5.28 ± 0.07 | 0.87, 1.56 |
| O23 | ¹⁷O | -5.22 ± 0.05 | 0.90, 1.52 |
| O24 | ¹⁷O | -5.36 ± 0.06 | 0.90, 1.57 |
| O25 | ¹⁷O | -5.55 ± 0.05 | 0.90, 1.64 |
| O26 | ¹⁷O | -4.65 ± 0.07 | 0.72, 1.39 |
| O27 | ¹⁷O | -5.22 ± 0.03 | 0.84, 1.55 |
| O28 | ¹⁷O | -5.08 ± 0.05 | 0.78, 1.52 |
| O29 | ¹⁷O | -5.59 ± 0.01 | 0.95, 1.64 |
| O30 | ¹⁷O | -5.34 ± 0.07 | 0.87, 1.58 |
| O31 | ¹⁷O | -5.11 ± 0.10 | 0.93, 1.47 |
| O32 | ¹⁷O | -4.69 ± 0.10 | 0.71, 1.40 |
| Ca1 | ⁴³Ca | +1.90 ± 0.06 | 0.32, 0.25, 0.38 |
| Ca2 | ⁴³Ca | -2.96 ± 0.11 | 0.22, 0.42, 0.63 |
| Ca3 | ⁴³Ca | +3.06 ± 0.11 | 0.45, 0.40, 0.62 |
| Ca4 | ⁴³Ca | +2.47 ± 0.06 | 0.46, 0.33, 0.47 |
| Ca5 | ⁴³Ca | +2.92 ± 0.09 | 0.32, 0.39, 0.61 |
| Ca6 | ⁴³Ca | +2.00 ± 0.07 | 0.33, 0.26, 0.40 |
| Sc1 | ⁴⁵Sc | -23.28 ± 0.06 | 2.48, 3.12, 4.90 |
| Sc2 | ⁴⁵Sc | -23.61 ± 0.52 | 3.11, 3.08, 4.87 |
| Sc3 | ⁴⁵Sc | -26.68 ± 0.53 | 1.96, 3.79, 5.71 |
| Sc4 | ⁴⁵Sc | -8.54 ± 0.02 | 0.88, 1.15, 1.80 |

### Ca3P2O8, a competing phase

Within 0.02 Å its space group is R3, and its cell of 91 atoms has these vectors in Å, which fix x, y and z: a₁ = (-5.1886, 8.9870, 0.0000); a₂ = (5.1886, 8.9870, 0.0000); a₃ = (-5.1886, -2.9957, -12.3607). Each atom's number in VASP's tables for this cell (a supercell has its own), its site and its fractional coordinates are:

```
  1 O1    0.04061 0.91878 0.87817
  2 O2    0.10211 0.50373 0.40533
  3 O2    0.39416 0.50744 0.40533
  4 O3    0.65693 0.25559 0.27494
  5 O2    0.09839 0.79950 0.40533
  6 O3    0.98065 0.36242 0.27494
  7 O4    0.35701 0.26364 0.16783
  8 O4    0.37934 0.52485 0.16783
  9 O3    0.08748 0.93187 0.27494
 10 O4    0.09581 0.54718 0.16783
 11 O5    0.34062 0.03448 0.95917
 12 O6    0.58081 0.05000 0.93349
 13 O5    0.62490 0.29979 0.95917
 14 O6    0.11652 0.30267 0.93349
 15 O7    0.50207 0.89860 0.77625
 16 O6    0.36919 0.51430 0.93349
 17 O5    0.07531 0.58407 0.95917
 18 O8    0.82430 0.79824 0.66225
 19 O9    0.35735 0.73238 0.64230
 20 O7    0.59933 0.27832 0.77625
 21 O7    0.12235 0.37558 0.77625
 22 O8    0.13599 0.03971 0.66225
 23 O9    0.91027 0.99965 0.64230
 24 O10   0.63932 0.49325 0.43033
 25 O11   0.83790 0.58974 0.45812
 26 O12   0.49709 0.87291 0.52727
 27 O12   0.63000 0.02435 0.52727
 28 O8    0.37746 0.48655 0.66225
 29 O9    0.09009 0.55256 0.64230
 30 O12   0.34565 0.15727 0.52727
 31 O11   0.13162 0.03048 0.45812
 32 O10   0.86743 0.06965 0.43033
 33 O13   0.42224 0.72059 0.32265
 34 O14   0.54481 0.91038 0.36557
 35 O13   0.85717 0.74489 0.32265
 36 O11   0.57236 0.29602 0.45812
 37 O10   0.06292 0.29776 0.43033
 38 O15   0.63718 0.48330 0.16666
 39 O16   0.85212 0.56081 0.14689
 40 O17   0.98133 0.17210 0.04922
 41 O13   0.39794 0.17982 0.32265
 42 O15   0.87952 0.80384 0.16666
 43 O16   0.41392 0.73396 0.14689
 44 O15   0.31664 0.04618 0.16666
 45 O16   0.58707 0.99901 0.14689
 46 O17   0.12289 0.89579 0.04922
 47 O18   0.92290 0.17457 0.82074
 48 O19   0.87670 0.52381 0.91951
 49 O19   0.60430 0.51899 0.91951
 50 O17   0.84657 0.03054 0.04922
 51 O19   0.59949 0.79621 0.91951
 52 O18   0.35382 0.72327 0.82074
 53 O18   0.90253 0.74365 0.82074
 54 O20   0.87989 0.26383 0.66803
 55 O20   0.59581 0.52430 0.66803
 56 O20   0.85627 0.54792 0.66803
 57 P1    0.99979 0.00042 0.00063
 58 P2    0.56781 0.39069 0.39316
 59 P2    0.99752 0.43466 0.39316
 60 P2    0.04150 0.96098 0.39316
 61 P3    0.50694 0.94907 0.89541
 62 P3    0.54400 0.40235 0.89541
 63 P3    0.05366 0.43941 0.89541
 64 P4    0.50284 0.99431 0.49147
 65 P5    0.46457 0.61575 0.19967
 66 P5    0.91968 0.66424 0.19967
 67 P5    0.41608 0.11934 0.19967
 68 P6    0.96298 0.11804 0.69823
 69 P6    0.41981 0.61721 0.69823
 70 P6    0.91898 0.66121 0.69823
 71 Ca1   0.23525 0.52949 0.29424
 72 Ca2   0.58165 0.23954 0.09604
 73 Ca2   0.14349 0.27486 0.09604
 74 Ca2   0.17882 0.67769 0.09604
 75 Ca3   0.21986 0.99912 0.81278
 76 Ca3   0.78102 0.03263 0.81278
 77 Ca4   0.64065 0.68718 0.60131
 78 Ca3   0.18635 0.59379 0.81278
 79 Ca5   0.30591 0.80208 0.49992
 80 Ca5   0.89201 0.80583 0.49992
 81 Ca4   0.67216 0.24196 0.60131
 82 Ca4   0.08588 0.27347 0.60131
 83 Ca6   0.70113 0.62132 0.32162
 84 Ca5   0.30216 0.39193 0.49992
 85 Ca6   0.29970 0.99917 0.32162
 86 Ca6   0.67755 0.02275 0.32162
 87 Ca7   0.80751 0.39460 0.00115
 88 Ca7   0.39345 0.79904 0.00115
 89 Ca7   0.79789 0.80866 0.00115
 90 Ca8   0.73484 0.53032 0.79548
 91 Ca9   0.92234 0.15533 0.23299
```

(This table is printed above, under “NMR shieldings of Ca3Sc2P4O16, polymorph F1”.)

The main run is in r²SCAN, on a 3×3×2 mesh of k-points. Its settings, its last cycles and its gradients are:

```
ENCUT = 600
LASPH = True
EDIFF = 1.82e-05
ISMEAR = 0
SIGMA = 0.03
METAGGA = R2SCAN
LEFG = True

       N       E                     dE             d eps       ncg     rms          rms(c)
DAV:   6    -0.100038126290E+04   -0.60094E-03   -0.49995E-03  9864   0.303E-01    0.178E-01
DAV:   7    -0.100038130025E+04   -0.37343E-04   -0.58522E-04 10232   0.829E-02    0.867E-02
DAV:   8    -0.100038131808E+04   -0.17833E-04   -0.37069E-05  5344   0.424E-02
   1 F= -.10003813E+04 E0= -.10003813E+04  d E =-.140705E-28

Electric field gradients (V/A^2)
---------------------------------------------------------------------
 ion       V_xx      V_yy      V_zz      V_xy      V_xz      V_yz
---------------------------------------------------------------------
   1     -39.101   -39.098    78.199     0.000     0.003     0.004
   2     -43.569    76.086   -32.517   -16.066     6.323   -27.313
   3      60.086   -27.568   -32.518   -43.776   -26.825     8.190
   4      -6.729   -52.230    58.959    -5.604   -43.451    -1.825
   5      32.259     0.258   -32.517    59.842    20.504    19.132
   6     -45.722   -13.234    58.957   -16.905    23.317   -36.719
   7      32.430     2.084   -34.514    43.940    26.752    18.503
   8     -28.385    62.905   -34.520    -8.815     2.654   -32.398
   9     -35.997   -22.957    58.954    22.516    20.143    38.550
  10      47.703   -13.188   -34.516   -35.119   -29.376    13.908
  11      -3.499    23.907   -20.407   -50.918   -38.835    37.498
  12     -43.353    69.171   -25.819   -21.164     1.967   -34.950
  13      61.145   -40.730   -20.416    13.603    51.896    14.882
  14      22.710     3.116   -25.826    59.301    29.282    19.174
  15     -21.930   -47.256    69.186    -8.111    27.621   -18.867
  16      59.366   -33.540   -25.826   -38.134   -31.247    15.779
  17     -27.049    47.466   -20.417    37.325   -13.059   -52.384
  18      63.902   -29.949   -33.952    27.223    30.539    10.523
  19      26.333    -8.610   -17.724    39.610    40.520    26.201
  20     -33.898   -35.282    69.180    15.030   -30.148   -14.487
  21     -47.968   -21.217    69.185    -6.911     2.538    33.360
  22      17.088    16.868   -33.955   -54.253   -24.382    21.181
  23     -34.181    51.909   -17.728    -4.663     2.444   -48.171
  24     -39.679    69.398   -29.718     8.466    -0.992   -27.416
  25      62.206   -47.999   -14.206    -3.452   -51.897    11.085
  26      -2.744    46.821   -44.078    51.587    12.157    25.630
  27     -10.254    54.328   -44.074   -47.240    16.122   -23.333
  28     -30.072    64.030   -33.959    27.040    -6.151   -31.700
  29      34.416   -16.690   -17.726   -34.937   -42.936    21.985
  30      79.086   -35.012   -44.074    -4.338   -28.257    -2.290
  31     -23.448    37.652   -14.205   -45.993    16.352   -50.483
  32      34.800    -5.084   -29.716   -51.458   -23.250    14.576
  33     -37.562   -38.270    75.832    -3.822   -12.030   -15.368
  34     -42.563   -42.546    85.109     0.003     0.006     0.002
  35     -34.795   -41.034    75.829     2.236    -7.281    18.122
  36     -17.463    31.668   -14.205    49.449    35.550    39.402
  37      49.438   -19.723   -29.715    43.000    24.259    12.851
  38      68.542   -31.362   -37.180   -24.824   -25.814     7.059
  39     -32.345    57.015   -24.670     1.360    -3.108   -44.082
  40     -19.563    33.150   -13.587    47.200   -19.922   -35.093
  41     -41.405   -34.420    75.825     1.596    19.333    -2.741
  42      15.106    22.075   -37.182    55.684    19.026    18.850
  43      35.849   -11.181   -24.668    38.010    39.735    19.353
  44     -27.896    65.078   -37.183   -30.858     6.821   -25.889
  45      33.491    -8.827   -24.664   -39.372   -36.623    24.738
  46      60.836   -47.249   -13.587    -0.776    40.364     0.289
  47     -38.305   -38.529    76.833    -0.636     8.526    17.007
  48      33.059    -0.249   -32.810   -50.771   -26.198    16.266
  49     -35.909    68.713   -32.805    10.960    -0.982   -30.820
  50     -20.913    34.503   -13.590   -46.419   -20.417    34.815
  51      52.044   -19.228   -32.817    39.818    27.193    14.562
  52     -39.034   -37.793    76.827     0.215   -18.977    -1.120
  53     -37.926   -38.904    76.830     0.431    10.471   -15.873
  54      46.115   -11.979   -34.137    37.278    28.980    13.002
  55      34.818    -0.683   -34.135   -43.795   -25.727    18.598
  56     -29.757    63.889   -34.132     6.522    -3.220   -31.583
  57      13.726    13.717   -27.443     0.000    -0.004    -0.001
  58       9.436   -22.853    13.416    -4.832     6.493     1.013
  59     -18.960     5.545    13.416   -11.564    -4.130     5.117
  60     -10.595    -2.822    13.417    16.394    -2.371    -6.133
  61      16.407    -8.696    -7.711     6.195   -11.675     7.953
  62      -7.785    15.494    -7.708     7.769    12.724     6.132
  63       2.946     4.762    -7.708   -13.968    -1.052   -14.089
  64      -5.781    -5.783    11.564    -0.002     0.001    -0.001
  65     -10.254     7.701     2.552    -4.004    -3.531     1.186
  66       6.681    -9.234     2.552    -5.776     2.793     2.464
  67      -0.254    -2.299     2.553     9.777     0.738    -3.652
  68       3.705    -2.910    -0.795     4.131    -3.576    -0.722
  69       2.324    -1.528    -0.796    -4.932     2.414    -2.738
  70      -4.833     5.629    -0.796     0.798     1.165     3.458
  71      11.521    11.524   -23.044     0.000     0.001     0.000
  72      -1.273     7.301    -6.028     1.370     4.769    -8.607
  73       6.344    -0.316    -6.028     3.027     5.068     8.432
  74       3.971     2.057    -6.028    -4.398    -9.839     0.175
  75     -14.149    23.635    -9.486     2.636   -17.910    17.091
  76      11.903    -2.417    -9.486   -17.677    23.758     6.967
  77      -0.203    18.499   -18.295    -4.523    -0.181   -10.506
  78      16.469    -6.983    -9.486    15.041    -5.843   -24.057
  79       2.538    24.367   -26.905   -11.401    -6.430    -1.992
  80      28.782    -1.878   -26.904    -3.751     1.488     6.566
  81      17.739     0.556   -18.295    -5.835    -9.008     5.410
  82       9.906     8.389   -18.296    10.359     9.189     5.096
  83      -0.897     0.506     0.390     7.343   -13.660    10.325
  84       9.036    17.869   -26.905    15.153     4.942    -4.572
  85       6.513    -6.903     0.390    -3.064    -2.109   -16.993
  86      -6.202     5.813     0.389    -4.278    15.772     6.670
  87      17.766    -1.570   -16.195    -1.755   -12.678     2.261
  88       1.742    14.453   -16.195    -7.495     4.383   -12.109
  89       4.783    11.413   -16.195     9.251     8.297     9.848
  90      20.945    20.947   -41.892     0.000     0.002     0.000
  91     -13.494   -13.492    26.987     0.001     0.001    -0.000
```

For an error bar it is repeated in LAK, on a 3×3×2 mesh of k-points. Its settings, its last cycles and its gradients are:

```
ENCUT = 600
LASPH = True
EDIFF = 1.82e-05
ISMEAR = 0
SIGMA = 0.03
METAGGA = LAK
LEFG = True

       N       E                     dE             d eps       ncg     rms          rms(c)
DAV:   7    -0.666321450839E+03   -0.42464E-03   -0.25774E-03  9568   0.191E-01    0.911E-02
DAV:   8    -0.666321400819E+03    0.50021E-04   -0.48591E-04  9776   0.105E-01    0.126E-01
DAV:   9    -0.666321412180E+03   -0.11362E-04   -0.11760E-04  7384   0.377E-02
   1 F= -.66632141E+03 E0= -.66632141E+03  d E =-.421382E-34

Electric field gradients (V/A^2)
---------------------------------------------------------------------
 ion       V_xx      V_yy      V_zz      V_xy      V_xz      V_yz
---------------------------------------------------------------------
   1     -40.409   -40.408    80.817     0.000     0.002     0.003
   2     -45.036    77.840   -32.803   -16.381     6.184   -28.333
   3      61.309   -28.504   -32.805   -45.014   -27.638     8.818
   4      -7.299   -53.214    60.513    -4.721   -44.357    -2.031
   5      32.935    -0.132   -32.804    61.395    21.454    19.521
   6     -45.835   -14.677    60.512   -17.525    23.945   -37.400
   7      33.256     1.336   -34.592    45.845    28.004    19.431
   8     -30.387    64.984   -34.597    -9.090     2.830   -33.951
   9     -37.643   -22.867    60.510    22.252    20.417    39.435
  10      49.004   -14.411   -34.593   -36.750   -30.811    14.530
  11      -3.255    24.449   -21.194   -51.661   -39.975    38.598
  12     -42.839    70.035   -27.196   -20.378     1.967   -35.235
  13      62.260   -41.058   -21.202    13.842    53.416    15.318
  14      24.170     3.034   -27.204    59.061    29.528    19.317
  15     -22.034   -48.126    70.160    -7.160    29.443   -18.241
  16      59.462   -32.260   -27.202   -38.681   -31.495    15.919
  17     -27.222    48.424   -21.202    37.827   -13.442   -53.921
  18      66.537   -30.741   -35.796    27.335    31.186    11.390
  19      27.258    -8.072   -19.186    39.531    41.597    26.424
  20     -35.398   -34.756    70.154    14.883   -30.518   -16.380
  21     -47.819   -22.341    70.160    -7.717     1.081    34.624
  22      17.252    18.547   -35.800   -55.792   -25.458    21.310
  23     -33.476    52.665   -19.189    -4.459     2.095   -49.221
  24     -39.716    70.326   -30.610     7.926    -0.503   -28.197
  25      63.425   -48.779   -14.645    -3.623   -53.570    11.428
  26      -3.727    46.963   -43.237    52.286    12.368    26.600
  27     -10.997    54.229   -43.232   -48.080    16.856   -24.003
  28     -30.099    65.901   -35.802    28.465    -5.727   -32.697
  29      34.986   -15.799   -19.188   -35.063   -43.672    22.808
  30      79.556   -36.323   -43.233    -4.198   -29.207    -2.592
  31     -23.873    38.517   -14.644   -46.774    16.891   -52.105
  32      35.956    -5.348   -30.608   -51.608   -24.171    14.540
  33     -38.613   -39.292    77.906    -3.652   -12.023   -15.991
  34     -44.384   -44.371    88.754     0.002     0.005     0.002
  35     -35.969   -41.934    77.903     2.135    -7.827    18.422
  36     -17.593    32.239   -14.646    50.399    36.684    40.679
  37      49.662   -19.055   -30.606    43.689    24.686    13.665
  38      70.951   -32.193   -38.758   -25.177   -26.406     7.889
  39     -31.888    58.039   -26.151     1.095    -2.654   -45.072
  40     -19.511    33.527   -14.016    47.990   -21.019   -35.924
  41     -42.286   -35.613    77.899     1.525    19.866    -2.422
  42      15.393    23.366   -38.759    57.261    20.040    18.943
  43      36.504   -10.354   -26.150    38.388    40.362    20.239
  44     -28.220    66.980   -38.760   -32.083     6.391   -26.816
  45      34.605    -8.458   -26.146   -39.485   -37.707    24.838
  46      61.818   -47.802   -14.016    -1.030    41.631    -0.244
  47     -39.177   -39.693    78.870    -0.213     9.258    17.434
  48      33.787    -1.053   -32.733   -52.749   -27.447    17.024
  49     -38.040    70.767   -32.727    11.288    -1.014   -32.281
  50     -21.298    35.317   -14.019   -46.957   -20.591    36.178
  51      53.338   -20.600   -32.738    41.468    28.471    15.264
  52     -39.757   -39.108    78.865    -0.121   -19.717    -0.698
  53     -39.382   -39.485    78.867     0.343    10.473   -16.725
  54      47.350   -13.296   -34.054    39.050    30.455    13.602
  55      35.676    -1.624   -34.052   -45.785   -26.988    19.576
  56     -31.966    66.016   -34.050     6.739    -3.441   -33.164
  57      14.031    14.022   -28.053     0.000    -0.004    -0.001
  58       9.617   -23.455    13.838    -5.049     6.619     0.943
  59     -19.555     5.718    13.837   -11.795    -4.131     5.262
  60     -10.814    -3.025    13.839    16.843    -2.496    -6.208
  61      16.837    -9.038    -7.798     6.609   -11.898     8.103
  62      -8.292    16.089    -7.796     7.897    12.965     6.250
  63       3.155     4.641    -7.796   -14.509    -1.070   -14.356
  64      -6.077    -6.079    12.157    -0.002     0.001    -0.001
  65     -10.380     7.793     2.587    -4.092    -3.617     1.409
  66       6.795    -9.382     2.587    -5.826     3.029     2.427
  67      -0.294    -2.294     2.588     9.915     0.588    -3.838
  68       3.839    -3.042    -0.798     4.256    -3.769    -0.774
  69       2.367    -1.568    -0.799    -5.110     2.555    -2.879
  70      -5.007     5.805    -0.798     0.851     1.216     3.651
  71      11.938    11.943   -23.881     0.000     0.002     0.000
  72      -1.563     7.617    -6.055     1.652     4.957    -8.936
  73       6.751    -0.697    -6.054     3.149     5.260     8.760
  74       3.892     2.163    -6.055    -4.800   -10.218     0.177
  75     -14.222    24.226   -10.004     2.728   -18.977    17.728
  76      12.248    -2.244   -10.004   -18.010    24.844     7.573
  77      -0.483    19.042   -18.559    -4.900    -0.200   -10.905
  78      16.973    -6.969   -10.004    15.283    -5.861   -25.299
  79       2.589    24.873   -27.462   -11.687    -6.561    -2.203
  80      29.422    -1.960   -27.462    -3.805     1.371     6.785
  81      18.402     0.157   -18.559    -6.002    -9.344     5.627
  82       9.918     8.642   -18.560    10.903     9.544     5.279
  83      -1.117     0.654     0.463     7.576   -14.437    11.152
  84       9.180    18.283   -27.462    15.492     5.191    -4.579
  85       6.769    -7.232     0.463    -3.022    -2.435   -18.080
  86      -6.349     5.887     0.462    -4.553    16.877     6.930
  87      18.016    -1.680   -16.336    -1.900   -13.119     2.309
  88       1.596    14.739   -16.335    -7.579     4.563   -12.516
  89       4.887    11.449   -16.336     9.480     8.560    10.207
  90      21.730    21.734   -43.463     0.000     0.002     0.001
  91     -13.861   -13.857    27.718     0.001     0.002    -0.000
```

At Ca8, atom 90 of the table, the tensor's principal values are 20.95, 20.95 and -41.89 V/Å². As 1 V/Å² is 10²⁰ V/m², Vzz = -4.189×10²¹ V/m², and η = |2.095 − (2.095)|/4.189 = 0.00. Its coupling is C_Q = eQVzz/h = 0.02418 × (-40.8) × (-4.189) = 4.133 MHz.

| Site | Atoms | Vzz (10²¹ V/m²) | η |
| --- | --- | --- | --- |
| O1 | 1 | +7.820 ± 0.262 | 0.00 ± <0.01 |
| O2 | 3 | +8.485 ± 0.212 | 0.10 ± <0.01 |
| O3 | 3 | +8.059 ± 0.185 | 0.33 ± 0.01 |
| O4 | 3 | +7.352 ± 0.278 | 0.21 ± 0.02 |
| O5 | 3 | +8.908 ± 0.202 | 0.17 ± <0.01 |
| O6 | 3 | +8.402 ± 0.058 | 0.16 ± 0.02 |
| O7 | 3 | +8.016 ± 0.154 | 0.27 ± 0.02 |
| O8 | 3 | +8.032 ± 0.258 | 0.09 ± 0.02 |
| O9 | 3 | +7.678 ± 0.112 | 0.10 ± 0.03 |
| O10 | 3 | +7.708 ± 0.110 | 0.05 ± 0.01 |
| O11 | 3 | +8.892 ± 0.226 | 0.21 ± <0.01 |
| O12 | 3 | +8.539 ± 0.087 | 0.19 ± 0.02 |
| O13 | 3 | +7.899 ± 0.215 | 0.14 ± 0.01 |
| O14 | 1 | +8.511 ± 0.364 | 0.00 ± <0.01 |
| O15 | 3 | +8.047 ± 0.253 | 0.08 ± 0.01 |
| O16 | 3 | +7.632 ± 0.133 | 0.16 ± 0.02 |
| O17 | 3 | +7.853 ± 0.169 | 0.20 ± 0.01 |
| O18 | 3 | +7.987 ± 0.219 | 0.05 ± 0.01 |
| O19 | 3 | +7.836 ± 0.269 | 0.08 ± 0.01 |
| O20 | 3 | +7.367 ± 0.284 | 0.18 ± 0.03 |
| P1 | 1 | -2.744 ± 0.061 | 0.00 ± <0.01 |
| P2 | 3 | -2.366 ± 0.064 | 0.55 ± <0.01 |
| P3 | 3 | +2.141 ± 0.057 | 0.92 ± <0.01 |
| P4 | 1 | +1.156 ± 0.059 | 0.00 ± <0.01 |
| P5 | 3 | -1.183 ± 0.016 | 0.55 ± 0.02 |
| P6 | 3 | +0.726 ± 0.030 | 0.42 ± 0.01 |
| Ca1 | 1 | -2.304 ± 0.084 | 0.00 ± <0.01 |
| Ca2 | 3 | -1.240 ± 0.045 | 0.87 ± 0.01 |
| Ca3 | 3 | -3.316 ± 0.150 | 0.89 ± 0.03 |
| Ca4 | 3 | +2.213 ± 0.079 | 0.91 ± 0.03 |
| Ca5 | 3 | +2.924 ± 0.064 | 0.96 ± <0.01 |
| Ca6 | 3 | -2.113 ± 0.125 | 0.34 ± 0.01 |
| Ca7 | 3 | +2.222 ± 0.050 | 0.85 ± 0.01 |
| Ca8 | 1 | -4.189 ± 0.157 | 0.00 ± <0.01 |
| Ca9 | 1 | +2.699 ± 0.073 | 0.00 ± <0.01 |

| Site | Nucleus | C_Q (MHz) | Lines with no applied or hyperfine field (MHz) |
| --- | --- | --- | --- |
| O1 | ¹⁷O | -4.84 ± 0.16 | 0.73, 1.45 |
| O2 | ¹⁷O | -5.25 ± 0.13 | 0.80, 1.57 |
| O3 | ¹⁷O | -4.99 ± 0.11 | 0.83, 1.47 |
| O4 | ¹⁷O | -4.55 ± 0.17 | 0.71, 1.35 |
| O5 | ¹⁷O | -5.51 ± 0.12 | 0.85, 1.65 |
| O6 | ¹⁷O | -5.20 ± 0.04 | 0.80, 1.55 |
| O7 | ¹⁷O | -4.96 ± 0.10 | 0.80, 1.47 |
| O8 | ¹⁷O | -4.97 ± 0.16 | 0.75, 1.49 |
| O9 | ¹⁷O | -4.75 ± 0.07 | 0.72, 1.42 |
| O10 | ¹⁷O | -4.77 ± 0.07 | 0.72, 1.43 |
| O11 | ¹⁷O | -5.50 ± 0.14 | 0.86, 1.64 |
| O12 | ¹⁷O | -5.29 ± 0.05 | 0.82, 1.57 |
| O13 | ¹⁷O | -4.89 ± 0.13 | 0.75, 1.46 |
| O14 | ¹⁷O | -5.27 ± 0.23 | 0.79, 1.58 |
| O15 | ¹⁷O | -4.98 ± 0.16 | 0.75, 1.49 |
| O16 | ¹⁷O | -4.72 ± 0.08 | 0.73, 1.41 |
| O17 | ¹⁷O | -4.86 ± 0.10 | 0.76, 1.45 |
| O18 | ¹⁷O | -4.94 ± 0.14 | 0.74, 1.48 |
| O19 | ¹⁷O | -4.85 ± 0.17 | 0.73, 1.45 |
| O20 | ¹⁷O | -4.56 ± 0.18 | 0.71, 1.36 |
| Ca1 | ⁴³Ca | +2.27 ± 0.08 | 0.16, 0.32, 0.49 |
| Ca2 | ⁴³Ca | +1.22 ± 0.04 | 0.21, 0.16, 0.24 |
| Ca3 | ⁴³Ca | +3.27 ± 0.15 | 0.58, 0.43, 0.64 |
| Ca4 | ⁴³Ca | -2.18 ± 0.08 | 0.39, 0.29, 0.43 |
| Ca5 | ⁴³Ca | -2.89 ± 0.06 | 0.53, 0.38, 0.56 |
| Ca6 | ⁴³Ca | +2.09 ± 0.12 | 0.20, 0.28, 0.44 |
| Ca7 | ⁴³Ca | -2.19 ± 0.05 | 0.37, 0.29, 0.43 |
| Ca8 | ⁴³Ca | +4.13 ± 0.15 | 0.30, 0.59, 0.89 |
| Ca9 | ⁴³Ca | -2.66 ± 0.07 | 0.19, 0.38, 0.57 |

### ScPO4, a competing phase

Within 0.02 Å its space group is I41/amd, and its cell of 12 atoms has these vectors in Å, which fix x, y and z: a₁ = (-3.2816, 3.2816, 2.8923); a₂ = (3.2816, -3.2816, 2.8923); a₃ = (3.2816, 3.2816, -2.8923). Each atom's number in VASP's tables for this cell (a supercell has its own), its site and its fractional coordinates are:

(This output is printed above, under “NMR shieldings of Ca3Sc2P4O16, polymorph F1”.)

(This table is printed above, under “NMR shieldings of Ca3Sc2P4O16, polymorph F1”.)

The main run is in r²SCAN, on a 5×5×5 mesh of k-points. Its settings, its last cycles and its gradients are:

```
ENCUT = 600
LASPH = True
EDIFF = 2.4e-06
ISMEAR = 0
SIGMA = 0.03
METAGGA = R2SCAN
LEFG = True

       N       E                     dE             d eps       ncg     rms          rms(c)
DAV:   6    -0.131853405058E+03    0.15168E-03   -0.35204E-04  3616   0.304E-01    0.336E-02
DAV:   7    -0.131853399249E+03    0.58093E-05   -0.47946E-05  3864   0.584E-02    0.147E-02
DAV:   8    -0.131853398560E+03    0.68872E-06   -0.10455E-06  1816   0.120E-02
   1 F= -.13185340E+03 E0= -.13185340E+03  d E =-.717236E-37

Electric field gradients (V/A^2)
---------------------------------------------------------------------
 ion       V_xx      V_yy      V_zz      V_xy      V_xz      V_yz
---------------------------------------------------------------------
   1     -57.783    33.076    24.707     0.000     0.001   -59.401
   2      33.076   -57.783    24.707    -0.001    59.405     0.001
   3      33.076   -57.783    24.707     0.000   -59.401     0.001
   4     -57.783    33.076    24.707    -0.001     0.001    59.405
   5      33.076   -57.783    24.707    -0.001    59.405     0.001
   6     -57.783    33.076    24.707     0.000     0.001   -59.401
   7     -57.783    33.076    24.707    -0.001     0.001    59.405
   8      33.076   -57.783    24.707     0.000   -59.401     0.001
   9       5.600     5.600   -11.199     0.001     0.001     0.001
  10       5.600     5.600   -11.199     0.001     0.001     0.001
  11      -2.315    -2.315     4.631     0.001    -0.000    -0.000
  12      -2.315    -2.315     4.631     0.001    -0.000    -0.000
```

For an error bar it is repeated in LAK, on a 5×5×5 mesh of k-points. Its settings, its last cycles and its gradients are:

```
ENCUT = 600
LASPH = True
EDIFF = 2.4e-06
ISMEAR = 0
SIGMA = 0.03
METAGGA = LAK
LEFG = True

       N       E                     dE             d eps       ncg     rms          rms(c)
DAV:   8    -0.910728822835E+02   -0.11362E-04   -0.52887E-05  3792   0.759E-02    0.977E-03
DAV:   9    -0.910728779482E+02    0.43353E-05   -0.26115E-06  1880   0.268E-02    0.369E-03
DAV:  10    -0.910728774350E+02    0.51320E-06   -0.32371E-06  1464   0.228E-02
   1 F= -.91072877E+02 E0= -.91072877E+02  d E =-.127767E-15

Electric field gradients (V/A^2)
---------------------------------------------------------------------
 ion       V_xx      V_yy      V_zz      V_xy      V_xz      V_yz
---------------------------------------------------------------------
   1     -57.055    33.029    24.026     0.000     0.001   -61.211
   2      33.029   -57.055    24.026    -0.000    61.215     0.001
   3      33.029   -57.055    24.026     0.000   -61.211     0.001
   4     -57.055    33.029    24.026    -0.000     0.001    61.215
   5      33.029   -57.055    24.026    -0.000    61.215     0.001
   6     -57.055    33.029    24.026     0.000     0.001   -61.211
   7     -57.055    33.029    24.026    -0.000     0.001    61.215
   8      33.029   -57.055    24.026     0.000   -61.211     0.001
   9       5.892     5.892   -11.785     0.001     0.000     0.000
  10       5.892     5.892   -11.785     0.001     0.000     0.000
  11      -2.022    -2.022     4.043     0.000    -0.001    -0.001
  12      -2.022    -2.022     4.043     0.000    -0.001    -0.001
```

At Sc1, atom 11 of the table, the tensor's principal values are -2.31, -2.32 and 4.63 V/Å². As 1 V/Å² is 10²⁰ V/m², Vzz = 0.463×10²¹ V/m², and η = |-0.231 − (-0.232)|/0.463 = 0.00. Its coupling is C_Q = eQVzz/h = 0.02418 × (-220) × (0.463) = -2.463 MHz.

| Site | Atoms | Vzz (10²¹ V/m²) | η |
| --- | --- | --- | --- |
| O1 | 8 | +8.844 ± 0.146 | 0.31 ± 0.04 |
| P1 | 2 | -1.120 ± 0.059 | 0.00 ± <0.01 |
| Sc1 | 2 | +0.463 ± 0.059 | 0.00 ± <0.01 |

| Site | Nucleus | C_Q (MHz) | Lines with no applied or hyperfine field (MHz) |
| --- | --- | --- | --- |
| O1 | ¹⁷O | -5.47 ± 0.09 | 0.90, 1.61 |
| Sc1 | ⁴⁵Sc | -2.46 ± 0.31 | 0.18, 0.35, 0.53 |

### Pictures

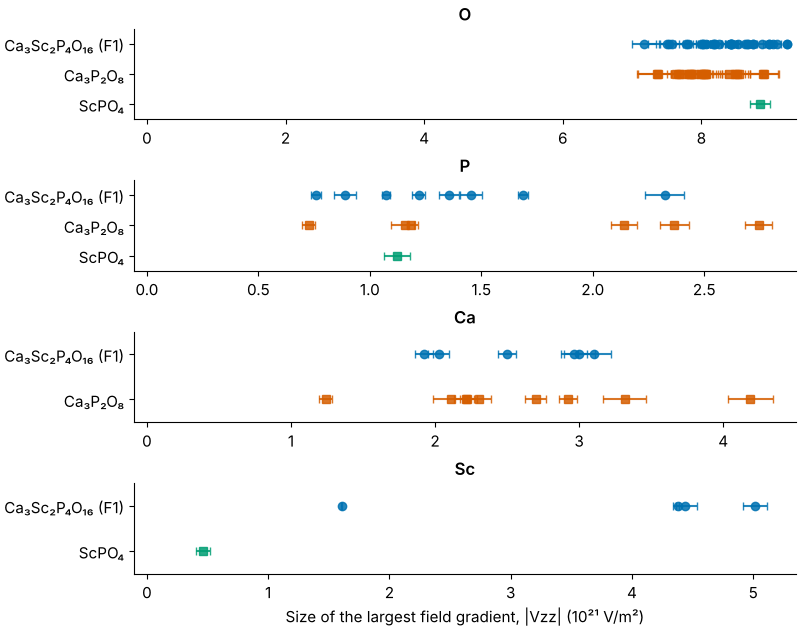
The size of the largest principal field gradient, |Vzz|, at each site of Ca3Sc2P4O16 (F1), as circles, and of its competing phases, as squares, in VASP's r²SCAN. A bar is the change to LAK. Each element has its own scale.

### Wall times

Each is the whole time from the start to the converged result. Like runs can differ several times over from one machine to another.

```
VASP, r²SCAN, field gradients, Ca3Sc2P4O16 (F1-1), 50 atoms, 600 eV, 5×3×2 k-points: 15.0 min on 16 virtual CPU cores (AMD EPYC)
VASP, LAK, field gradients, Ca3Sc2P4O16 (F1-1), 50 atoms, 600 eV, 5×3×2 k-points: 17.2 min on 16 virtual CPU cores (AMD EPYC)
VASP, r²SCAN, field gradients, Ca3P2O8, 91 atoms, 600 eV, 3×3×2 k-points: 32.9 min on 16 virtual CPU cores (AMD EPYC)
VASP, LAK, field gradients, Ca3P2O8, 91 atoms, 600 eV, 3×3×2 k-points: 47.4 min on 16 virtual CPU cores (AMD EPYC)
VASP, r²SCAN, field gradients, ScPO4, 12 atoms, 600 eV, 5×5×5 k-points: 0.62 min on 16 virtual CPU cores (AMD EPYC)
VASP, LAK, field gradients, ScPO4, 12 atoms, 600 eV, 5×5×5 k-points: 0.67 min on 16 virtual CPU cores (AMD EPYC)
```

Further known sources of error: the PAW files or their frozen cores.

## Core-level photoemission of Ca3Sc2P4O16, polymorph F1

A core electron's binding energy is the cost of taking it out, and has two parts. The first is the depth of its level in the ground state, which follows the electrostatic potential at the atom. The second is the energy that the other electrons gain as they screen the hole. The second's change between crystals can outweigh the first's, so both are calculated. What the hole adds to the depth is E(hole) − E(ground) + the level in that supercell + the images' correction, or in a metal less the Fermi level in place of that correction. Softer PAW files move the zero of all levels, so a supercell's level differs from that in the crystal's own cell.

The depths come from the crystal's own cell, in r²SCAN at a cutoff of 500 eV, on the structure that r²SCAN+rVV10 relaxed. They are repeated in LAK, a meta-GGA of another design, for an error bar. A level includes exchange and correlation, and feels the potential over its own shell, so its shifts differ from shell to shell, and from those of the electrostatic potential at the core. The holes are made one at a time in supercells, in the same functional at 450 eV with the atoms held, and with softer PAW files for the atoms that only screen. They are made on sites that are picked to differ in depth and in neighbours, and each other site takes the screening of the one that is most like it in both.

Every energy with a hole holds a constant of that atom's PAW file, so the sums below aren't binding energies, and only their differences between crystals or sites have meaning. Each crystal's energies are counted from its own valence top, or from its Fermi level if it has no gap. A spectrometer counts from the Fermi level, whose place in a gap depends on the sample, so a measurement would shift all of one insulator's lines together, and their spacings are the safer test. Spin–orbit partners, multiplets and satellites aren't calculated.

Ordering of polymorph F1: F1-1, P1, 50 atoms, standing for orderings with 100% of the polymorph's weight at 300 K.

For reference, Ca3P2O8 and ScPO4 are relaxed in the same way and put through the same calculation. They made up the lowest mixture of competing phases at 0 K in the learned potential of the structure search. DFT may favour another mixture, so a sample that split could hold other phases, with other spectra.

### Ca3Sc2P4O16, polymorph F1, ordering F1-1

Within 0.02 Å its space group is P1, and its cell of 50 atoms has these vectors in Å, which fix x, y and z: a₁ = (4.9196, 0.0070, -0.0099); a₂ = (0.4541, 8.5807, 0.0110); a₃ = (0.1210, 1.0700, 14.9505). Each atom's number in VASP's tables for this cell (a supercell has its own), its site and its fractional coordinates are:

(This output is printed above, under “Field gradients at the nuclei of Ca3Sc2P4O16, polymorph F1”.)

(This table is printed above, under “NMR shieldings of Ca3Sc2P4O16, polymorph F1”.)

The ground state in r²SCAN, on a 5×3×2 mesh, where the highest filled level is at 2.7870 and the lowest empty one at 7.8100 eV. Its core levels, by atom, are:

```
       N       E                     dE             d eps       ncg     rms          rms(c)
DAV:   8    -0.547480737683E+03   -0.77364E-06   -0.17224E-05  5576   0.369E-02
   1 F= -.54748074E+03 E0= -.54748074E+03  d E =-.594515E-13

the core state eigenenergies are
   1-  1s   -513.9611
   2-  1s   -513.6967
   3-  1s   -513.8345
   4-  1s   -513.9692
   5-  1s   -513.6442
   6-  1s   -514.2280
   7-  1s   -513.8704
   8-  1s   -514.0047
   9-  1s   -513.8219
  10-  1s   -513.6387
  11-  1s   -514.2436
  12-  1s   -514.1246
  13-  1s   -514.1131
  14-  1s   -513.9293
  15-  1s   -513.8114
  16-  1s   -513.9633
  17-  1s   -514.0469
  18-  1s   -513.7663
  19-  1s   -513.7177
  20-  1s   -513.5355
  21-  1s   -513.5107
  22-  1s   -513.8749
  23-  1s   -513.7486
  24-  1s   -513.9602
  25-  1s   -513.6323
  26-  1s   -513.8562
  27-  1s   -513.8479
  28-  1s   -513.9364
  29-  1s   -513.9684
  30-  1s   -513.8709
  31-  1s   -514.6727
  32-  1s   -513.5552
  33-  1s  -2105.0232  2s   -173.8410  2p   -124.1009
  34-  1s  -2105.0308  2s   -173.9015  2p   -124.1580
  35-  1s  -2105.4801  2s   -174.2711  2p   -124.5326
  36-  1s  -2105.3072  2s   -174.1323  2p   -124.3916
  37-  1s  -2105.2799  2s   -174.1183  2p   -124.3767
  38-  1s  -2105.2602  2s   -174.1351  2p   -124.3913
  39-  1s  -2105.2345  2s   -174.0523  2p   -124.3121
  40-  1s  -2105.1715  2s   -173.9806  2p   -124.2409
  41-  1s  -3977.7165  2s   -414.4467  2p   -335.1909
  42-  1s  -3977.4354  2s   -414.1872  2p   -334.9293
  43-  1s  -3977.6995  2s   -414.4478  2p   -335.1901
  44-  1s  -3977.4635  2s   -414.2176  2p   -334.9589
  45-  1s  -3977.8646  2s   -414.6005  2p   -335.3445
  46-  1s  -3977.6456  2s   -414.3862  2p   -335.1294
  47-  1s  -4430.0186  2s   -477.9395  2p   -392.3180
  48-  1s  -4430.2159  2s   -478.1685  2p   -392.5441
  49-  1s  -4429.8801  2s   -477.8449  2p   -392.2192
  50-  1s  -4429.5357  2s   -477.5279  2p   -391.8997
```

The ground state in LAK, on a 5×3×2 mesh, where the highest filled level is at 2.8646 and the lowest empty one at 7.9872 eV. Its core levels, by atom, are:

```
       N       E                     dE             d eps       ncg     rms          rms(c)
DAV:  11    -0.370231631679E+03    0.58717E-05   -0.10830E-05  5568   0.325E-02
   1 F= -.37023163E+03 E0= -.37023163E+03  d E =-.290152E-43

the core state eigenenergies are
   1-  1s   -514.6013
   2-  1s   -514.3488
   3-  1s   -514.4809
   4-  1s   -514.6132
   5-  1s   -514.2983
   6-  1s   -514.8668
   7-  1s   -514.5099
   8-  1s   -514.6633
   9-  1s   -514.4634
  10-  1s   -514.2400
  11-  1s   -514.8913
  12-  1s   -514.7733
  13-  1s   -514.7730
  14-  1s   -514.5822
  15-  1s   -514.4446
  16-  1s   -514.5854
  17-  1s   -514.6940
  18-  1s   -514.4150
  19-  1s   -514.3625
  20-  1s   -514.1739
  21-  1s   -514.1474
  22-  1s   -514.5154
  23-  1s   -514.3856
  24-  1s   -514.5952
  25-  1s   -514.2625
  26-  1s   -514.5068
  27-  1s   -514.4905
  28-  1s   -514.5702
  29-  1s   -514.6102
  30-  1s   -514.5134
  31-  1s   -515.3239
  32-  1s   -514.1672
  33-  1s  -2108.6032  2s   -176.1897  2p   -126.1419
  34-  1s  -2108.5944  2s   -176.2324  2p   -126.1819
  35-  1s  -2109.0749  2s   -176.6375  2p   -126.5907
  36-  1s  -2108.8964  2s   -176.4909  2p   -126.4425
  37-  1s  -2108.8640  2s   -176.4715  2p   -126.4224
  38-  1s  -2108.8402  2s   -176.4814  2p   -126.4306
  39-  1s  -2108.8203  2s   -176.4080  2p   -126.3599
  40-  1s  -2108.7550  2s   -176.3349  2p   -126.2872
  41-  1s  -3984.5216  2s   -417.7099  2p   -338.6031
  42-  1s  -3984.2067  2s   -417.4154  2p   -338.3069
  43-  1s  -3984.4878  2s   -417.6947  2p   -338.5862
  44-  1s  -3984.2738  2s   -417.4889  2p   -338.3792
  45-  1s  -3984.6507  2s   -417.8408  2p   -338.7343
  46-  1s  -3984.4175  2s   -417.6159  2p   -338.5083
  47-  1s  -4437.5880  2s   -481.5208  2p   -396.1478
  48-  1s  -4437.7897  2s   -481.7515  2p   -396.3761
  49-  1s  -4437.4536  2s   -481.4277  2p   -396.0510
  50-  1s  -4437.0891  2s   -481.0915  2p   -395.7125
```

A level's depth is the highest filled level less its own energy:

| Site | Shell | Depth in r²SCAN (eV) | Depth in LAK (eV) |
| --- | --- | --- | --- |
| O1 | 1s | 516.748 | 517.466 |
| O2 | 1s | 516.484 | 517.213 |
| O3 | 1s | 516.622 | 517.346 |
| O4 | 1s | 516.756 | 517.478 |
| O5 | 1s | 516.431 | 517.163 |
| O6 | 1s | 517.015 | 517.731 |
| O7 | 1s | 516.657 | 517.375 |
| O8 | 1s | 516.792 | 517.528 |
| O9 | 1s | 516.609 | 517.328 |
| O10 | 1s | 516.426 | 517.105 |
| O11 | 1s | 517.031 | 517.756 |
| O12 | 1s | 516.912 | 517.638 |
| O13 | 1s | 516.900 | 517.638 |
| O14 | 1s | 516.716 | 517.447 |
| O15 | 1s | 516.598 | 517.309 |
| O16 | 1s | 516.750 | 517.450 |
| O17 | 1s | 516.834 | 517.559 |
| O18 | 1s | 516.553 | 517.280 |
| O19 | 1s | 516.505 | 517.227 |
| O20 | 1s | 516.322 | 517.038 |
| O21 | 1s | 516.298 | 517.012 |
| O22 | 1s | 516.662 | 517.380 |
| O23 | 1s | 516.536 | 517.250 |
| O24 | 1s | 516.747 | 517.460 |
| O25 | 1s | 516.419 | 517.127 |
| O26 | 1s | 516.643 | 517.371 |
| O27 | 1s | 516.635 | 517.355 |
| O28 | 1s | 516.723 | 517.435 |
| O29 | 1s | 516.755 | 517.475 |
| O30 | 1s | 516.658 | 517.378 |
| O31 | 1s | 517.460 | 518.188 |
| O32 | 1s | 516.342 | 517.032 |
| P1 | 2p | 126.888 | 129.007 |
| P2 | 2p | 126.945 | 129.047 |
| P3 | 2p | 127.320 | 129.455 |
| P4 | 2p | 127.179 | 129.307 |
| P5 | 2p | 127.164 | 129.287 |
| P6 | 2p | 127.178 | 129.295 |
| P7 | 2p | 127.099 | 129.225 |
| P8 | 2p | 127.028 | 129.152 |
| Ca1 | 2p | 337.978 | 341.468 |
| Ca2 | 2p | 337.716 | 341.171 |
| Ca3 | 2p | 337.977 | 341.451 |
| Ca4 | 2p | 337.746 | 341.244 |
| Ca5 | 2p | 338.131 | 341.599 |
| Ca6 | 2p | 337.916 | 341.373 |
| Sc1 | 2p | 395.105 | 399.012 |
| Sc2 | 2p | 395.331 | 399.241 |
| Sc3 | 2p | 395.006 | 398.916 |
| Sc4 | 2p | 394.687 | 398.577 |

Its holes are made in a supercell of 100 atoms, in which a hole's images lie at least 9.7 Å away. The electron leaves the cell, whose charge a uniform background cancels.

The charge's images are screened by the electrons' permittivity, which r²SCAN gives, for independent particles and at zero frequency, as:

```
  frequency dependent      REAL DIELECTRIC FUNCTION (independent particle, no local field effects) density-density
     E(ev)        X           Y           Z
  ------------------------------------------------
    0.000000    2.960209    2.971578    3.004316
```

Only the diagonal is shown and used.

With it, Ewald's sum for a point charge in this supercell gives 0.585 eV, which the images have taken off the hole's energy and is added back.

A hole in O2's 1s shell, on a 2×2×1 mesh. The settings with the hole are below, and then the last cycles without it and with it.

```
ENCUT = 450
LREAL = Auto
NBANDS = 339
ISMEAR = 0
SIGMA = 0.03
METAGGA = R2SCAN
ICORELEVEL = 2
CLNT = 1
CLN = 1
CLL = 0
CLZ = 1
NELECT = 648.0

       N       E                     dE             d eps       ncg     rms          rms(c)
DAV:   8    -0.101641323808E+04    0.21793E-03   -0.10331E-03  3152   0.128E-01    0.567E-02
DAV:   9    -0.101641332737E+04   -0.89292E-04   -0.46422E-04  2328   0.734E-02
   1 F= -.10164133E+04 E0= -.10164133E+04  d E =-.238654E-24
the core state eigenenergies are
   1-  1s   -515.1652

       N       E                     dE             d eps       ncg     rms          rms(c)
DAV:  23    -0.114579856321E+04   -0.28517E-03   -0.25120E-03  4016   0.164E-01    0.582E-01
DAV:  24    -0.114579856947E+04   -0.62526E-05   -0.40403E-04  2088   0.773E-02
   1 F= -.11457986E+04 E0= -.11457986E+04  d E =-.338612E-17
```

VASP's list of core levels for the supercell without the hole has it at -515.1652 eV. So the hole adds (-1145.799) − (-1016.413) + (-515.165) + 0.585 = -643.966 eV to the level's depth.

A hole in O3's 1s shell, on a 2×2×1 mesh. The settings with the hole are below, and then the last cycles without it and with it.

```
ENCUT = 450
LREAL = Auto
NBANDS = 339
ISMEAR = 0
SIGMA = 0.03
METAGGA = R2SCAN
ICORELEVEL = 2
CLNT = 1
CLN = 1
CLL = 0
CLZ = 1
NELECT = 648.0

       N       E                     dE             d eps       ncg     rms          rms(c)
DAV:   9    -0.101642469685E+04   -0.10365E-03   -0.65223E-04  3008   0.798E-02    0.268E-02
DAV:  10    -0.101642468720E+04    0.96574E-05   -0.68390E-05  1592   0.441E-02
   1 F= -.10164247E+04 E0= -.10164247E+04  d E =-.333707E-31
the core state eigenenergies are
   1-  1s   -515.2948

       N       E                     dE             d eps       ncg     rms          rms(c)
DAV:  18    -0.114554463035E+04    0.87126E-04   -0.29609E-03  3984   0.182E-01    0.145E-01
DAV:  19    -0.114554460403E+04    0.26320E-04   -0.41056E-04  2136   0.687E-02
   1 F= -.11455446E+04 E0= -.11455446E+04  d E =-.466593E-46
```

VASP's list of core levels for the supercell without the hole has it at -515.2948 eV. So the hole adds (-1145.545) − (-1016.425) + (-515.295) + 0.585 = -643.830 eV to the level's depth.

A hole in O13's 1s shell, on a 2×2×1 mesh. The settings with the hole are below, and then the last cycles without it and with it.

```
ENCUT = 450
LREAL = Auto
NBANDS = 339
ISMEAR = 0
SIGMA = 0.03
METAGGA = R2SCAN
ICORELEVEL = 2
CLNT = 1
CLN = 1
CLL = 0
CLZ = 1
NELECT = 648.0

       N       E                     dE             d eps       ncg     rms          rms(c)
DAV:   8    -0.101641332051E+04    0.24330E-03   -0.12455E-03  3456   0.143E-01    0.601E-02
DAV:   9    -0.101641341924E+04   -0.98729E-04   -0.58971E-04  2864   0.765E-02
   1 F= -.10164134E+04 E0= -.10164134E+04  d E =-.401022E-23
the core state eigenenergies are
   1-  1s   -515.5793

       N       E                     dE             d eps       ncg     rms          rms(c)
DAV:  18    -0.114534700977E+04    0.14891E-03   -0.66401E-04  3088   0.136E-01    0.967E-02
DAV:  19    -0.114534692099E+04    0.88785E-04   -0.60009E-04  2368   0.981E-02
   1 F= -.11453469E+04 E0= -.11453469E+04  d E =-.513659E-40
```

VASP's list of core levels for the supercell without the hole has it at -515.5793 eV. So the hole adds (-1145.347) − (-1016.413) + (-515.579) + 0.585 = -643.928 eV to the level's depth.

A hole in O16's 1s shell, on a 2×2×1 mesh. The settings with the hole are below, and then the last cycles without it and with it.

```
ENCUT = 450
LREAL = Auto
NBANDS = 339
ISMEAR = 0
SIGMA = 0.03
METAGGA = R2SCAN
ICORELEVEL = 2
CLNT = 1
CLN = 1
CLL = 0
CLZ = 1
NELECT = 648.0

       N       E                     dE             d eps       ncg     rms          rms(c)
DAV:   8    -0.101642053806E+04    0.21634E-03   -0.10274E-03  3248   0.135E-01    0.562E-02
DAV:   9    -0.101642063054E+04   -0.92482E-04   -0.63103E-04  2936   0.764E-02
   1 F= -.10164206E+04 E0= -.10164206E+04  d E =-.111145E-30
the core state eigenenergies are
   1-  1s   -515.4219

       N       E                     dE             d eps       ncg     rms          rms(c)
DAV:  16    -0.114534001244E+04   -0.33059E-03   -0.56688E-03  3984   0.205E-01    0.131E+00
DAV:  17    -0.114533997383E+04    0.38604E-04   -0.15977E-04  1640   0.454E-02
   1 F= -.11453400E+04 E0= -.11453400E+04  d E =-.122875E-44
```

VASP's list of core levels for the supercell without the hole has it at -515.4219 eV. So the hole adds (-1145.340) − (-1016.421) + (-515.422) + 0.585 = -643.756 eV to the level's depth.

A hole in O20's 1s shell, on a 2×2×1 mesh. The settings with the hole are below, and then the last cycles without it and with it.

```
ENCUT = 450
LREAL = Auto
NBANDS = 339
ISMEAR = 0
SIGMA = 0.03
METAGGA = R2SCAN
ICORELEVEL = 2
CLNT = 1
CLN = 1
CLL = 0
CLZ = 1
NELECT = 648.0

       N       E                     dE             d eps       ncg     rms          rms(c)
DAV:   8    -0.101642323311E+04    0.15115E-03   -0.66293E-04  2808   0.115E-01    0.535E-02
DAV:   9    -0.101642331115E+04   -0.78043E-04   -0.80191E-04  3152   0.771E-02
   1 F= -.10164233E+04 E0= -.10164233E+04  d E =-.315514E-37
the core state eigenenergies are
   1-  1s   -514.9886

       N       E                     dE             d eps       ncg     rms          rms(c)
DAV:  19    -0.114578948811E+04   -0.50355E-03   -0.56987E-03  3952   0.210E-01    0.272E-01
DAV:  20    -0.114578952334E+04   -0.35222E-04   -0.78405E-05  1584   0.575E-02
   1 F= -.11457895E+04 E0= -.11457895E+04  d E =-.207302E-16
```

VASP's list of core levels for the supercell without the hole has it at -514.9886 eV. So the hole adds (-1145.790) − (-1016.423) + (-514.989) + 0.585 = -643.770 eV to the level's depth.

A hole in O21's 1s shell, on a 2×2×1 mesh. The settings with the hole are below, and then the last cycles without it and with it.

```
ENCUT = 450
LREAL = Auto
NBANDS = 339
ISMEAR = 0
SIGMA = 0.03
METAGGA = R2SCAN
ICORELEVEL = 2
CLNT = 1
CLN = 1
CLL = 0
CLZ = 1
NELECT = 648.0

       N       E                     dE             d eps       ncg     rms          rms(c)
DAV:   8    -0.101642033577E+04    0.24227E-03   -0.11261E-03  3208   0.135E-01    0.569E-02
DAV:   9    -0.101642043512E+04   -0.99350E-04   -0.62355E-04  2824   0.780E-02
   1 F= -.10164204E+04 E0= -.10164204E+04  d E =-.765193E-24
the core state eigenenergies are
   1-  1s   -514.9653

       N       E                     dE             d eps       ncg     rms          rms(c)
DAV:  20    -0.114589928850E+04   -0.12531E-03   -0.23622E-03  3920   0.137E-01    0.313E-01
DAV:  21    -0.114589926286E+04    0.25644E-04   -0.46650E-05  1584   0.298E-02
   1 F= -.11458993E+04 E0= -.11458993E+04  d E =-.112277E-29
```

VASP's list of core levels for the supercell without the hole has it at -514.9653 eV. So the hole adds (-1145.899) − (-1016.420) + (-514.965) + 0.585 = -643.859 eV to the level's depth.

A hole in O30's 1s shell, on a 2×2×1 mesh. The settings with the hole are below, and then the last cycles without it and with it.

```
ENCUT = 450
LREAL = Auto
NBANDS = 339
ISMEAR = 0
SIGMA = 0.03
METAGGA = R2SCAN
ICORELEVEL = 2
CLNT = 1
CLN = 1
CLL = 0
CLZ = 1
NELECT = 648.0

       N       E                     dE             d eps       ncg     rms          rms(c)
DAV:   8    -0.101641720346E+04    0.21471E-03   -0.10884E-03  3272   0.132E-01    0.581E-02
DAV:   9    -0.101641729553E+04   -0.92067E-04   -0.42591E-04  2272   0.750E-02
   1 F= -.10164173E+04 E0= -.10164173E+04  d E =-.241464E-34
the core state eigenenergies are
   1-  1s   -515.3384

       N       E                     dE             d eps       ncg     rms          rms(c)
DAV:  20    -0.114557000589E+04   -0.10815E-03   -0.12519E-03  3168   0.104E-01    0.142E-01
DAV:  21    -0.114557001551E+04   -0.96192E-05   -0.42576E-05  1544   0.274E-02
   1 F= -.11455700E+04 E0= -.11455700E+04  d E =-.504748E-15
```

VASP's list of core levels for the supercell without the hole has it at -515.3384 eV. So the hole adds (-1145.570) − (-1016.417) + (-515.338) + 0.585 = -643.906 eV to the level's depth.

A hole in O31's 1s shell, on a 2×2×1 mesh. The settings with the hole are below, and then the last cycles without it and with it.

```
ENCUT = 450
LREAL = Auto
NBANDS = 339
ISMEAR = 0
SIGMA = 0.03
METAGGA = R2SCAN
ICORELEVEL = 2
CLNT = 1
CLN = 1
CLL = 0
CLZ = 1
NELECT = 648.0

       N       E                     dE             d eps       ncg     rms          rms(c)
DAV:   8    -0.101641714815E+04    0.18744E-03   -0.83691E-04  3008   0.126E-01    0.545E-02
DAV:   9    -0.101641722649E+04   -0.78335E-04   -0.51046E-04  2464   0.741E-02
   1 F= -.10164172E+04 E0= -.10164172E+04  d E =-.748348E-27
the core state eigenenergies are
   1-  1s   -516.1549

       N       E                     dE             d eps       ncg     rms          rms(c)
DAV:  16    -0.114489290340E+04    0.33343E-03   -0.16777E-03  3408   0.250E-01    0.839E-02
DAV:  17    -0.114489291683E+04   -0.13431E-04   -0.62210E-04  2424   0.100E-01
   1 F= -.11448929E+04 E0= -.11448929E+04  d E =-.132972E-24
```

VASP's list of core levels for the supercell without the hole has it at -516.1549 eV. So the hole adds (-1144.893) − (-1016.417) + (-516.155) + 0.585 = -644.046 eV to the level's depth.

A hole in P1's 2p shell, on a 2×2×1 mesh. The settings with the hole are below, and then the last cycles without it and with it.

```
ENCUT = 450
LREAL = Auto
NBANDS = 339
ISMEAR = 0
SIGMA = 0.03
METAGGA = R2SCAN
ICORELEVEL = 2
CLNT = 2
CLN = 2
CLL = 1
CLZ = 1
NELECT = 648.0

       N       E                     dE             d eps       ncg     rms          rms(c)
DAV:   8    -0.101615865923E+04    0.22776E-03   -0.10522E-03  3280   0.132E-01    0.568E-02
DAV:   9    -0.101615874890E+04   -0.89669E-04   -0.57979E-04  2832   0.741E-02
   1 F= -.10161587E+04 E0= -.10161587E+04  d E =-.676010E-35
the core state eigenenergies are
  65-  1s  -2106.4000  2s   -175.2271  2p   -125.4864

       N       E                     dE             d eps       ncg     rms          rms(c)
DAV:  15    -0.105258267279E+04   -0.21531E-03   -0.66198E-03  3848   0.232E-01    0.102E-01
DAV:  16    -0.105258262759E+04    0.45200E-04   -0.53086E-04  2296   0.847E-02
   1 F= -.10525826E+04 E0= -.10525826E+04  d E =-.359435E-40
```

VASP's list of core levels for the supercell without the hole has it at -125.4864 eV. So the hole adds (-1052.583) − (-1016.159) + (-125.486) + 0.585 = -161.326 eV to the level's depth.

A hole in P3's 2p shell, on a 2×2×1 mesh. The settings with the hole are below, and then the last cycles without it and with it.

```
ENCUT = 450
LREAL = Auto
NBANDS = 339
ISMEAR = 0
SIGMA = 0.03
METAGGA = R2SCAN
ICORELEVEL = 2
CLNT = 2
CLN = 2
CLL = 1
CLZ = 1
NELECT = 648.0

       N       E                     dE             d eps       ncg     rms          rms(c)
DAV:   8    -0.101616859083E+04    0.25545E-03   -0.11578E-03  3264   0.139E-01    0.599E-02
DAV:   9    -0.101616869042E+04   -0.99593E-04   -0.70794E-04  3024   0.808E-02
   1 F= -.10161687E+04 E0= -.10161687E+04  d E =-.102229E-23
the core state eigenenergies are
  65-  1s  -2106.8595  2s   -175.6596  2p   -125.9205

       N       E                     dE             d eps       ncg     rms          rms(c)
DAV:  19    -0.105217050001E+04    0.13689E-03   -0.28424E-04  1816   0.973E-02    0.572E-02
DAV:  20    -0.105217050013E+04   -0.12022E-06   -0.78363E-04  3056   0.736E-02
   1 F= -.10521705E+04 E0= -.10521705E+04  d E =-.657392E-48
```

VASP's list of core levels for the supercell without the hole has it at -125.9205 eV. So the hole adds (-1052.171) − (-1016.169) + (-125.921) + 0.585 = -161.338 eV to the level's depth.

A hole in P5's 2p shell, on a 2×2×1 mesh. The settings with the hole are below, and then the last cycles without it and with it.

```
ENCUT = 450
LREAL = Auto
NBANDS = 339
ISMEAR = 0
SIGMA = 0.03
METAGGA = R2SCAN
ICORELEVEL = 2
CLNT = 2
CLN = 2
CLL = 1
CLZ = 1
NELECT = 648.0

       N       E                     dE             d eps       ncg     rms          rms(c)
DAV:   8    -0.101616749276E+04    0.23511E-03   -0.10619E-03  3208   0.135E-01    0.576E-02
DAV:   9    -0.101616758434E+04   -0.91572E-04   -0.63949E-04  2888   0.768E-02
   1 F= -.10161676E+04 E0= -.10161676E+04  d E =-.259179E-32
the core state eigenenergies are
  65-  1s  -2106.6649  2s   -175.5136  2p   -125.7714

       N       E                     dE             d eps       ncg     rms          rms(c)
DAV:  15    -0.105233609931E+04   -0.47868E-03   -0.69137E-03  3752   0.254E-01    0.885E-02
DAV:  16    -0.105233602538E+04    0.73934E-04   -0.34126E-04  2112   0.883E-02
   1 F= -.10523360E+04 E0= -.10523360E+04  d E =-.347755E-34
```

VASP's list of core levels for the supercell without the hole has it at -125.7714 eV. So the hole adds (-1052.336) − (-1016.168) + (-125.771) + 0.585 = -161.355 eV to the level's depth.

A hole in P7's 2p shell, on a 2×2×1 mesh. The settings with the hole are below, and then the last cycles without it and with it.

```
ENCUT = 450
LREAL = Auto
NBANDS = 339
ISMEAR = 0
SIGMA = 0.03
METAGGA = R2SCAN
ICORELEVEL = 2
CLNT = 2
CLN = 2
CLL = 1
CLZ = 1
NELECT = 648.0

       N       E                     dE             d eps       ncg     rms          rms(c)
DAV:   8    -0.101616003359E+04    0.23894E-03   -0.11931E-03  3400   0.141E-01    0.588E-02
DAV:   9    -0.101616012572E+04   -0.92134E-04   -0.59007E-04  2808   0.763E-02
   1 F= -.10161601E+04 E0= -.10161601E+04  d E =-.491665E-39
the core state eigenenergies are
  65-  1s  -2106.6104  2s   -175.4379  2p   -125.6971

       N       E                     dE             d eps       ncg     rms          rms(c)
DAV:  16    -0.105236056077E+04   -0.11429E-03   -0.19673E-03  3816   0.174E-01    0.604E-02
DAV:  17    -0.105236051141E+04    0.49355E-04   -0.20596E-04  1800   0.924E-02
   1 F= -.10523605E+04 E0= -.10523605E+04  d E =-.194832E-20
```

VASP's list of core levels for the supercell without the hole has it at -125.6971 eV. So the hole adds (-1052.361) − (-1016.160) + (-125.697) + 0.585 = -161.313 eV to the level's depth.

A hole in Ca2's 2p shell, on a 2×2×1 mesh. The settings with the hole are below, and then the last cycles without it and with it.

```
ENCUT = 450
LREAL = Auto
NBANDS = 340
ISMEAR = 0
SIGMA = 0.03
NELECT = 650.0
METAGGA = R2SCAN
ICORELEVEL = 2
CLNT = 3
CLN = 2
CLL = 1
CLZ = 1

       N       E                     dE             d eps       ncg     rms          rms(c)
DAV:   8    -0.102137394731E+04    0.16319E-03   -0.82048E-04  2928   0.105E-01    0.502E-02
DAV:   9    -0.102137401424E+04   -0.66925E-04   -0.19065E-04  1744   0.590E-02
   1 F= -.10213740E+04 E0= -.10213740E+04  d E =-.123683E-37
the core state eigenenergies are
  81-  1s  -3978.6675  2s   -415.4401  2p   -336.1800

       N       E                     dE             d eps       ncg     rms          rms(c)
DAV:  17    -0.119135253328E+04   -0.10245E-04   -0.11739E-03  3192   0.100E-01    0.140E-01
DAV:  18    -0.119135252948E+04    0.37967E-05   -0.66134E-05  1504   0.364E-02
   1 F= -.11913525E+04 E0= -.11913525E+04  d E =-.138830E-48
```

VASP's list of core levels for the supercell without the hole has it at -336.1800 eV. So the hole adds (-1191.353) − (-1021.374) + (-336.180) + 0.585 = -505.574 eV to the level's depth.

A hole in Ca4's 2p shell, on a 2×2×1 mesh. The settings with the hole are below, and then the last cycles without it and with it.

```
ENCUT = 450
LREAL = Auto
NBANDS = 340
ISMEAR = 0
SIGMA = 0.03
NELECT = 650.0
METAGGA = R2SCAN
ICORELEVEL = 2
CLNT = 3
CLN = 2
CLL = 1
CLZ = 1

       N       E                     dE             d eps       ncg     rms          rms(c)
DAV:   8    -0.102138128846E+04    0.13029E-03   -0.96971E-04  3152   0.110E-01    0.514E-02
DAV:   9    -0.102138134795E+04   -0.59489E-04   -0.11496E-04  1600   0.627E-02
   1 F= -.10213813E+04 E0= -.10213813E+04  d E =-.117870E-29
the core state eigenenergies are
  81-  1s  -3978.7163  2s   -415.4911  2p   -336.2302

       N       E                     dE             d eps       ncg     rms          rms(c)
DAV:  17    -0.119147709107E+04    0.35387E-04   -0.15940E-03  3480   0.157E-01    0.972E-02
DAV:  18    -0.119147710175E+04   -0.10677E-04   -0.54483E-04  2264   0.794E-02
   1 F= -.11914771E+04 E0= -.11914771E+04  d E =-.803176E-28
```

VASP's list of core levels for the supercell without the hole has it at -336.2302 eV. So the hole adds (-1191.477) − (-1021.381) + (-336.230) + 0.585 = -505.741 eV to the level's depth.

A hole in Ca5's 2p shell, on a 2×2×1 mesh. The settings with the hole are below, and then the last cycles without it and with it.

```
ENCUT = 450
LREAL = Auto
NBANDS = 340
ISMEAR = 0
SIGMA = 0.03
NELECT = 650.0
METAGGA = R2SCAN
ICORELEVEL = 2
CLNT = 3
CLN = 2
CLL = 1
CLZ = 1

       N       E                     dE             d eps       ncg     rms          rms(c)
DAV:   8    -0.102136382358E+04    0.17334E-03   -0.12821E-03  3440   0.131E-01    0.608E-02
DAV:   9    -0.102136389783E+04   -0.74247E-04   -0.15253E-04  1680   0.749E-02
   1 F= -.10213639E+04 E0= -.10213639E+04  d E =-.111265E-28
the core state eigenenergies are
  81-  1s  -3979.1020  2s   -415.8590  2p   -336.6008

       N       E                     dE             d eps       ncg     rms          rms(c)
DAV:  18    -0.119093791142E+04   -0.14304E-03   -0.21303E-03  3808   0.113E-01    0.130E-01
DAV:  19    -0.119093788383E+04    0.27587E-04   -0.53561E-05  1504   0.344E-02
   1 F= -.11909379E+04 E0= -.11909379E+04  d E =-.466437E-13
```

VASP's list of core levels for the supercell without the hole has it at -336.6008 eV. So the hole adds (-1190.938) − (-1021.364) + (-336.601) + 0.585 = -505.590 eV to the level's depth.

A hole in Ca6's 2p shell, on a 2×2×1 mesh. The settings with the hole are below, and then the last cycles without it and with it.

```
ENCUT = 450
LREAL = Auto
NBANDS = 340
ISMEAR = 0
SIGMA = 0.03
NELECT = 650.0
METAGGA = R2SCAN
ICORELEVEL = 2
CLNT = 3
CLN = 2
CLL = 1
CLZ = 1

       N       E                     dE             d eps       ncg     rms          rms(c)
DAV:   8    -0.102137588524E+04    0.17680E-03   -0.83141E-04  2864   0.104E-01    0.528E-02
DAV:   9    -0.102137595768E+04   -0.72444E-04   -0.19719E-04  1752   0.595E-02
   1 F= -.10213760E+04 E0= -.10213760E+04  d E =-.438866E-36
the core state eigenenergies are
  81-  1s  -3978.8848  2s   -415.6463  2p   -336.3873

       N       E                     dE             d eps       ncg     rms          rms(c)
DAV:  18    -0.119121169319E+04   -0.39738E-04   -0.10403E-03  3672   0.932E-02    0.135E-01
DAV:  19    -0.119121166983E+04    0.23357E-04   -0.77637E-05  1504   0.388E-02
   1 F= -.11912117E+04 E0= -.11912117E+04  d E =-.501419E-12
```

VASP's list of core levels for the supercell without the hole has it at -336.3873 eV. So the hole adds (-1191.212) − (-1021.376) + (-336.387) + 0.585 = -505.638 eV to the level's depth.

A hole in Sc2's 2p shell, on a 2×2×1 mesh. The settings with the hole are below, and then the last cycles without it and with it.

```
ENCUT = 450
LREAL = Auto
NBANDS = 339
ISMEAR = 0
SIGMA = 0.03
METAGGA = R2SCAN
ICORELEVEL = 2
CLNT = 4
CLN = 2
CLL = 1
CLZ = 1
NELECT = 648.0

       N       E                     dE             d eps       ncg     rms          rms(c)
DAV:   8    -0.101893482479E+04    0.16278E-03   -0.11563E-03  3778   0.136E-01    0.622E-02
DAV:   9    -0.101893486524E+04   -0.40447E-04   -0.27295E-04  1872   0.885E-02
   1 F= -.10189349E+04 E0= -.10189349E+04  d E =-.184003E-41
the core state eigenenergies are
  93-  1s  -4431.4705  2s   -479.4449  2p   -393.8181

       N       E                     dE             d eps       ncg     rms          rms(c)
DAV:  17    -0.122286567086E+04    0.16665E-03   -0.14773E-03  3000   0.189E-01    0.568E-02
DAV:  18    -0.122286565282E+04    0.18032E-04   -0.97410E-04  3032   0.108E-01
   1 F= -.12228657E+04 E0= -.12228657E+04  d E =-.185030E-18
```

VASP's list of core levels for the supercell without the hole has it at -393.8181 eV. So the hole adds (-1222.866) − (-1018.935) + (-393.818) + 0.585 = -597.164 eV to the level's depth.

A hole in Sc3's 2p shell, on a 2×2×1 mesh. The settings with the hole are below, and then the last cycles without it and with it.

```
ENCUT = 450
LREAL = Auto
NBANDS = 339
ISMEAR = 0
SIGMA = 0.03
METAGGA = R2SCAN
ICORELEVEL = 2
CLNT = 4
CLN = 2
CLL = 1
CLZ = 1
NELECT = 648.0

       N       E                     dE             d eps       ncg     rms          rms(c)
DAV:   8    -0.101893800184E+04    0.11401E-03   -0.13092E-03  3738   0.145E-01    0.615E-02
DAV:   9    -0.101893803455E+04   -0.32711E-04   -0.22473E-04  1712   0.964E-02
   1 F= -.10189380E+04 E0= -.10189380E+04  d E =-.257216E-39
the core state eigenenergies are
  93-  1s  -4431.1353  2s   -479.1219  2p   -393.4938

       N       E                     dE             d eps       ncg     rms          rms(c)
DAV:  18    -0.122314039427E+04   -0.40171E-04   -0.14565E-03  3576   0.107E-01    0.712E-02
DAV:  19    -0.122314037829E+04    0.15974E-04   -0.11928E-04  1488   0.535E-02
   1 F= -.12231404E+04 E0= -.12231404E+04  d E =-.307010E-23
```

VASP's list of core levels for the supercell without the hole has it at -393.4938 eV. So the hole adds (-1223.140) − (-1018.938) + (-393.494) + 0.585 = -597.111 eV to the level's depth.

A hole in Sc4's 2p shell, on a 2×2×1 mesh. The settings with the hole are below, and then the last cycles without it and with it.

```
ENCUT = 450
LREAL = Auto
NBANDS = 339
ISMEAR = 0
SIGMA = 0.03
METAGGA = R2SCAN
ICORELEVEL = 2
CLNT = 4
CLN = 2
CLL = 1
CLZ = 1
NELECT = 648.0

       N       E                     dE             d eps       ncg     rms          rms(c)
DAV:   8    -0.101894235674E+04    0.16369E-03   -0.11949E-03  3728   0.139E-01    0.620E-02
DAV:   9    -0.101894241337E+04   -0.56632E-04   -0.26764E-04  1824   0.899E-02
   1 F= -.10189424E+04 E0= -.10189424E+04  d E =-.548008E-11
the core state eigenenergies are
  93-  1s  -4430.7814  2s   -478.7960  2p   -393.1653

       N       E                     dE             d eps       ncg     rms          rms(c)
DAV:  18    -0.122338714220E+04    0.22951E-03   -0.14409E-03  3424   0.187E-01    0.619E-02
DAV:  19    -0.122338708672E+04    0.55480E-04   -0.63066E-04  2336   0.112E-01
   1 F= -.12233871E+04 E0= -.12233871E+04  d E =-.267110E-16
```

VASP's list of core levels for the supercell without the hole has it at -393.1653 eV. So the hole adds (-1223.387) − (-1018.942) + (-393.165) + 0.585 = -597.025 eV to the level's depth.

| Site | Depth (eV) | Hole taken from | What it adds (eV) | Sum (eV) |
| --- | --- | --- | --- | --- |
| O1 | 516.748 | O2 | -643.966 | -127.218 |
| O2 | 516.484 | O2 | -643.966 | -127.482 |
| O3 | 516.622 | O3 | -643.830 | -127.208 |
| O4 | 516.756 | O30 | -643.906 | -127.150 |
| O5 | 516.431 | O21 | -643.859 | -127.428 |
| O6 | 517.015 | O13 | -643.928 | -126.913 |
| O7 | 516.657 | O30 | -643.906 | -127.249 |
| O8 | 516.792 | O13 | -643.928 | -127.136 |
| O9 | 516.609 | O30 | -643.906 | -127.297 |
| O10 | 516.426 | O21 | -643.859 | -127.434 |
| O11 | 517.031 | O13 | -643.928 | -126.897 |
| O12 | 516.912 | O13 | -643.928 | -127.016 |
| O13 | 516.900 | O13 | -643.928 | -127.028 |
| O14 | 516.716 | O30 | -643.906 | -127.190 |
| O15 | 516.598 | O30 | -643.906 | -127.308 |
| O16 | 516.750 | O16 | -643.756 | -127.006 |
| O17 | 516.834 | O13 | -643.928 | -127.094 |
| O18 | 516.553 | O2 | -643.966 | -127.412 |
| O19 | 516.505 | O3 | -643.830 | -127.325 |
| O20 | 516.322 | O20 | -643.770 | -127.448 |
| O21 | 516.298 | O21 | -643.859 | -127.562 |
| O22 | 516.662 | O30 | -643.906 | -127.244 |
| O23 | 516.536 | O30 | -643.906 | -127.371 |
| O24 | 516.747 | O30 | -643.906 | -127.159 |
| O25 | 516.419 | O30 | -643.906 | -127.487 |
| O26 | 516.643 | O3 | -643.830 | -127.187 |
| O27 | 516.635 | O30 | -643.906 | -127.271 |
| O28 | 516.723 | O30 | -643.906 | -127.183 |
| O29 | 516.755 | O30 | -643.906 | -127.151 |
| O30 | 516.658 | O30 | -643.906 | -127.248 |
| O31 | 517.460 | O31 | -644.046 | -126.586 |
| O32 | 516.342 | O21 | -643.859 | -127.517 |
| P1 | 126.888 | P1 | -161.326 | -34.438 |
| P2 | 126.945 | P1 | -161.326 | -34.381 |
| P3 | 127.320 | P3 | -161.338 | -34.018 |
| P4 | 127.179 | P7 | -161.313 | -34.134 |
| P5 | 127.164 | P5 | -161.355 | -34.191 |
| P6 | 127.178 | P7 | -161.313 | -34.134 |
| P7 | 127.099 | P7 | -161.313 | -34.214 |
| P8 | 127.028 | P7 | -161.313 | -34.285 |
| Ca1 | 337.978 | Ca5 | -505.590 | -167.612 |
| Ca2 | 337.716 | Ca2 | -505.574 | -167.857 |
| Ca3 | 337.977 | Ca6 | -505.638 | -167.661 |
| Ca4 | 337.746 | Ca4 | -505.741 | -167.995 |
| Ca5 | 338.131 | Ca5 | -505.590 | -167.459 |
| Ca6 | 337.916 | Ca6 | -505.638 | -167.722 |
| Sc1 | 395.105 | Sc3 | -597.111 | -202.006 |
| Sc2 | 395.331 | Sc2 | -597.164 | -201.833 |
| Sc3 | 395.006 | Sc3 | -597.111 | -202.105 |
| Sc4 | 394.687 | Sc4 | -597.025 | -202.339 |

### Ca3P2O8, a competing phase

Within 0.02 Å its space group is R3, and its cell of 91 atoms has these vectors in Å, which fix x, y and z: a₁ = (-5.1886, 8.9870, 0.0000); a₂ = (5.1886, 8.9870, 0.0000); a₃ = (-5.1886, -2.9957, -12.3607). Each atom's number in VASP's tables for this cell (a supercell has its own), its site and its fractional coordinates are:

(This output is printed above, under “Field gradients at the nuclei of Ca3Sc2P4O16, polymorph F1”.)

(This table is printed above, under “NMR shieldings of Ca3Sc2P4O16, polymorph F1”.)

The ground state in r²SCAN, on a 3×3×2 mesh, where the highest filled level is at 3.3345 and the lowest empty one at 9.2868 eV. Its core levels, by atom, are:

```
       N       E                     dE             d eps       ncg     rms          rms(c)
DAV:   8    -0.998667737756E+03   -0.14363E-05   -0.59531E-05  6088   0.356E-02
   1 F= -.99866774E+03 E0= -.99866774E+03  d E =-.548978E-18

the core state eigenenergies are
   1-  1s   -513.3215
   2-  1s   -513.4780
   3-  1s   -513.4780
   4-  1s   -513.6248
   5-  1s   -513.4780
   6-  1s   -513.6248
   7-  1s   -513.5094
   8-  1s   -513.5094
   9-  1s   -513.6248
  10-  1s   -513.5094
  11-  1s   -513.0651
  12-  1s   -513.0299
  13-  1s   -513.0651
  14-  1s   -513.0299
  15-  1s   -512.8281
  16-  1s   -513.0299
  17-  1s   -513.0651
  18-  1s   -513.1795
  19-  1s   -513.2185
  20-  1s   -512.8281
  21-  1s   -512.8281
  22-  1s   -513.1795
  23-  1s   -513.2185
  24-  1s   -513.2449
  25-  1s   -513.2168
  26-  1s   -513.3865
  27-  1s   -513.3865
  28-  1s   -513.1795
  29-  1s   -513.2185
  30-  1s   -513.3865
  31-  1s   -513.2168
  32-  1s   -513.2449
  33-  1s   -513.2381
  34-  1s   -513.1174
  35-  1s   -513.2381
  36-  1s   -513.2168
  37-  1s   -513.2449
  38-  1s   -513.3388
  39-  1s   -513.2290
  40-  1s   -513.6828
  41-  1s   -513.2381
  42-  1s   -513.3388
  43-  1s   -513.2290
  44-  1s   -513.3388
  45-  1s   -513.2290
  46-  1s   -513.6828
  47-  1s   -513.1089
  48-  1s   -513.0662
  49-  1s   -513.0662
  50-  1s   -513.6828
  51-  1s   -513.0662
  52-  1s   -513.1089
  53-  1s   -513.1089
  54-  1s   -513.2585
  55-  1s   -513.2585
  56-  1s   -513.2585
  57-  1s  -2104.7853  2s   -173.6435  2p   -123.9006
  58-  1s  -2104.7197  2s   -173.5486  2p   -123.8076
  59-  1s  -2104.7197  2s   -173.5486  2p   -123.8076
  60-  1s  -2104.7197  2s   -173.5486  2p   -123.8076
  61-  1s  -2104.3298  2s   -173.1607  2p   -123.4196
  62-  1s  -2104.3298  2s   -173.1607  2p   -123.4196
  63-  1s  -2104.3297  2s   -173.1607  2p   -123.4196
  64-  1s  -2104.6884  2s   -173.5028  2p   -123.7627
  65-  1s  -2104.5380  2s   -173.4136  2p   -123.6697
  66-  1s  -2104.5380  2s   -173.4136  2p   -123.6697
  67-  1s  -2104.5380  2s   -173.4136  2p   -123.6698
  68-  1s  -2104.4152  2s   -173.2852  2p   -123.5417
  69-  1s  -2104.4153  2s   -173.2852  2p   -123.5418
  70-  1s  -2104.4152  2s   -173.2852  2p   -123.5417
  71-  1s  -3976.1522  2s   -412.9640  2p   -333.6992
  72-  1s  -3977.1840  2s   -413.9275  2p   -334.6704
  73-  1s  -3977.1840  2s   -413.9275  2p   -334.6704
  74-  1s  -3977.1841  2s   -413.9275  2p   -334.6704
  75-  1s  -3977.4340  2s   -414.1558  2p   -334.9010
  76-  1s  -3977.4339  2s   -414.1558  2p   -334.9010
  77-  1s  -3976.9277  2s   -413.6757  2p   -334.4183
  78-  1s  -3977.4339  2s   -414.1558  2p   -334.9010
  79-  1s  -3977.1555  2s   -413.9018  2p   -334.6445
  80-  1s  -3977.1555  2s   -413.9018  2p   -334.6445
  81-  1s  -3976.9278  2s   -413.6757  2p   -334.4183
  82-  1s  -3976.9278  2s   -413.6757  2p   -334.4183
  83-  1s  -3977.3617  2s   -414.0858  2p   -334.8306
  84-  1s  -3977.1555  2s   -413.9018  2p   -334.6445
  85-  1s  -3977.3617  2s   -414.0858  2p   -334.8306
  86-  1s  -3977.3617  2s   -414.0858  2p   -334.8306
  87-  1s  -3976.9871  2s   -413.7323  2p   -334.4750
  88-  1s  -3976.9871  2s   -413.7323  2p   -334.4750
  89-  1s  -3976.9871  2s   -413.7323  2p   -334.4751
  90-  1s  -3975.9903  2s   -412.7950  2p   -333.5310
  91-  1s  -3978.7426  2s   -415.4465  2p   -336.1937
```

The ground state in LAK, on a 3×3×2 mesh, where the highest filled level is at 3.4108 and the lowest empty one at 9.2429 eV. Its core levels, by atom, are:

```
       N       E                     dE             d eps       ncg     rms          rms(c)
DAV:   9    -0.664023989582E+03   -0.18047E-04   -0.41211E-05  5424   0.331E-02
   1 F= -.66402399E+03 E0= -.66402399E+03  d E =-.158094E-21

the core state eigenenergies are
   1-  1s   -513.9769
   2-  1s   -514.1150
   3-  1s   -514.1120
   4-  1s   -514.2755
   5-  1s   -514.1125
   6-  1s   -514.2725
   7-  1s   -514.1325
   8-  1s   -514.1333
   9-  1s   -514.2730
  10-  1s   -514.1340
  11-  1s   -513.6767
  12-  1s   -513.6709
  13-  1s   -513.6745
  14-  1s   -513.6693
  15-  1s   -513.4681
  16-  1s   -513.6695
  17-  1s   -513.6739
  18-  1s   -513.8044
  19-  1s   -513.8586
  20-  1s   -513.4665
  21-  1s   -513.4681
  22-  1s   -513.8072
  23-  1s   -513.8577
  24-  1s   -513.8936
  25-  1s   -513.8252
  26-  1s   -514.0378
  27-  1s   -514.0389
  28-  1s   -513.8064
  29-  1s   -513.8590
  30-  1s   -514.0378
  31-  1s   -513.8245
  32-  1s   -513.8978
  33-  1s   -513.8589
  34-  1s   -513.7386
  35-  1s   -513.8593
  36-  1s   -513.8245
  37-  1s   -513.8973
  38-  1s   -513.9738
  39-  1s   -513.8735
  40-  1s   -514.3323
  41-  1s   -513.8594
  42-  1s   -513.9755
  43-  1s   -513.8747
  44-  1s   -513.9759
  45-  1s   -513.8751
  46-  1s   -514.3296
  47-  1s   -513.7301
  48-  1s   -513.6864
  49-  1s   -513.6868
  50-  1s   -514.3317
  51-  1s   -513.6862
  52-  1s   -513.7301
  53-  1s   -513.7274
  54-  1s   -513.8788
  55-  1s   -513.8806
  56-  1s   -513.8799
  57-  1s  -2108.3573  2s   -175.9832  2p   -125.9331
  58-  1s  -2108.2974  2s   -175.8976  2p   -125.8487
  59-  1s  -2108.2974  2s   -175.8976  2p   -125.8486
  60-  1s  -2108.2974  2s   -175.8976  2p   -125.8487
  61-  1s  -2107.9041  2s   -175.5048  2p   -125.4560
  62-  1s  -2107.9038  2s   -175.5046  2p   -125.4557
  63-  1s  -2107.9040  2s   -175.5048  2p   -125.4559
  64-  1s  -2108.2678  2s   -175.8524  2p   -125.8044
  65-  1s  -2108.1055  2s   -175.7482  2p   -125.6974
  66-  1s  -2108.1052  2s   -175.7479  2p   -125.6971
  67-  1s  -2108.1050  2s   -175.7477  2p   -125.6969
  68-  1s  -2107.9797  2s   -175.6173  2p   -125.5667
  69-  1s  -2107.9798  2s   -175.6174  2p   -125.5668
  70-  1s  -2107.9802  2s   -175.6177  2p   -125.5672
  71-  1s  -3982.9276  2s   -416.2028  2p   -337.0873
  72-  1s  -3983.9715  2s   -417.1716  2p   -338.0639
  73-  1s  -3983.9717  2s   -417.1717  2p   -338.0640
  74-  1s  -3983.9715  2s   -417.1715  2p   -338.0638
  75-  1s  -3984.2269  2s   -417.4055  2p   -338.2999
  76-  1s  -3984.2269  2s   -417.4055  2p   -338.2999
  77-  1s  -3983.7095  2s   -416.9136  2p   -337.8056
  78-  1s  -3984.2270  2s   -417.4056  2p   -338.3000
  79-  1s  -3983.9416  2s   -417.1450  2p   -338.0370
  80-  1s  -3983.9415  2s   -417.1449  2p   -338.0369
  81-  1s  -3983.7094  2s   -416.9135  2p   -337.8055
  82-  1s  -3983.7094  2s   -416.9135  2p   -337.8055
  83-  1s  -3984.1745  2s   -417.3561  2p   -338.2500
  84-  1s  -3983.9416  2s   -417.1450  2p   -338.0370
  85-  1s  -3984.1744  2s   -417.3560  2p   -338.2499
  86-  1s  -3984.1744  2s   -417.3560  2p   -338.2499
  87-  1s  -3983.7775  2s   -416.9795  2p   -337.8716
  88-  1s  -3983.7774  2s   -416.9793  2p   -337.8715
  89-  1s  -3983.7776  2s   -416.9795  2p   -337.8716
  90-  1s  -3982.7687  2s   -416.0368  2p   -336.9220
  91-  1s  -3985.5451  2s   -418.7060  2p   -339.6021
```

A level's depth is the highest filled level less its own energy:

| Site | Shell | Depth in r²SCAN (eV) | Depth in LAK (eV) |
| --- | --- | --- | --- |
| O1 | 1s | 516.656 | 517.388 |
| O2 | 1s | 516.812 | 517.524 |
| O3 | 1s | 516.959 | 517.684 |
| O4 | 1s | 516.844 | 517.544 |
| O5 | 1s | 516.400 | 517.086 |
| O6 | 1s | 516.364 | 517.081 |
| O7 | 1s | 516.163 | 516.878 |
| O8 | 1s | 516.514 | 517.217 |
| O9 | 1s | 516.553 | 517.269 |
| O10 | 1s | 516.579 | 517.307 |
| O11 | 1s | 516.551 | 517.236 |
| O12 | 1s | 516.721 | 517.449 |
| O13 | 1s | 516.573 | 517.270 |
| O14 | 1s | 516.452 | 517.149 |
| O15 | 1s | 516.673 | 517.386 |
| O16 | 1s | 516.564 | 517.285 |
| O17 | 1s | 517.017 | 517.742 |
| O18 | 1s | 516.443 | 517.140 |
| O19 | 1s | 516.401 | 517.097 |
| O20 | 1s | 516.593 | 517.291 |
| P1 | 2p | 127.235 | 129.344 |
| P2 | 2p | 127.142 | 129.259 |
| P3 | 2p | 126.754 | 128.867 |
| P4 | 2p | 127.097 | 129.215 |
| P5 | 2p | 127.004 | 129.108 |
| P6 | 2p | 126.876 | 128.978 |
| Ca1 | 2p | 337.034 | 340.498 |
| Ca2 | 2p | 338.005 | 341.475 |
| Ca3 | 2p | 338.236 | 341.711 |
| Ca4 | 2p | 337.753 | 341.216 |
| Ca5 | 2p | 337.979 | 341.448 |
| Ca6 | 2p | 338.165 | 341.661 |
| Ca7 | 2p | 337.810 | 341.282 |
| Ca8 | 2p | 336.865 | 340.333 |
| Ca9 | 2p | 339.528 | 343.013 |

Its holes are made in a supercell of 91 atoms, in which a hole's images lie at least 10.4 Å away. The electron leaves the cell, whose charge a uniform background cancels.

The charge's images are screened by the electrons' permittivity, which r²SCAN gives, for independent particles and at zero frequency, as:

```
  frequency dependent      REAL DIELECTRIC FUNCTION (independent particle, no local field effects) density-density
     E(ev)        X           Y           Z
  ------------------------------------------------
    0.000000    2.860039    2.860039    2.863546
```

Only the diagonal is shown and used.

With it, Ewald's sum for a point charge in this supercell gives 0.673 eV, which the images have taken off the hole's energy and is added back.

A hole in O7's 1s shell, on a 2×2×2 mesh. The settings with the hole are below, and then the last cycles without it and with it.

```
ENCUT = 450
LREAL = Auto
NBANDS = 301
ISMEAR = 0
SIGMA = 0.03
METAGGA = R2SCAN
ICORELEVEL = 2
CLNT = 1
CLN = 1
CLL = 0
CLZ = 1
NELECT = 574.0

       N       E                     dE             d eps       ncg     rms          rms(c)
DAV:   9    -0.895406666047E+03   -0.10970E-03   -0.36855E-04  4664   0.667E-02    0.211E-02
DAV:  10    -0.895406651558E+03    0.14490E-04   -0.49006E-05  2792   0.413E-02
   1 F= -.89540665E+03 E0= -.89540665E+03  d E =-.203331E-24
the core state eigenenergies are
   1-  1s   -514.3912

       N       E                     dE             d eps       ncg     rms          rms(c)
DAV:  15    -0.102548923107E+04   -0.47907E-03   -0.39439E-03  6712   0.222E-01    0.707E-02
DAV:  16    -0.102548927579E+04   -0.44710E-04   -0.46408E-04  4248   0.731E-02
   1 F= -.10254893E+04 E0= -.10254893E+04  d E =-.659582E-18
```

VASP's list of core levels for the supercell without the hole has it at -514.3912 eV. So the hole adds (-1025.489) − (-895.407) + (-514.391) + 0.673 = -643.801 eV to the level's depth.

A hole in O12's 1s shell, on a 2×2×2 mesh. The settings with the hole are below, and then the last cycles without it and with it.

```
ENCUT = 450
LREAL = Auto
NBANDS = 301
ISMEAR = 0
SIGMA = 0.03
METAGGA = R2SCAN
ICORELEVEL = 2
CLNT = 1
CLN = 1
CLL = 0
CLZ = 1
NELECT = 574.0

       N       E                     dE             d eps       ncg     rms          rms(c)
DAV:   9    -0.895399098735E+03   -0.17468E-03   -0.13493E-03  5600   0.112E-01    0.509E-02
DAV:  10    -0.895399023920E+03    0.74814E-04   -0.94406E-05  2784   0.575E-02
   1 F= -.89539902E+03 E0= -.89539902E+03  d E =-.877589E-21
the core state eigenenergies are
   1-  1s   -514.9383

       N       E                     dE             d eps       ncg     rms          rms(c)
DAV:  15    -0.102493818440E+04   -0.12271E-03   -0.28132E-03  7272   0.191E-01    0.962E-02
DAV:  16    -0.102493822204E+04   -0.37641E-04   -0.49987E-04  4584   0.732E-02
   1 F= -.10249382E+04 E0= -.10249382E+04  d E =-.607700E-15
```

VASP's list of core levels for the supercell without the hole has it at -514.9383 eV. So the hole adds (-1024.938) − (-895.399) + (-514.938) + 0.673 = -643.805 eV to the level's depth.

A hole in O13's 1s shell, on a 2×2×2 mesh. The settings with the hole are below, and then the last cycles without it and with it.

```
ENCUT = 450
LREAL = Auto
NBANDS = 301
ISMEAR = 0
SIGMA = 0.03
METAGGA = R2SCAN
ICORELEVEL = 2
CLNT = 1
CLN = 1
CLL = 0
CLZ = 1
NELECT = 574.0

       N       E                     dE             d eps       ncg     rms          rms(c)
DAV:   9    -0.895402626386E+03   -0.10782E-03   -0.43821E-04  4248   0.785E-02    0.184E-02
DAV:  10    -0.895402614481E+03    0.11905E-04   -0.90363E-05  2816   0.417E-02
   1 F= -.89540261E+03 E0= -.89540261E+03  d E =-.140482E-22
the core state eigenenergies are
   1-  1s   -514.7964

       N       E                     dE             d eps       ncg     rms          rms(c)
DAV:  15    -0.102508410745E+04   -0.25850E-03   -0.33600E-03  6984   0.184E-01    0.842E-02
DAV:  16    -0.102508409740E+04    0.10049E-04   -0.35726E-04  4416   0.618E-02
   1 F= -.10250841E+04 E0= -.10250841E+04  d E =-.691349E-11
```

VASP's list of core levels for the supercell without the hole has it at -514.7964 eV. So the hole adds (-1025.084) − (-895.403) + (-514.796) + 0.673 = -643.805 eV to the level's depth.

A hole in O17's 1s shell, on a 2×2×2 mesh. The settings with the hole are below, and then the last cycles without it and with it.

```
ENCUT = 450
LREAL = Auto
NBANDS = 301
ISMEAR = 0
SIGMA = 0.03
METAGGA = R2SCAN
ICORELEVEL = 2
CLNT = 1
CLN = 1
CLL = 0
CLZ = 1
NELECT = 574.0

       N       E                     dE             d eps       ncg     rms          rms(c)
DAV:   8    -0.895398227862E+03    0.32670E-03   -0.23757E-03  7168   0.182E-01    0.714E-02
DAV:   9    -0.895398310788E+03   -0.82925E-04   -0.43840E-04  4112   0.713E-02
   1 F= -.89539831E+03 E0= -.89539831E+03  d E =-.558852E-24
the core state eigenenergies are
   1-  1s   -515.2381

       N       E                     dE             d eps       ncg     rms          rms(c)
DAV:  18    -0.102470401135E+04   -0.13145E-03   -0.22252E-03  7256   0.176E-01    0.947E-02
DAV:  19    -0.102470396283E+04    0.48522E-04   -0.98394E-05  2872   0.494E-02
   1 F= -.10247040E+04 E0= -.10247040E+04  d E =-.352321E-29
```

VASP's list of core levels for the supercell without the hole has it at -515.2381 eV. So the hole adds (-1024.704) − (-895.398) + (-515.238) + 0.673 = -643.871 eV to the level's depth.

A hole in P1's 2p shell, on a 2×2×2 mesh. The settings with the hole are below, and then the last cycles without it and with it.

```
ENCUT = 450
LREAL = Auto
NBANDS = 301
ISMEAR = 0
SIGMA = 0.03
METAGGA = R2SCAN
ICORELEVEL = 2
CLNT = 2
CLN = 2
CLL = 1
CLZ = 1
NELECT = 574.0

       N       E                     dE             d eps       ncg     rms          rms(c)
DAV:   9    -0.895152976953E+03   -0.12949E-03   -0.70245E-04  2736   0.876E-02    0.307E-02
DAV:  10    -0.895152936259E+03    0.40695E-04   -0.60690E-05  1432   0.404E-02
   1 F= -.89515294E+03 E0= -.89515294E+03  d E =-.131040E-19
the core state eigenenergies are
  57-  1s  -2106.2666  2s   -175.1345  2p   -125.3910

       N       E                     dE             d eps       ncg     rms          rms(c)
DAV:  14    -0.931693024571E+03    0.18909E-05   -0.24686E-03  3776   0.175E-01    0.880E-02
DAV:  15    -0.931692946740E+03    0.77832E-04   -0.70235E-04  2824   0.886E-02
   1 F= -.93169295E+03 E0= -.93169295E+03  d E =-.153089E-26
```

VASP's list of core levels for the supercell without the hole has it at -125.3910 eV. So the hole adds (-931.693) − (-895.153) + (-125.391) + 0.673 = -161.258 eV to the level's depth.

A hole in P3's 2p shell, on a 2×2×2 mesh. The settings with the hole are below, and then the last cycles without it and with it.

```
ENCUT = 450
LREAL = Auto
NBANDS = 301
ISMEAR = 0
SIGMA = 0.03
METAGGA = R2SCAN
ICORELEVEL = 2
CLNT = 2
CLN = 2
CLL = 1
CLZ = 1
NELECT = 574.0

       N       E                     dE             d eps       ncg     rms          rms(c)
DAV:   9    -0.895145832189E+03   -0.12288E-03   -0.40895E-04  4072   0.772E-02    0.183E-02
DAV:  10    -0.895145820587E+03    0.11602E-04   -0.10997E-04  2840   0.428E-02
   1 F= -.89514582E+03 E0= -.89514582E+03  d E =-.279827E-21
the core state eigenenergies are
  57-  1s  -2105.8090  2s   -174.6498  2p   -124.9081

       N       E                     dE             d eps       ncg     rms          rms(c)
DAV:  22    -0.932146395609E+03   -0.43918E-03   -0.65725E-03  7368   0.244E-01    0.248E-01
DAV:  23    -0.932146346780E+03    0.48830E-04   -0.39839E-04  4048   0.808E-02
   1 F= -.93214635E+03 E0= -.93214635E+03  d E =-.749955E-23
```

VASP's list of core levels for the supercell without the hole has it at -124.9081 eV. So the hole adds (-932.146) − (-895.146) + (-124.908) + 0.673 = -161.236 eV to the level's depth.

A hole in P4's 2p shell, on a 2×2×2 mesh. The settings with the hole are below, and then the last cycles without it and with it.

```
ENCUT = 450
LREAL = Auto
NBANDS = 301
ISMEAR = 0
SIGMA = 0.03
METAGGA = R2SCAN
ICORELEVEL = 2
CLNT = 2
CLN = 2
CLL = 1
CLZ = 1
NELECT = 574.0

       N       E                     dE             d eps       ncg     rms          rms(c)
DAV:   8    -0.895154028699E+03    0.16171E-03   -0.12933E-03  3112   0.128E-01    0.401E-02
DAV:   9    -0.895154050702E+03   -0.22003E-04   -0.27086E-04  1736   0.528E-02
   1 F= -.89515405E+03 E0= -.89515405E+03  d E =-.478719E-19
the core state eigenenergies are
  57-  1s  -2106.1673  2s   -174.9907  2p   -125.2501

       N       E                     dE             d eps       ncg     rms          rms(c)
DAV:  17    -0.931820656412E+03   -0.28202E-04   -0.15762E-03  2992   0.145E-01    0.458E-02
DAV:  18    -0.931820654879E+03    0.15327E-05   -0.40324E-04  2280   0.766E-02
   1 F= -.93182065E+03 E0= -.93182065E+03  d E =-.154664E-17
```

VASP's list of core levels for the supercell without the hole has it at -125.2501 eV. So the hole adds (-931.821) − (-895.154) + (-125.250) + 0.673 = -161.244 eV to the level's depth.

A hole in Ca3's 2p shell, on a 2×2×2 mesh. The settings with the hole are below, and then the last cycles without it and with it.

```
ENCUT = 450
LREAL = Auto
NBANDS = 302
ISMEAR = 0
SIGMA = 0.03
NELECT = 576.0
METAGGA = R2SCAN
ICORELEVEL = 2
CLNT = 3
CLN = 2
CLL = 1
CLZ = 1

       N       E                     dE             d eps       ncg     rms          rms(c)
DAV:   9    -0.900344015841E+03   -0.54208E-04   -0.19531E-03  5616   0.129E-01    0.371E-02
DAV:  10    -0.900344004839E+03    0.11002E-04   -0.28189E-04  3624   0.594E-02
   1 F= -.90034400E+03 E0= -.90034400E+03  d E =-.150896E-34
the core state eigenenergies are
  71-  1s  -3978.7764  2s   -415.5196  2p   -336.2626

       N       E                     dE             d eps       ncg     rms          rms(c)
DAV:  13    -0.107042436260E+04    0.11580E-02   -0.54434E-03  7240   0.308E-01    0.298E-01
DAV:  14    -0.107042437936E+04   -0.16757E-04   -0.71830E-04  5240   0.158E-01
   1 F= -.10704244E+04 E0= -.10704244E+04  d E =-.201537E-13
```

VASP's list of core levels for the supercell without the hole has it at -336.2626 eV. So the hole adds (-1070.424) − (-900.344) + (-336.263) + 0.673 = -505.670 eV to the level's depth.

A hole in Ca5's 2p shell, on a 2×2×2 mesh. The settings with the hole are below, and then the last cycles without it and with it.

```
ENCUT = 450
LREAL = Auto
NBANDS = 302
ISMEAR = 0
SIGMA = 0.03
NELECT = 576.0
METAGGA = R2SCAN
ICORELEVEL = 2
CLNT = 3
CLN = 2
CLL = 1
CLZ = 1

       N       E                     dE             d eps       ncg     rms          rms(c)
DAV:   9    -0.900350520796E+03   -0.50664E-04   -0.18305E-03  5536   0.122E-01    0.355E-02
DAV:  10    -0.900350512190E+03    0.86056E-05   -0.22863E-04  3312   0.556E-02
   1 F= -.90035051E+03 E0= -.90035051E+03  d E =-.125570E-38
the core state eigenenergies are
  71-  1s  -3978.4881  2s   -415.2556  2p   -335.9960

       N       E                     dE             d eps       ncg     rms          rms(c)
DAV: 168    -0.107062447270E+04   -0.35276E-04   -0.10423E-03  5440   0.132E-01    0.902E-02
DAV: 169    -0.107062444826E+04    0.24441E-04   -0.33985E-04  3720   0.962E-02
   1 F= -.10706244E+04 E0= -.10706244E+04  d E =-.968724E-40
```

VASP's list of core levels for the supercell without the hole has it at -335.9960 eV. So the hole adds (-1070.624) − (-900.351) + (-335.996) + 0.673 = -505.597 eV to the level's depth.

A hole in Ca8's 2p shell, on a 2×2×2 mesh. The settings with the hole are below, and then the last cycles without it and with it.

```
ENCUT = 450
LREAL = Auto
NBANDS = 302
ISMEAR = 0
SIGMA = 0.03
NELECT = 576.0
METAGGA = R2SCAN
ICORELEVEL = 2
CLNT = 3
CLN = 2
CLL = 1
CLZ = 1

       N       E                     dE             d eps       ncg     rms          rms(c)
DAV:   7    -0.900376630471E+03   -0.35529E-03   -0.17952E-03  3816   0.174E-01    0.102E-01
DAV:   8    -0.900376563134E+03    0.67337E-04   -0.34745E-04  1840   0.876E-02
   1 F= -.90037656E+03 E0= -.90037656E+03  d E =-.251813E-13
the core state eigenenergies are
  71-  1s  -3977.3208  2s   -414.1481  2p   -334.8817

       N       E                     dE             d eps       ncg     rms          rms(c)
DAV:  15    -0.107171820247E+04    0.10283E-03   -0.52054E-04  2312   0.727E-02    0.188E-01
DAV:  16    -0.107171811848E+04    0.83986E-04   -0.66962E-04  2440   0.119E-01
   1 F= -.10717181E+04 E0= -.10717181E+04  d E =-.328526E-11
```

VASP's list of core levels for the supercell without the hole has it at -334.8817 eV. So the hole adds (-1071.718) − (-900.377) + (-334.882) + 0.673 = -505.550 eV to the level's depth.

A hole in Ca9's 2p shell, on a 2×2×2 mesh. The settings with the hole are below, and then the last cycles without it and with it.

```
ENCUT = 450
LREAL = Auto
NBANDS = 302
ISMEAR = 0
SIGMA = 0.03
NELECT = 576.0
METAGGA = R2SCAN
ICORELEVEL = 2
CLNT = 3
CLN = 2
CLL = 1
CLZ = 1

       N       E                     dE             d eps       ncg     rms          rms(c)
DAV:   8    -0.900351920236E+03    0.22813E-03   -0.13571E-03  3376   0.151E-01    0.674E-02
DAV:   9    -0.900351967560E+03   -0.47324E-04   -0.54711E-04  2152   0.797E-02
   1 F= -.90035197E+03 E0= -.90035197E+03  d E =-.832162E-13
the core state eigenenergies are
  71-  1s  -3980.0971  2s   -416.8216  2p   -337.5666

       N       E                     dE             d eps       ncg     rms          rms(c)
DAV:  83    -0.106928220586E+04    0.15192E-03   -0.57283E-04  2472   0.662E-02    0.108E+00
DAV:  84    -0.106928228477E+04   -0.78904E-04   -0.78550E-05  1368   0.360E-02
   1 F= -.10692823E+04 E0= -.10692823E+04  d E =-.170611E-17
```

VASP's list of core levels for the supercell without the hole has it at -337.5666 eV. So the hole adds (-1069.282) − (-900.352) + (-337.567) + 0.673 = -505.824 eV to the level's depth.

| Site | Depth (eV) | Hole taken from | What it adds (eV) | Sum (eV) |
| --- | --- | --- | --- | --- |
| O1 | 516.656 | O13 | -643.805 | -127.149 |
| O2 | 516.812 | O17 | -643.871 | -127.058 |
| O3 | 516.959 | O17 | -643.871 | -126.912 |
| O4 | 516.844 | O17 | -643.871 | -127.027 |
| O5 | 516.400 | O13 | -643.805 | -127.406 |
| O6 | 516.364 | O7 | -643.801 | -127.437 |
| O7 | 516.163 | O7 | -643.801 | -127.638 |
| O8 | 516.514 | O13 | -643.805 | -127.291 |
| O9 | 516.553 | O13 | -643.805 | -127.252 |
| O10 | 516.579 | O12 | -643.805 | -127.225 |
| O11 | 516.551 | O13 | -643.805 | -127.254 |
| O12 | 516.721 | O12 | -643.805 | -127.084 |
| O13 | 516.573 | O13 | -643.805 | -127.233 |
| O14 | 516.452 | O13 | -643.805 | -127.353 |
| O15 | 516.673 | O13 | -643.805 | -127.132 |
| O16 | 516.564 | O12 | -643.805 | -127.241 |
| O17 | 517.017 | O17 | -643.871 | -126.854 |
| O18 | 516.443 | O13 | -643.805 | -127.362 |
| O19 | 516.401 | O13 | -643.805 | -127.404 |
| O20 | 516.593 | O13 | -643.805 | -127.212 |
| P1 | 127.235 | P1 | -161.258 | -34.023 |
| P2 | 127.142 | P4 | -161.244 | -34.102 |
| P3 | 126.754 | P3 | -161.236 | -34.482 |
| P4 | 127.097 | P4 | -161.244 | -34.147 |
| P5 | 127.004 | P4 | -161.244 | -34.240 |
| P6 | 126.876 | P3 | -161.236 | -34.360 |
| Ca1 | 337.034 | Ca8 | -505.550 | -168.517 |
| Ca2 | 338.005 | Ca5 | -505.597 | -167.592 |
| Ca3 | 338.236 | Ca3 | -505.670 | -167.435 |
| Ca4 | 337.753 | Ca3 | -505.670 | -167.917 |
| Ca5 | 337.979 | Ca5 | -505.597 | -167.618 |
| Ca6 | 338.165 | Ca3 | -505.670 | -167.505 |
| Ca7 | 337.810 | Ca5 | -505.597 | -167.788 |
| Ca8 | 336.865 | Ca8 | -505.550 | -168.685 |
| Ca9 | 339.528 | Ca9 | -505.824 | -166.296 |

### ScPO4, a competing phase

Within 0.02 Å its space group is I41/amd, and its cell of 12 atoms has these vectors in Å, which fix x, y and z: a₁ = (-3.2816, 3.2816, 2.8923); a₂ = (3.2816, -3.2816, 2.8923); a₃ = (3.2816, 3.2816, -2.8923). Each atom's number in VASP's tables for this cell (a supercell has its own), its site and its fractional coordinates are:

(This output is printed above, under “NMR shieldings of Ca3Sc2P4O16, polymorph F1”.)

(This table is printed above, under “NMR shieldings of Ca3Sc2P4O16, polymorph F1”.)

The ground state in r²SCAN, on a 5×5×5 mesh, where the highest filled level is at 4.4025 and the lowest empty one at 9.6351 eV. Its core levels, by atom, are:

```
       N       E                     dE             d eps       ncg     rms          rms(c)
DAV:   7    -0.131609395467E+03    0.12189E-05   -0.20558E-05  3000   0.482E-02
   1 F= -.13160940E+03 E0= -.13160940E+03  d E =-.176897E-50

the core state eigenenergies are
   1-  1s   -512.4819
   2-  1s   -512.4819
   3-  1s   -512.4819
   4-  1s   -512.4819
   5-  1s   -512.4819
   6-  1s   -512.4819
   7-  1s   -512.4819
   8-  1s   -512.4819
   9-  1s  -2103.9203  2s   -172.7349  2p   -122.9950
  10-  1s  -2103.9203  2s   -172.7349  2p   -122.9950
  11-  1s  -4428.5614  2s   -476.4867  2p   -390.8656
  12-  1s  -4428.5614  2s   -476.4867  2p   -390.8656
```

The ground state in LAK, on a 5×5×5 mesh, where the highest filled level is at 4.5227 and the lowest empty one at 9.8712 eV. Its core levels, by atom, are:

```
       N       E                     dE             d eps       ncg     rms          rms(c)
DAV:   9    -0.907461610146E+02   -0.73240E-06   -0.23302E-06  1880   0.215E-02
   1 F= -.90746161E+02 E0= -.90746161E+02  d E =-.481938E-20

the core state eigenenergies are
   1-  1s   -513.0493
   2-  1s   -513.0492
   3-  1s   -513.0493
   4-  1s   -513.0492
   5-  1s   -513.0492
   6-  1s   -513.0493
   7-  1s   -513.0492
   8-  1s   -513.0493
   9-  1s  -2107.4532  2s   -175.0404  2p   -124.9926
  10-  1s  -2107.4532  2s   -175.0404  2p   -124.9926
  11-  1s  -4436.1043  2s   -480.0402  2p   -394.6677
  12-  1s  -4436.1043  2s   -480.0402  2p   -394.6677
```

A level's depth is the highest filled level less its own energy:

| Site | Shell | Depth in r²SCAN (eV) | Depth in LAK (eV) |
| --- | --- | --- | --- |
| O1 | 1s | 516.884 | 517.572 |
| P1 | 2p | 127.398 | 129.515 |
| Sc1 | 2p | 395.268 | 399.190 |

Its holes are made in a supercell of 48 atoms, in which a hole's images lie at least 8.7 Å away. The electron leaves the cell, whose charge a uniform background cancels.

The charge's images are screened by the electrons' permittivity, which r²SCAN gives, for independent particles and at zero frequency, as:

```
  frequency dependent      REAL DIELECTRIC FUNCTION (independent particle, no local field effects) density-density
     E(ev)        X           Y           Z          XY          YZ          ZX
  --------------------------------------------------------------------------------------------------------------
    0.000000    3.411237    3.411237    3.824088    0.000000    0.000000   -0.000000
```

With it, Ewald's sum for a point charge in this supercell gives 0.740 eV, which the images have taken off the hole's energy and is added back.

A hole in O1's 1s shell, on a 3×3×3 mesh. The settings with the hole are below, and then the last cycles without it and with it.

```
ENCUT = 450
LREAL = Auto
NBANDS = 168
ISMEAR = 0
SIGMA = 0.03
METAGGA = R2SCAN
ICORELEVEL = 2
CLNT = 1
CLN = 1
CLL = 0
CLZ = 1
NELECT = 320.0

       N       E                     dE             d eps       ncg     rms          rms(c)
DAV:   6    -0.507047560466E+03   -0.11691E-03   -0.13691E-04  2200   0.788E-02    0.805E-02
DAV:   7    -0.507047594407E+03   -0.33941E-04   -0.14253E-04  2208   0.598E-02
   1 F= -.50704759E+03 E0= -.50704759E+03  d E =-.885350E-28
the core state eigenenergies are
   1-  1s   -514.0956

       N       E                     dE             d eps       ncg     rms          rms(c)
DAV:  12    -0.637784010244E+03   -0.24563E-03   -0.88579E-04  4560   0.116E-01    0.882E-02
DAV:  13    -0.637784007795E+03    0.24497E-05   -0.18183E-04  2584   0.756E-02
   1 F= -.63778401E+03 E0= -.63778401E+03  d E =-.214596E-14
```

VASP's list of core levels for the supercell without the hole has it at -514.0956 eV. So the hole adds (-637.784) − (-507.048) + (-514.096) + 0.740 = -644.092 eV to the level's depth.

A hole in P1's 2p shell, on a 3×3×3 mesh. The settings with the hole are below, and then the last cycles without it and with it.

```
ENCUT = 450
LREAL = Auto
NBANDS = 168
ISMEAR = 0
SIGMA = 0.03
METAGGA = R2SCAN
ICORELEVEL = 2
CLNT = 2
CLN = 2
CLL = 1
CLZ = 1
NELECT = 320.0

       N       E                     dE             d eps       ncg     rms          rms(c)
DAV:   6    -0.506790565854E+03   -0.14438E-03   -0.17694E-04  1368   0.762E-02    0.428E-02
DAV:   7    -0.506790575850E+03   -0.99960E-05   -0.80238E-05  1152   0.516E-02
   1 F= -.50679058E+03 E0= -.50679058E+03  d E =-.156377E-37
the core state eigenenergies are
  33-  1s  -2105.4565  2s   -174.2814  2p   -124.5409

       N       E                     dE             d eps       ncg     rms          rms(c)
DAV:  13    -0.544493158079E+03   -0.12943E-04   -0.55408E-04  2272   0.795E-02    0.228E-02
DAV:  14    -0.544493153626E+03    0.44539E-05   -0.93755E-05  1496   0.481E-02
   1 F= -.54449315E+03 E0= -.54449315E+03  d E =-.122241E-19
```

VASP's list of core levels for the supercell without the hole has it at -124.5409 eV. So the hole adds (-544.493) − (-506.791) + (-124.541) + 0.740 = -161.503 eV to the level's depth.

A hole in Sc1's 2p shell, on a 3×3×3 mesh. The settings with the hole are below, and then the last cycles without it and with it.

```
ENCUT = 450
LREAL = Auto
NBANDS = 168
ISMEAR = 0
SIGMA = 0.03
METAGGA = R2SCAN
ICORELEVEL = 2
CLNT = 3
CLN = 2
CLL = 1
CLZ = 1
NELECT = 320.0

       N       E                     dE             d eps       ncg     rms          rms(c)
DAV:   8    -0.509560096220E+03    0.56432E-04   -0.97806E-04  2944   0.133E-01    0.506E-02
DAV:   9    -0.509560120717E+03   -0.24497E-04   -0.66973E-05  1144   0.499E-02
   1 F= -.50956012E+03 E0= -.50956012E+03  d E =-.361852E-31
the core state eigenenergies are
  41-  1s  -4429.8853  2s   -477.8325  2p   -392.2090

       N       E                     dE             d eps       ncg     rms          rms(c)
DAV:  14    -0.715369810477E+03    0.22297E-04   -0.56625E-04  2576   0.138E-01    0.482E-02
DAV:  15    -0.715369820221E+03   -0.97440E-05   -0.50579E-05  1272   0.566E-02
   1 F= -.71536982E+03 E0= -.71536982E+03  d E =-.127056E-53
```

VASP's list of core levels for the supercell without the hole has it at -392.2090 eV. So the hole adds (-715.370) − (-509.560) + (-392.209) + 0.740 = -597.279 eV to the level's depth.

| Site | Depth (eV) | Hole taken from | What it adds (eV) | Sum (eV) |
| --- | --- | --- | --- | --- |
| O1 | 516.884 | O1 | -644.092 | -127.208 |
| P1 | 127.398 | P1 | -161.503 | -34.106 |
| Sc1 | 395.268 | Sc1 | -597.279 | -202.010 |

### Shifts

The mean of O's sums in Ca3P2O8, weighted by atoms, is -127.224 eV. So O1's line lies at -127.218 − (-127.224) = +0.01 eV from it. The column without the hole is the same difference of the depths alone, and the error bar is how much that changes in LAK.

| Element | Reference | Mean of its sums (eV) |
| --- | --- | --- |
| O | Ca3P2O8 | -127.224 |
| P | Ca3P2O8 | -34.266 |
| Ca | Ca3P2O8 | -167.670 |
| Sc | ScPO4 | -202.010 |

| Line | Phase | Site | Atoms | Reference | Shift (eV) | That shell's level, without the hole (eV) | Own hole |
| --- | --- | --- | --- | --- | --- | --- | --- |
| O 1s | F1-1 | O1 | 1 | Ca3P2O8 | +0.01 ± 0.01 | +0.15 | no |
| O 1s | F1-1 | O2 | 1 | Ca3P2O8 | -0.26 ± 0.02 | -0.11 | yes |
| O 1s | F1-1 | O3 | 1 | Ca3P2O8 | +0.02 ± 0.01 | +0.03 | yes |
| O 1s | F1-1 | O4 | 1 | Ca3P2O8 | +0.07 ± 0.01 | +0.16 | no |
| O 1s | F1-1 | O5 | 1 | Ca3P2O8 | -0.20 ± 0.02 | -0.16 | no |
| O 1s | F1-1 | O6 | 1 | Ca3P2O8 | +0.31 ± 0.01 | +0.42 | no |
| O 1s | F1-1 | O7 | 1 | Ca3P2O8 | -0.02 ± 0.01 | +0.06 | no |
| O 1s | F1-1 | O8 | 1 | Ca3P2O8 | +0.09 ± 0.03 | +0.20 | no |
| O 1s | F1-1 | O9 | 1 | Ca3P2O8 | -0.07 ± 0.01 | +0.01 | no |
| O 1s | F1-1 | O10 | 1 | Ca3P2O8 | -0.21 ± 0.03 | -0.17 | no |
| O 1s | F1-1 | O11 | 1 | Ca3P2O8 | +0.33 ± 0.02 | +0.44 | no |
| O 1s | F1-1 | O12 | 1 | Ca3P2O8 | +0.21 ± 0.02 | +0.32 | no |
| O 1s | F1-1 | O13 | 1 | Ca3P2O8 | +0.20 ± 0.03 | +0.31 | yes |
| O 1s | F1-1 | O14 | 1 | Ca3P2O8 | +0.03 ± 0.02 | +0.12 | no |
| O 1s | F1-1 | O15 | 1 | Ca3P2O8 | -0.08 ± <0.01 | +0.00 | no |
| O 1s | F1-1 | O16 | 1 | Ca3P2O8 | +0.22 ± 0.01 | +0.16 | yes |
| O 1s | F1-1 | O17 | 1 | Ca3P2O8 | +0.13 ± 0.02 | +0.24 | no |
| O 1s | F1-1 | O18 | 1 | Ca3P2O8 | -0.19 ± 0.02 | -0.04 | no |
| O 1s | F1-1 | O19 | 1 | Ca3P2O8 | -0.10 ± 0.01 | -0.09 | no |
| O 1s | F1-1 | O20 | 1 | Ca3P2O8 | -0.22 ± 0.01 | -0.27 | yes |
| O 1s | F1-1 | O21 | 1 | Ca3P2O8 | -0.34 ± 0.01 | -0.30 | yes |
| O 1s | F1-1 | O22 | 1 | Ca3P2O8 | -0.02 ± 0.01 | +0.07 | no |
| O 1s | F1-1 | O23 | 1 | Ca3P2O8 | -0.15 ± 0.01 | -0.06 | no |
| O 1s | F1-1 | O24 | 1 | Ca3P2O8 | +0.07 ± <0.01 | +0.15 | no |
| O 1s | F1-1 | O25 | 1 | Ca3P2O8 | -0.26 ± <0.01 | -0.18 | no |
| O 1s | F1-1 | O26 | 1 | Ca3P2O8 | +0.04 ± 0.02 | +0.05 | no |
| O 1s | F1-1 | O27 | 1 | Ca3P2O8 | -0.05 ± 0.01 | +0.04 | no |
| O 1s | F1-1 | O28 | 1 | Ca3P2O8 | +0.04 ± <0.01 | +0.13 | no |
| O 1s | F1-1 | O29 | 1 | Ca3P2O8 | +0.07 ± 0.01 | +0.16 | no |
| O 1s | F1-1 | O30 | 1 | Ca3P2O8 | -0.02 ± 0.01 | +0.06 | yes |
| O 1s | F1-1 | O31 | 1 | Ca3P2O8 | +0.64 ± 0.02 | +0.87 | yes |
| O 1s | F1-1 | O32 | 1 | Ca3P2O8 | -0.29 ± 0.02 | -0.25 | no |
| O 1s | Ca3P2O8 | O1 | 1 | Ca3P2O8 | +0.08 ± 0.02 | +0.06 | no |
| O 1s | Ca3P2O8 | O2 | 3 | Ca3P2O8 | +0.17 ± <0.01 | +0.22 | no |
| O 1s | Ca3P2O8 | O3 | 3 | Ca3P2O8 | +0.31 ± 0.02 | +0.36 | no |
| O 1s | Ca3P2O8 | O4 | 3 | Ca3P2O8 | +0.20 ± 0.01 | +0.25 | no |
| O 1s | Ca3P2O8 | O5 | 3 | Ca3P2O8 | -0.18 ± 0.02 | -0.19 | no |
| O 1s | Ca3P2O8 | O6 | 3 | Ca3P2O8 | -0.21 ± 0.01 | -0.23 | no |
| O 1s | Ca3P2O8 | O7 | 3 | Ca3P2O8 | -0.41 ± 0.01 | -0.43 | yes |
| O 1s | Ca3P2O8 | O8 | 3 | Ca3P2O8 | -0.07 ± 0.01 | -0.08 | no |
| O 1s | Ca3P2O8 | O9 | 3 | Ca3P2O8 | -0.03 ± 0.01 | -0.04 | no |
| O 1s | Ca3P2O8 | O10 | 3 | Ca3P2O8 | +0.00 ± 0.02 | -0.01 | no |
| O 1s | Ca3P2O8 | O11 | 3 | Ca3P2O8 | -0.03 ± 0.02 | -0.04 | no |
| O 1s | Ca3P2O8 | O12 | 3 | Ca3P2O8 | +0.14 ± 0.02 | +0.13 | yes |
| O 1s | Ca3P2O8 | O13 | 3 | Ca3P2O8 | -0.01 ± 0.01 | -0.02 | yes |
| O 1s | Ca3P2O8 | O14 | 1 | Ca3P2O8 | -0.13 ± 0.01 | -0.14 | no |
| O 1s | Ca3P2O8 | O15 | 3 | Ca3P2O8 | +0.09 ± <0.01 | +0.08 | no |
| O 1s | Ca3P2O8 | O16 | 3 | Ca3P2O8 | -0.02 ± 0.01 | -0.03 | no |
| O 1s | Ca3P2O8 | O17 | 3 | Ca3P2O8 | +0.37 ± 0.02 | +0.42 | yes |
| O 1s | Ca3P2O8 | O18 | 3 | Ca3P2O8 | -0.14 ± 0.01 | -0.15 | no |
| O 1s | Ca3P2O8 | O19 | 3 | Ca3P2O8 | -0.18 ± 0.01 | -0.19 | no |
| O 1s | Ca3P2O8 | O20 | 3 | Ca3P2O8 | +0.01 ± 0.01 | +0.00 | no |
| O 1s | ScPO4 | O1 | 8 | Ca3P2O8 | +0.02 ± 0.02 | +0.29 | yes |
| P 2p | F1-1 | P1 | 1 | Ca3P2O8 | -0.17 ± 0.01 | -0.09 | yes |
| P 2p | F1-1 | P2 | 1 | Ca3P2O8 | -0.11 ± 0.01 | -0.03 | no |
| P 2p | F1-1 | P3 | 1 | Ca3P2O8 | +0.25 ± 0.03 | +0.34 | yes |
| P 2p | F1-1 | P4 | 1 | Ca3P2O8 | +0.13 ± 0.02 | +0.20 | no |
| P 2p | F1-1 | P5 | 1 | Ca3P2O8 | +0.07 ± 0.01 | +0.19 | yes |
| P 2p | F1-1 | P6 | 1 | Ca3P2O8 | +0.13 ± 0.01 | +0.20 | no |
| P 2p | F1-1 | P7 | 1 | Ca3P2O8 | +0.05 ± 0.02 | +0.12 | yes |
| P 2p | F1-1 | P8 | 1 | Ca3P2O8 | -0.02 ± 0.01 | +0.05 | no |
| P 2p | Ca3P2O8 | P1 | 1 | Ca3P2O8 | +0.24 ± <0.01 | +0.26 | yes |
| P 2p | Ca3P2O8 | P2 | 3 | Ca3P2O8 | +0.16 ± 0.01 | +0.17 | no |
| P 2p | Ca3P2O8 | P3 | 3 | Ca3P2O8 | -0.22 ± <0.01 | -0.22 | yes |
| P 2p | Ca3P2O8 | P4 | 1 | Ca3P2O8 | +0.12 ± 0.01 | +0.12 | yes |
| P 2p | Ca3P2O8 | P5 | 3 | Ca3P2O8 | +0.03 ± 0.01 | +0.03 | no |
| P 2p | Ca3P2O8 | P6 | 3 | Ca3P2O8 | -0.09 ± 0.01 | -0.10 | no |
| P 2p | ScPO4 | P1 | 2 | Ca3P2O8 | +0.16 ± 0.01 | +0.42 | yes |
| Ca 2p | F1-1 | Ca1 | 1 | Ca3P2O8 | +0.06 ± 0.02 | +0.01 | no |
| Ca 2p | F1-1 | Ca2 | 1 | Ca3P2O8 | -0.19 ± 0.02 | -0.25 | yes |
| Ca 2p | F1-1 | Ca3 | 1 | Ca3P2O8 | +0.01 ± <0.01 | +0.01 | no |
| Ca 2p | F1-1 | Ca4 | 1 | Ca3P2O8 | -0.33 ± 0.02 | -0.22 | yes |
| Ca 2p | F1-1 | Ca5 | 1 | Ca3P2O8 | +0.21 ± 0.01 | +0.17 | yes |
| Ca 2p | F1-1 | Ca6 | 1 | Ca3P2O8 | -0.05 ± 0.02 | -0.05 | yes |
| Ca 2p | Ca3P2O8 | Ca1 | 1 | Ca3P2O8 | -0.85 ± 0.01 | -0.93 | no |
| Ca 2p | Ca3P2O8 | Ca2 | 3 | Ca3P2O8 | +0.08 ± <0.01 | +0.04 | no |
| Ca 2p | Ca3P2O8 | Ca3 | 3 | Ca3P2O8 | +0.23 ± <0.01 | +0.27 | yes |
| Ca 2p | Ca3P2O8 | Ca4 | 3 | Ca3P2O8 | -0.25 ± 0.01 | -0.21 | no |
| Ca 2p | Ca3P2O8 | Ca5 | 3 | Ca3P2O8 | +0.05 ± 0.01 | +0.01 | yes |
| Ca 2p | Ca3P2O8 | Ca6 | 3 | Ca3P2O8 | +0.16 ± 0.02 | +0.20 | no |
| Ca 2p | Ca3P2O8 | Ca7 | 3 | Ca3P2O8 | -0.12 ± <0.01 | -0.16 | no |
| Ca 2p | Ca3P2O8 | Ca8 | 1 | Ca3P2O8 | -1.02 ± 0.01 | -1.10 | yes |
| Ca 2p | Ca3P2O8 | Ca9 | 1 | Ca3P2O8 | +1.37 ± 0.01 | +1.56 | yes |
| Sc 2p | F1-1 | Sc1 | 1 | ScPO4 | +0.00 ± 0.01 | -0.16 | no |
| Sc 2p | F1-1 | Sc2 | 1 | ScPO4 | +0.18 ± 0.01 | +0.06 | yes |
| Sc 2p | F1-1 | Sc3 | 1 | ScPO4 | -0.09 ± 0.01 | -0.26 | yes |
| Sc 2p | F1-1 | Sc4 | 1 | ScPO4 | -0.33 ± 0.03 | -0.58 | yes |

The spacing of two elements' lines needs no valence top, and no correction for images while both holes stay compact, so its change from a competing phase is the surer mark. Its error bar is how much the same change, taken from the depths alone, differs in LAK.

| Lines | Phase | Competing phase | Difference of the mean sums (eV) | The same in the competing phase (eV) | Change (eV) |
| --- | --- | --- | --- | --- | --- |
| P 2p − O 1s | F1-1 | Ca3P2O8 | 93.001 | 92.959 | +0.04 ± <0.01 |
| P 2p − O 1s | F1-1 | ScPO4 | 93.001 | 93.102 | -0.10 ± 0.03 |
| Ca 2p − O 1s | F1-1 | Ca3P2O8 | -40.492 | -40.445 | -0.05 ± 0.01 |
| Sc 2p − O 1s | F1-1 | ScPO4 | -74.846 | -74.803 | -0.04 ± 0.05 |
| Ca 2p − P 2p | F1-1 | Ca3P2O8 | -133.493 | -133.404 | -0.09 ± 0.01 |
| Sc 2p − P 2p | F1-1 | ScPO4 | -167.846 | -167.905 | +0.06 ± 0.02 |

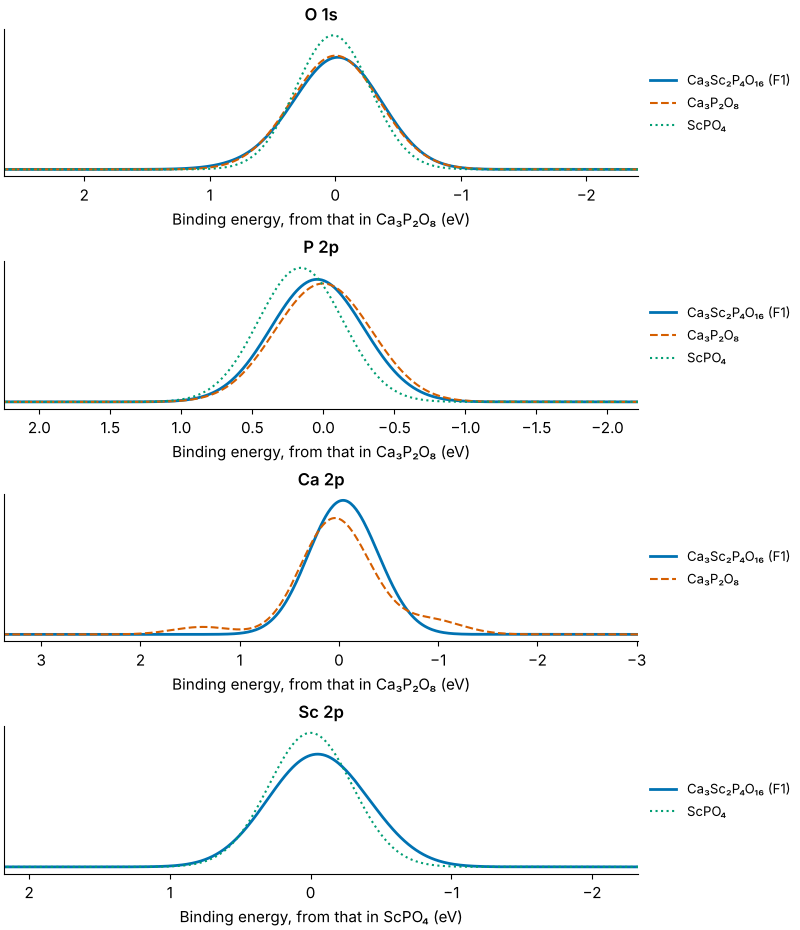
The core-level photoemission lines of Ca3Sc2P4O16 (F1) and of its competing phases, with a core hole, in r²SCAN. Each crystal's energies are counted from its own valence top, or Fermi level if it has no gap, so unless both are metals, an offset between two crystals' lines includes the difference between those zeros. Each panel's zero is the mean line of the phase that its axis names. Lines are drawn 0.7 eV wide, without spin–orbit partners or satellites.

### Wall times

Each is the whole time from the start to the converged result. Like runs can differ several times over from one machine to another.

```
VASP, r²SCAN, core levels, Ca3Sc2P4O16 (F1-1), 50 atoms, 500 eV, 5×3×2 k-points: 17.1 min on 16 virtual CPU cores (AMD EPYC)
VASP, LAK, core levels, Ca3Sc2P4O16 (F1-1), 50 atoms, 500 eV, 5×3×2 k-points: 18.2 min on 16 virtual CPU cores (AMD EPYC)
VASP, r²SCAN, permittivity, Ca3Sc2P4O16 (F1-1), 50 atoms, 450 eV, 4×3×2 k-points: 36.0 min on 16 virtual CPU cores (AMD EPYC)
VASP, r²SCAN, ground state, a hole in O2's 1s and its K edge, Ca3Sc2P4O16 (F1-1), 100 atoms, 450 eV, 2×2×1 k-points, then 1040 bands on 3×3×2: 34.3 min on 16 virtual CPU cores (Intel(R) Xeon(R) Processor)
VASP, r²SCAN, ground state, a hole in O3's 1s and its K edge, Ca3Sc2P4O16 (F1-1), 100 atoms, 450 eV, 2×2×1 k-points, then 1040 bands on 3×3×2: 36.3 min on 16 virtual CPU cores (AMD EPYC)
VASP, r²SCAN, ground state, a hole in O13's 1s and its K edge, Ca3Sc2P4O16 (F1-1), 100 atoms, 450 eV, 2×2×1 k-points, then 1040 bands on 3×3×2: 37.6 min on 16 virtual CPU cores (AMD EPYC)
VASP, r²SCAN, ground state, a hole in O16's 1s and its K edge, Ca3Sc2P4O16 (F1-1), 100 atoms, 450 eV, 2×2×1 k-points, then 1040 bands on 3×3×2: 39.2 min on 16 virtual CPU cores (AMD EPYC)
VASP, r²SCAN, ground state, a hole in O20's 1s and its K edge, Ca3Sc2P4O16 (F1-1), 100 atoms, 450 eV, 2×2×1 k-points, then 1040 bands on 3×3×2: 38.4 min on 16 virtual CPU cores (AMD EPYC)
VASP, r²SCAN, ground state, a hole in O21's 1s and its K edge, Ca3Sc2P4O16 (F1-1), 100 atoms, 450 eV, 2×2×1 k-points, then 1040 bands on 3×3×2: 62.5 min on 16 virtual CPU cores (AMD EPYC)
VASP, r²SCAN, ground state, a hole in O30's 1s and its K edge, Ca3Sc2P4O16 (F1-1), 100 atoms, 450 eV, 2×2×1 k-points, then 1040 bands on 3×3×2: 66.8 min on 16 virtual CPU cores (AMD EPYC)
VASP, r²SCAN, ground state, a hole in O31's 1s and its K edge, Ca3Sc2P4O16 (F1-1), 100 atoms, 450 eV, 2×2×1 k-points, then 1040 bands on 3×3×2: 42.3 min on 16 virtual CPU cores (AMD EPYC)
VASP, r²SCAN, ground state and a hole in P1's 2p, Ca3Sc2P4O16 (F1-1), 100 atoms, 450 eV, 2×2×1 k-points: 14.0 min on 16 virtual CPU cores (AMD EPYC)
VASP, r²SCAN, ground state and a hole in P3's 2p, Ca3Sc2P4O16 (F1-1), 100 atoms, 450 eV, 2×2×1 k-points: 8.4 min on 16 virtual CPU cores (AMD EPYC)
VASP, r²SCAN, ground state and a hole in P5's 2p, Ca3Sc2P4O16 (F1-1), 100 atoms, 450 eV, 2×2×1 k-points: 18.1 min on 16 virtual CPU cores (Intel(R) Xeon(R) Processor @ 2.80GHz)
VASP, r²SCAN, ground state and a hole in P7's 2p, Ca3Sc2P4O16 (F1-1), 100 atoms, 450 eV, 2×2×1 k-points: 15.5 min on 16 virtual CPU cores (AMD EPYC)
VASP, r²SCAN, ground state and a hole in Ca2's 2p, Ca3Sc2P4O16 (F1-1), 100 atoms, 450 eV, 2×2×1 k-points: 12.6 min on 16 virtual CPU cores (AMD EPYC)
VASP, r²SCAN, ground state and a hole in Ca4's 2p, Ca3Sc2P4O16 (F1-1), 100 atoms, 450 eV, 2×2×1 k-points: 11.0 min on 16 virtual CPU cores (Intel(R) Xeon(R) Processor)
VASP, r²SCAN, ground state and a hole in Ca5's 2p, Ca3Sc2P4O16 (F1-1), 100 atoms, 450 eV, 2×2×1 k-points: 19.1 min on 16 virtual CPU cores (Intel(R) Xeon(R) Processor @ 2.80GHz)
VASP, r²SCAN, ground state and a hole in Ca6's 2p, Ca3Sc2P4O16 (F1-1), 100 atoms, 450 eV, 2×2×1 k-points: 12.0 min on 16 virtual CPU cores (Intel(R) Xeon(R) Processor)
VASP, r²SCAN, ground state and a hole in Sc2's 2p, Ca3Sc2P4O16 (F1-1), 100 atoms, 450 eV, 2×2×1 k-points: 16.8 min on 16 virtual CPU cores (AMD EPYC)
VASP, r²SCAN, ground state and a hole in Sc3's 2p, Ca3Sc2P4O16 (F1-1), 100 atoms, 450 eV, 2×2×1 k-points: 11.8 min on 16 virtual CPU cores (Intel(R) Xeon(R) Processor)
VASP, r²SCAN, ground state and a hole in Sc4's 2p, Ca3Sc2P4O16 (F1-1), 100 atoms, 450 eV, 2×2×1 k-points: 15.7 min on 16 virtual CPU cores (AMD EPYC)
VASP, r²SCAN, core levels, Ca3P2O8, 91 atoms, 500 eV, 3×3×2 k-points: 36.0 min on 16 virtual CPU cores (Intel(R) Xeon(R) Processor)
VASP, LAK, core levels, Ca3P2O8, 91 atoms, 500 eV, 3×3×2 k-points: 40.5 min on 16 virtual CPU cores (AMD EPYC)
VASP, r²SCAN, permittivity, Ca3P2O8, 91 atoms, 450 eV, 3×3×2 k-points: 18.8 min on 60 virtual CPU cores (AMD EPYC)
VASP, r²SCAN, ground state, a hole in O7's 1s and its K edge, Ca3P2O8, 91 atoms, 450 eV, 2×2×2 k-points, then 944 bands on 3×3×2: 39.1 min on 16 virtual CPU cores (AMD EPYC)
VASP, r²SCAN, ground state, a hole in O12's 1s and its K edge, Ca3P2O8, 91 atoms, 450 eV, 2×2×2 k-points, then 944 bands on 3×3×2: 33.3 min on 16 virtual CPU cores (AMD EPYC)
VASP, r²SCAN, ground state, a hole in O13's 1s and its K edge, Ca3P2O8, 91 atoms, 450 eV, 2×2×2 k-points, then 944 bands on 3×3×2: 32.4 min on 16 virtual CPU cores (Intel(R) Xeon(R) Processor)
VASP, r²SCAN, ground state, a hole in O17's 1s and its K edge, Ca3P2O8, 91 atoms, 450 eV, 2×2×2 k-points, then 944 bands on 3×3×2: 38.5 min on 16 virtual CPU cores (AMD EPYC)
VASP, r²SCAN, ground state and a hole in P1's 2p, Ca3P2O8, 91 atoms, 450 eV, 2×2×2 k-points: 13.7 min on 16 virtual CPU cores (AMD EPYC)
VASP, r²SCAN, ground state and a hole in P3's 2p, Ca3P2O8, 91 atoms, 450 eV, 2×2×2 k-points: 31.1 min on 16 virtual CPU cores (AMD EPYC)
VASP, r²SCAN, ground state and a hole in P4's 2p, Ca3P2O8, 91 atoms, 450 eV, 2×2×2 k-points: 17.9 min on 16 virtual CPU cores (AMD EPYC)
VASP, r²SCAN, ground state and a hole in Ca3's 2p, Ca3P2O8, 91 atoms, 450 eV, 2×2×2 k-points: 12.2 min on 16 virtual CPU cores (AMD EPYC)
VASP, r²SCAN, ground state and a hole in Ca5's 2p, Ca3P2O8, 91 atoms, 450 eV, 2×2×2 k-points: 68.8 min on 16 virtual CPU cores (AMD EPYC)
VASP, r²SCAN, ground state and a hole in Ca8's 2p, Ca3P2O8, 91 atoms, 450 eV, 2×2×2 k-points: 11.4 min on 16 virtual CPU cores (AMD EPYC)
VASP, r²SCAN, ground state and a hole in Ca9's 2p, Ca3P2O8, 91 atoms, 450 eV, 2×2×2 k-points: 34.1 min on 16 virtual CPU cores (AMD EPYC)
VASP, r²SCAN, core levels, ScPO4, 12 atoms, 500 eV, 5×5×5 k-points: 0.88 min on 16 virtual CPU cores (AMD EPYC)
VASP, LAK, core levels, ScPO4, 12 atoms, 500 eV, 5×5×5 k-points: 0.80 min on 16 virtual CPU cores (AMD EPYC)
VASP, r²SCAN, permittivity, ScPO4, 12 atoms, 450 eV, 5×5×5 k-points: 1.9 min on 16 virtual CPU cores (AMD EPYC)
VASP, r²SCAN, ground state, a hole in O1's 1s and its K edge, ScPO4, 48 atoms, 450 eV, 3×3×3 k-points, then 448 bands on 4×4×4: 19.7 min on 16 virtual CPU cores (AMD EPYC)
VASP, r²SCAN, ground state and a hole in P1's 2p, ScPO4, 48 atoms, 450 eV, 3×3×3 k-points: 3.9 min on 16 virtual CPU cores (AMD EPYC)
VASP, r²SCAN, ground state and a hole in Sc1's 2p, ScPO4, 48 atoms, 450 eV, 3×3×3 k-points: 4.0 min on 16 virtual CPU cores (AMD EPYC)
```

## Valence photoemission of Ca3Sc2P4O16, polymorph F1

An X-ray ejects a valence electron from close to a nucleus, where its orbital is much as in the free atom. So the spectrum is the density of filled states, with each element's s, p, d and f parts weighted by that atomic shell's cross-section: I(E) = Σ (σ/s) × D(E), with s the share that is explained below. The weights fall at different rates as the photons harden, so two photon energies tell the orbitals apart.

The states are from r²SCAN, at a cutoff of 500 eV, on the structure that r²SCAN+rVV10 relaxed, and are repeated in LAK, a meta-GGA of another design, for an error bar. Their energies are Kohn–Sham levels, which put localised bands at too small a binding energy. Spin–orbit splitting, satellites, lifetimes and the angle of emission are left out. Spectra are broadened to 0.6 eV at half height.

A cross-section is for a whole electron, while D(E) counts only the part of each state that lies inside the atoms' spheres. So each cross-section is divided by the share of the free atom's orbital that lies inside the same sphere. That is rough where the share is small, as for a cation's empty outer shells.

Nothing bound by more than 34 eV is shown.

Ordering of polymorph F1: F1-1, P1, 50 atoms, standing for orderings with 100% of the polymorph's weight at 300 K.

For reference, Ca3P2O8 and ScPO4 are relaxed in the same way and put through the same calculation. They made up the lowest mixture of competing phases at 0 K in the learned potential of the structure search. DFT may favour another mixture, so a sample that split could hold other phases, with other spectra.

The cross-sections are calculated for free atoms in their ground configurations, in the Hartree–Fock–Slater model, without relativity. For each electron of a shell l they are σ = (4π²αω/3)[l R(l − 1)² + (l + 1) R(l + 1)²]/(2l + 1), with R the radial dipole integral to the continuum. Each orbital is given the cross-section of the element's outermost shell of that kind. Where the filled s or p shell beneath is in the valence too, states within 6 eV of that deep band's peak are given the deep shell's cross-section instead. A d or f part with no such shell in the valence is mostly the neighbours' tails, and gets no weight.

| Shell | Level in the free atom (eV) | Barns per electron at 1.5 keV | Barns per electron at 6 keV | Radius set for the sphere (Å) | Share inside it |
| --- | --- | --- | --- | --- | --- |
| O 2s | -29.2 | 934 | 18.3 | 0.85 | 0.85 |
| O 2p | -14.2 | 63.5 | 0.31 | 0.85 | 0.778 |
| P 3s | -17.1 | 743 | 24.1 | 1.1 | 0.687 |
| P 3p | -8.4 | 162 | 1.45 | 1.1 | 0.496 |
| Ca 4s | -5.4 | 179 | 7.33 | 1.45 | 0.208 |
| Ca 4p | -3.1 | 40.2 | 0.508 | 1.45 | 0.0626 |
| Ca 3p | -33.8 | 1120 | 13.9 | 1.45 | 0.99 |
| Ca 3d | -5.7 | 32.7 | 0.0921 | 1.45 | 0.853 |
| Sc 4s | -5.9 | 209 | 8.92 | 1.45 | 0.264 |
| Sc 4p | -3.3 | 49.7 | 0.668 | 1.45 | 0.0837 |
| Sc 3p | -39.2 | 1440 | 19 | 1.45 | 0.995 |
| Sc 3d | -7.2 | 56.9 | 0.169 | 1.45 | 0.907 |

### Ca3Sc2P4O16, polymorph F1, ordering F1-1

In r²SCAN, on a 6×3×2 mesh, the highest filled level is at 3.0206 eV. The settings and the last cycles are below, and then, as a sample of VASP's projections, those of the highest filled band at the first k-point. The atoms are 32 O, 8 P, 6 Ca, 4 Sc, in that order.

```
ENCUT = 500
ISMEAR = 0
SIGMA = 0.03
METAGGA = R2SCAN
LORBIT = 1
RWIGS = 0.85 1.1 1.45 1.45

       N       E                     dE             d eps       ncg     rms          rms(c)
DAV:   6    -0.548323780027E+03   -0.14755E-03   -0.17782E-03 14912   0.209E-01    0.692E-02
DAV:   7    -0.548323782439E+03   -0.24123E-05   -0.98520E-05  7448   0.746E-02
   1 F= -.54832378E+03 E0= -.54832378E+03  d E =-.318074E-13

band   168 # energy    3.00955531 # occ.  2.00000000
ion      s     py     pz     px    dxy    dyz    dz2    dxz  x2-y2  fy3x2   fxyz   fyz2    fz3   fxz2   fzx2    fx3    tot
    1  0.000  0.000  0.000  0.001  0.000  0.000  0.000  0.000  0.000  0.000  0.000  0.000  0.000  0.000  0.000  0.000  0.001
    2  0.000  0.021  0.016  0.000  0.000  0.000  0.000  0.000  0.000  0.000  0.000  0.000  0.000  0.000  0.000  0.000  0.037
    3  0.000  0.002  0.001  0.003  0.000  0.000  0.000  0.000  0.000  0.000  0.000  0.000  0.000  0.000  0.000  0.000  0.006
    4  0.000  0.000  0.000  0.000  0.000  0.000  0.000  0.000  0.000  0.000  0.000  0.000  0.000  0.000  0.000  0.000  0.000
    5  0.000  0.002  0.044  0.001  0.000  0.000  0.000  0.000  0.000  0.000  0.000  0.000  0.000  0.000  0.000  0.000  0.047
    6  0.000  0.001  0.002  0.002  0.000  0.000  0.000  0.000  0.000  0.000  0.000  0.000  0.000  0.000  0.000  0.000  0.005
    7  0.000  0.001  0.002  0.001  0.000  0.000  0.000  0.000  0.000  0.000  0.000  0.000  0.000  0.000  0.000  0.000  0.004
    8  0.000  0.000  0.001  0.004  0.000  0.000  0.000  0.000  0.000  0.000  0.000  0.000  0.000  0.000  0.000  0.000  0.004
    9  0.000  0.035  0.011  0.003  0.000  0.000  0.000  0.000  0.000  0.000  0.000  0.000  0.000  0.000  0.000  0.000  0.049
   10  0.000  0.001  0.003  0.001  0.000  0.000  0.000  0.000  0.000  0.000  0.000  0.000  0.000  0.000  0.000  0.000  0.005
   11  0.000  0.001  0.000  0.001  0.000  0.000  0.000  0.000  0.000  0.000  0.000  0.000  0.000  0.000  0.000  0.000  0.002
   12  0.000  0.000  0.000  0.007  0.000  0.000  0.000  0.000  0.000  0.000  0.000  0.000  0.000  0.000  0.000  0.000  0.008
   13  0.000  0.000  0.000  0.001  0.000  0.000  0.000  0.000  0.000  0.000  0.000  0.000  0.000  0.000  0.000  0.000  0.002
   14  0.000  0.001  0.002  0.000  0.000  0.000  0.000  0.000  0.000  0.000  0.000  0.000  0.000  0.000  0.000  0.000  0.003
   15  0.000  0.020  0.001  0.006  0.000  0.000  0.000  0.000  0.000  0.000  0.000  0.000  0.000  0.000  0.000  0.000  0.026
   16  0.000  0.000  0.000  0.000  0.000  0.000  0.000  0.000  0.000  0.000  0.000  0.000  0.000  0.000  0.000  0.000  0.000
   17  0.000  0.002  0.001  0.004  0.000  0.000  0.000  0.000  0.000  0.000  0.000  0.000  0.000  0.000  0.000  0.000  0.007
   18  0.000  0.019  0.028  0.013  0.000  0.000  0.000  0.000  0.000  0.000  0.000  0.000  0.000  0.000  0.000  0.000  0.060
   19  0.000  0.013  0.000  0.010  0.000  0.000  0.000  0.000  0.000  0.000  0.000  0.000  0.000  0.000  0.000  0.000  0.023
   20  0.000  0.020  0.000  0.011  0.000  0.000  0.000  0.000  0.000  0.000  0.000  0.000  0.000  0.000  0.000  0.000  0.031
   21  0.000  0.002  0.030  0.017  0.000  0.000  0.000  0.000  0.000  0.000  0.000  0.000  0.000  0.000  0.000  0.000  0.049
   22  0.000  0.023  0.002  0.005  0.000  0.000  0.000  0.000  0.000  0.000  0.000  0.000  0.000  0.000  0.000  0.000  0.030
   23  0.000  0.005  0.003  0.073  0.000  0.000  0.000  0.000  0.000  0.000  0.000  0.000  0.000  0.000  0.000  0.000  0.080
   24  0.000  0.000  0.001  0.053  0.000  0.000  0.000  0.000  0.000  0.000  0.000  0.000  0.000  0.000  0.000  0.000  0.054
   25  0.000  0.006  0.010  0.015  0.000  0.000  0.000  0.000  0.000  0.000  0.000  0.000  0.000  0.000  0.000  0.000  0.032
   26  0.000  0.001  0.003  0.000  0.000  0.000  0.000  0.000  0.000  0.000  0.000  0.000  0.000  0.000  0.000  0.000  0.003
   27  0.000  0.046  0.003  0.015  0.000  0.000  0.000  0.000  0.000  0.000  0.000  0.000  0.000  0.000  0.000  0.000  0.063
   28  0.000  0.001  0.000  0.003  0.000  0.000  0.000  0.000  0.000  0.000  0.000  0.000  0.000  0.000  0.000  0.000  0.003
   29  0.000  0.047  0.002  0.015  0.000  0.000  0.000  0.000  0.000  0.000  0.000  0.000  0.000  0.000  0.000  0.000  0.065
   30  0.000  0.018  0.000  0.000  0.000  0.000  0.000  0.000  0.000  0.000  0.000  0.000  0.000  0.000  0.000  0.000  0.019
   31  0.000  0.001  0.001  0.001  0.000  0.000  0.000  0.000  0.000  0.000  0.000  0.000  0.000  0.000  0.000  0.000  0.003
   32  0.000  0.000  0.000  0.000  0.000  0.000  0.000  0.000  0.000  0.000  0.000  0.000  0.000  0.000  0.000  0.000  0.000
   33  0.000  0.000  0.000  0.000  0.000  0.000  0.000  0.000  0.000  0.000  0.000  0.000  0.001  0.000  0.000  0.001  0.003
   34  0.000  0.000  0.000  0.000  0.000  0.000  0.000  0.000  0.000  0.000  0.000  0.000  0.000  0.000  0.000  0.000  0.001
   35  0.000  0.000  0.000  0.000  0.000  0.000  0.000  0.000  0.000  0.000  0.000  0.000  0.000  0.000  0.000  0.000  0.001
   36  0.000  0.000  0.000  0.000  0.000  0.000  0.000  0.000  0.000  0.000  0.000  0.000  0.000  0.000  0.000  0.000  0.000
   37  0.000  0.000  0.000  0.000  0.000  0.000  0.000  0.000  0.000  0.000  0.001  0.000  0.001  0.000  0.000  0.000  0.004
   38  0.000  0.000  0.000  0.000  0.000  0.000  0.000  0.000  0.000  0.000  0.000  0.000  0.000  0.000  0.000  0.000  0.001
   39  0.000  0.000  0.000  0.000  0.000  0.000  0.000  0.000  0.000  0.000  0.000  0.001  0.000  0.000  0.000  0.002  0.004
   40  0.000  0.000  0.000  0.000  0.000  0.000  0.000  0.000  0.000  0.001  0.000  0.001  0.000  0.000  0.000  0.002  0.004
   41  0.000  0.000  0.000  0.000  0.000  0.000  0.000  0.000  0.001  0.000  0.000  0.000  0.000  0.000  0.000  0.000  0.002
   42  0.000  0.000  0.000  0.000  0.000  0.000  0.000  0.000  0.000  0.000  0.000  0.000  0.000  0.000  0.000  0.000  0.001
   43  0.000  0.000  0.000  0.000  0.000  0.000  0.000  0.000  0.000  0.000  0.000  0.000  0.000  0.000  0.000  0.000  0.000
   44  0.000  0.000  0.000  0.000  0.000  0.000  0.000  0.000  0.000  0.000  0.000  0.000  0.000  0.000  0.000  0.000  0.001
   45  0.000  0.000  0.000  0.000  0.000  0.000  0.000  0.000  0.000  0.000  0.000  0.000  0.000  0.000  0.000  0.000  0.001
   46  0.000  0.000  0.000  0.000  0.000  0.000  0.000  0.000  0.000  0.000  0.000  0.000  0.000  0.000  0.000  0.000  0.001
   47  0.000  0.000  0.000  0.000  0.001  0.000  0.001  0.000  0.000  0.000  0.000  0.000  0.000  0.000  0.000  0.000  0.002
   48  0.000  0.000  0.000  0.000  0.000  0.000  0.000  0.001  0.000  0.000  0.000  0.000  0.000  0.000  0.000  0.000  0.002
   49  0.000  0.000  0.001  0.001  0.000  0.000  0.000  0.000  0.001  0.001  0.000  0.000  0.000  0.000  0.000  0.000  0.005
   50  0.000  0.000  0.001  0.000  0.000  0.000  0.000  0.000  0.002  0.000  0.000  0.000  0.000  0.000  0.000  0.000  0.004
tot    0.002  0.289  0.168  0.266  0.001  0.002  0.003  0.003  0.004  0.002  0.002  0.002  0.003  0.001  0.001  0.006  0.757
```

In LAK, on a 6×3×2 mesh, the highest filled level is at 3.0921 eV. The settings and the last cycles are below, and then, as a sample of VASP's projections, those of the highest filled band at the first k-point. The atoms are 32 O, 8 P, 6 Ca, 4 Sc, in that order.

```
ENCUT = 500
ISMEAR = 0
SIGMA = 0.03
METAGGA = LAK
LORBIT = 1
RWIGS = 0.85 1.1 1.45 1.45

       N       E                     dE             d eps       ncg     rms          rms(c)
DAV:   8    -0.371555146132E+03   -0.10168E-03   -0.80506E-04 13720   0.110E-01    0.485E-02
DAV:   9    -0.371555162412E+03   -0.16281E-04   -0.30701E-05  6960   0.547E-02
   1 F= -.37155516E+03 E0= -.37155516E+03  d E =-.208462E-36

band   168 # energy    3.07884675 # occ.  2.00000000
ion      s     py     pz     px    dxy    dyz    dz2    dxz  x2-y2  fy3x2   fxyz   fyz2    fz3   fxz2   fzx2    fx3    tot
    1  0.000  0.000  0.000  0.001  0.000  0.000  0.000  0.000  0.000  0.000  0.000  0.000  0.000  0.000  0.000  0.000  0.001
    2  0.000  0.023  0.018  0.000  0.000  0.000  0.000  0.000  0.000  0.000  0.000  0.000  0.000  0.000  0.000  0.000  0.040
    3  0.000  0.002  0.001  0.003  0.000  0.000  0.000  0.000  0.000  0.000  0.000  0.000  0.000  0.000  0.000  0.000  0.006
    4  0.000  0.000  0.000  0.000  0.000  0.000  0.000  0.000  0.000  0.000  0.000  0.000  0.000  0.000  0.000  0.000  0.000
    5  0.000  0.001  0.037  0.001  0.000  0.000  0.000  0.000  0.000  0.000  0.000  0.000  0.000  0.000  0.000  0.000  0.039
    6  0.000  0.001  0.001  0.002  0.000  0.000  0.000  0.000  0.000  0.000  0.000  0.000  0.000  0.000  0.000  0.000  0.004
    7  0.000  0.001  0.001  0.001  0.000  0.000  0.000  0.000  0.000  0.000  0.000  0.000  0.000  0.000  0.000  0.000  0.003
    8  0.000  0.000  0.001  0.003  0.000  0.000  0.000  0.000  0.000  0.000  0.000  0.000  0.000  0.000  0.000  0.000  0.004
    9  0.000  0.029  0.009  0.002  0.000  0.000  0.000  0.000  0.000  0.000  0.000  0.000  0.000  0.000  0.000  0.000  0.041
   10  0.000  0.001  0.003  0.001  0.000  0.000  0.000  0.000  0.000  0.000  0.000  0.000  0.000  0.000  0.000  0.000  0.005
   11  0.000  0.001  0.001  0.001  0.000  0.000  0.000  0.000  0.000  0.000  0.000  0.000  0.000  0.000  0.000  0.000  0.002
   12  0.000  0.000  0.000  0.006  0.000  0.000  0.000  0.000  0.000  0.000  0.000  0.000  0.000  0.000  0.000  0.000  0.006
   13  0.000  0.000  0.000  0.001  0.000  0.000  0.000  0.000  0.000  0.000  0.000  0.000  0.000  0.000  0.000  0.000  0.001
   14  0.000  0.000  0.001  0.000  0.000  0.000  0.000  0.000  0.000  0.000  0.000  0.000  0.000  0.000  0.000  0.000  0.002
   15  0.000  0.019  0.001  0.006  0.000  0.000  0.000  0.000  0.000  0.000  0.000  0.000  0.000  0.000  0.000  0.000  0.026
   16  0.000  0.000  0.000  0.000  0.000  0.000  0.000  0.000  0.000  0.000  0.000  0.000  0.000  0.000  0.000  0.000  0.000
   17  0.000  0.001  0.001  0.003  0.000  0.000  0.000  0.000  0.000  0.000  0.000  0.000  0.000  0.000  0.000  0.000  0.006
   18  0.000  0.015  0.025  0.012  0.000  0.000  0.000  0.000  0.000  0.000  0.000  0.000  0.000  0.000  0.000  0.000  0.052
   19  0.000  0.014  0.000  0.010  0.000  0.000  0.000  0.000  0.000  0.000  0.000  0.000  0.000  0.000  0.000  0.000  0.024
   20  0.000  0.022  0.000  0.012  0.000  0.000  0.000  0.000  0.000  0.000  0.000  0.000  0.000  0.000  0.000  0.000  0.034
   21  0.000  0.002  0.033  0.016  0.000  0.000  0.000  0.000  0.000  0.000  0.000  0.000  0.000  0.000  0.000  0.000  0.052
   22  0.000  0.024  0.002  0.005  0.000  0.000  0.000  0.000  0.000  0.000  0.000  0.000  0.000  0.000  0.000  0.000  0.031
   23  0.000  0.005  0.002  0.076  0.000  0.000  0.000  0.000  0.000  0.000  0.000  0.000  0.000  0.000  0.000  0.000  0.083
   24  0.000  0.000  0.001  0.055  0.000  0.000  0.000  0.000  0.000  0.000  0.000  0.000  0.000  0.000  0.000  0.000  0.056
   25  0.000  0.008  0.012  0.017  0.000  0.000  0.000  0.000  0.000  0.000  0.000  0.000  0.000  0.000  0.000  0.000  0.037
   26  0.000  0.001  0.002  0.000  0.000  0.000  0.000  0.000  0.000  0.000  0.000  0.000  0.000  0.000  0.000  0.000  0.003
   27  0.000  0.048  0.003  0.016  0.000  0.000  0.000  0.000  0.000  0.000  0.000  0.000  0.000  0.000  0.000  0.000  0.066
   28  0.000  0.001  0.000  0.003  0.000  0.000  0.000  0.000  0.000  0.000  0.000  0.000  0.000  0.000  0.000  0.000  0.003
   29  0.000  0.049  0.002  0.017  0.000  0.000  0.000  0.000  0.000  0.000  0.000  0.000  0.000  0.000  0.000  0.000  0.067
   30  0.000  0.018  0.000  0.000  0.000  0.000  0.000  0.000  0.000  0.000  0.000  0.000  0.000  0.000  0.000  0.000  0.018
   31  0.000  0.001  0.001  0.001  0.000  0.000  0.000  0.000  0.000  0.000  0.000  0.000  0.000  0.000  0.000  0.000  0.002
   32  0.000  0.000  0.000  0.000  0.000  0.000  0.000  0.000  0.000  0.000  0.000  0.000  0.000  0.000  0.000  0.000  0.000
   33  0.000  0.000  0.000  0.000  0.000  0.000  0.000  0.000  0.000  0.000  0.000  0.000  0.001  0.000  0.000  0.001  0.004
   34  0.000  0.000  0.000  0.000  0.000  0.000  0.000  0.000  0.000  0.000  0.000  0.000  0.000  0.000  0.000  0.000  0.001
   35  0.000  0.000  0.000  0.000  0.000  0.000  0.000  0.000  0.000  0.000  0.000  0.000  0.000  0.000  0.000  0.000  0.001
   36  0.000  0.000  0.000  0.000  0.000  0.000  0.000  0.000  0.000  0.000  0.000  0.000  0.000  0.000  0.000  0.000  0.000
   37  0.000  0.000  0.000  0.000  0.000  0.000  0.000  0.000  0.000  0.000  0.001  0.000  0.001  0.000  0.000  0.000  0.003
   38  0.000  0.000  0.000  0.000  0.000  0.000  0.000  0.000  0.000  0.000  0.000  0.000  0.000  0.000  0.000  0.000  0.000
   39  0.000  0.000  0.000  0.000  0.000  0.000  0.000  0.000  0.000  0.000  0.000  0.001  0.000  0.000  0.000  0.002  0.004
   40  0.000  0.000  0.000  0.000  0.000  0.000  0.000  0.000  0.000  0.001  0.000  0.001  0.000  0.000  0.000  0.002  0.005
   41  0.000  0.000  0.000  0.000  0.000  0.000  0.000  0.000  0.001  0.000  0.000  0.000  0.000  0.000  0.000  0.000  0.002
   42  0.000  0.000  0.000  0.000  0.000  0.000  0.000  0.000  0.000  0.000  0.000  0.000  0.000  0.000  0.000  0.000  0.001
   43  0.000  0.000  0.000  0.000  0.000  0.000  0.000  0.000  0.000  0.000  0.000  0.000  0.000  0.000  0.000  0.000  0.000
   44  0.000  0.000  0.000  0.000  0.000  0.000  0.000  0.000  0.000  0.000  0.000  0.000  0.000  0.000  0.000  0.000  0.001
   45  0.000  0.000  0.000  0.000  0.000  0.000  0.000  0.000  0.000  0.000  0.000  0.000  0.000  0.000  0.000  0.000  0.001
   46  0.000  0.000  0.000  0.000  0.000  0.000  0.000  0.000  0.000  0.000  0.000  0.000  0.000  0.000  0.000  0.000  0.001
   47  0.000  0.000  0.000  0.000  0.001  0.000  0.001  0.000  0.000  0.000  0.000  0.000  0.000  0.000  0.000  0.000  0.002
   48  0.000  0.000  0.000  0.000  0.000  0.000  0.000  0.001  0.000  0.000  0.000  0.000  0.000  0.000  0.000  0.000  0.002
   49  0.000  0.000  0.001  0.001  0.000  0.000  0.000  0.000  0.001  0.001  0.000  0.000  0.000  0.000  0.000  0.000  0.005
   50  0.000  0.000  0.001  0.000  0.000  0.001  0.000  0.000  0.002  0.000  0.000  0.000  0.000  0.000  0.000  0.000  0.005
tot    0.002  0.290  0.161  0.272  0.001  0.002  0.003  0.003  0.004  0.002  0.002  0.002  0.003  0.001  0.001  0.006  0.755
```

The filled states of r²SCAN, per eV and atom, summed from VASP's projections with a Gaussian of standard deviation 0.15 eV, and the two spectra in barns per eV and atom, are below. Rows with next to no filled states are left out.

| Binding energy (eV) | O s | O p | P s | P p | P d | P f | Ca s | Ca p | Ca d | Sc s | Sc p | Sc d | At 1.5 keV | At 6 keV |
| --- | --- | --- | --- | --- | --- | --- | --- | --- | --- | --- | --- | --- | --- | --- |
| -0.4 | 0.000 | 0.003 | 0.000 | 0.000 | 0.000 | 0.000 | 0.000 | 0.000 | 0.000 | 0.000 | 0.000 | 0.000 | 2.7 | 0.0163 |
| -0.2 | 0.000 | 0.054 | 0.000 | 0.000 | 0.000 | 0.001 | 0.000 | 0.000 | 0.000 | 0.000 | 0.000 | 0.001 | 9.41 | 0.0574 |
| 0.0 | 0.000 | 0.235 | 0.000 | 0.000 | 0.001 | 0.005 | 0.000 | 0.000 | 0.001 | 0.000 | 0.001 | 0.003 | 21.5 | 0.134 |
| 0.2 | 0.001 | 0.393 | 0.000 | 0.001 | 0.002 | 0.008 | 0.000 | 0.001 | 0.003 | 0.000 | 0.002 | 0.005 | 36.5 | 0.233 |
| 0.4 | 0.001 | 0.586 | 0.000 | 0.001 | 0.004 | 0.011 | 0.001 | 0.002 | 0.007 | 0.001 | 0.003 | 0.009 | 50.3 | 0.334 |
| 0.6 | 0.001 | 0.668 | 0.000 | 0.001 | 0.005 | 0.013 | 0.001 | 0.004 | 0.010 | 0.001 | 0.004 | 0.013 | 57.3 | 0.397 |
| 0.8 | 0.001 | 0.595 | 0.000 | 0.001 | 0.006 | 0.011 | 0.001 | 0.004 | 0.012 | 0.001 | 0.004 | 0.014 | 54.6 | 0.396 |
| 1.0 | 0.001 | 0.459 | 0.000 | 0.001 | 0.005 | 0.009 | 0.001 | 0.003 | 0.012 | 0.001 | 0.003 | 0.014 | 44.4 | 0.333 |
| 1.2 | 0.001 | 0.262 | 0.000 | 0.001 | 0.005 | 0.005 | 0.001 | 0.002 | 0.007 | 0.001 | 0.002 | 0.009 | 33.5 | 0.253 |
| 1.4 | 0.001 | 0.211 | 0.000 | 0.001 | 0.016 | 0.002 | 0.000 | 0.001 | 0.003 | 0.000 | 0.001 | 0.005 | 31.5 | 0.229 |
| 1.6 | 0.001 | 0.424 | 0.000 | 0.002 | 0.040 | 0.004 | 0.000 | 0.003 | 0.005 | 0.000 | 0.003 | 0.008 | 40.2 | 0.288 |
| 1.8 | 0.002 | 0.548 | 0.000 | 0.004 | 0.052 | 0.005 | 0.001 | 0.004 | 0.008 | 0.001 | 0.004 | 0.011 | 50.2 | 0.369 |
| 2.0 | 0.003 | 0.523 | 0.001 | 0.005 | 0.050 | 0.004 | 0.001 | 0.005 | 0.009 | 0.001 | 0.004 | 0.012 | 55.4 | 0.429 |
| 2.2 | 0.003 | 0.519 | 0.001 | 0.005 | 0.050 | 0.004 | 0.001 | 0.006 | 0.010 | 0.001 | 0.005 | 0.012 | 58 | 0.477 |
| 2.4 | 0.003 | 0.527 | 0.001 | 0.005 | 0.051 | 0.003 | 0.001 | 0.007 | 0.010 | 0.002 | 0.006 | 0.014 | 60.2 | 0.53 |
| 2.6 | 0.003 | 0.527 | 0.001 | 0.005 | 0.051 | 0.003 | 0.002 | 0.007 | 0.010 | 0.002 | 0.007 | 0.018 | 61.9 | 0.588 |
| 2.8 | 0.003 | 0.523 | 0.001 | 0.005 | 0.050 | 0.002 | 0.003 | 0.007 | 0.008 | 0.003 | 0.007 | 0.021 | 61.5 | 0.64 |
| 3.0 | 0.003 | 0.469 | 0.000 | 0.005 | 0.045 | 0.002 | 0.006 | 0.005 | 0.007 | 0.004 | 0.006 | 0.022 | 56.1 | 0.644 |
| 3.2 | 0.002 | 0.361 | 0.000 | 0.004 | 0.034 | 0.001 | 0.006 | 0.003 | 0.005 | 0.004 | 0.005 | 0.019 | 43.2 | 0.539 |
| 3.4 | 0.001 | 0.164 | 0.000 | 0.002 | 0.015 | 0.001 | 0.003 | 0.001 | 0.002 | 0.002 | 0.002 | 0.009 | 25.3 | 0.333 |
| 3.6 | 0.000 | 0.029 | 0.000 | 0.000 | 0.003 | 0.000 | 0.001 | 0.000 | 0.000 | 0.000 | 0.000 | 0.002 | 10.3 | 0.14 |
| 3.8 | 0.000 | 0.001 | 0.000 | 0.000 | 0.000 | 0.000 | 0.000 | 0.000 | 0.000 | 0.000 | 0.000 | 0.000 | 3.86 | 0.0511 |
| 4.0 | 0.000 | 0.003 | 0.000 | 0.001 | 0.000 | 0.000 | 0.000 | 0.000 | 0.000 | 0.000 | 0.000 | 0.000 | 7.09 | 0.0872 |
| 4.2 | 0.004 | 0.038 | 0.000 | 0.013 | 0.000 | 0.000 | 0.000 | 0.000 | 0.001 | 0.000 | 0.000 | 0.001 | 22.8 | 0.279 |
| 4.4 | 0.014 | 0.157 | 0.000 | 0.052 | 0.001 | 0.000 | 0.001 | 0.001 | 0.002 | 0.000 | 0.002 | 0.002 | 51.6 | 0.632 |
| 4.6 | 0.026 | 0.286 | 0.001 | 0.094 | 0.002 | 0.000 | 0.001 | 0.003 | 0.004 | 0.001 | 0.005 | 0.006 | 85.3 | 1.05 |
| 4.8 | 0.032 | 0.374 | 0.001 | 0.123 | 0.003 | 0.000 | 0.001 | 0.004 | 0.005 | 0.001 | 0.009 | 0.011 | 114 | 1.4 |
| 5.0 | 0.036 | 0.443 | 0.002 | 0.145 | 0.003 | 0.000 | 0.002 | 0.005 | 0.006 | 0.003 | 0.011 | 0.018 | 130 | 1.62 |
| 5.2 | 0.034 | 0.446 | 0.002 | 0.146 | 0.003 | 0.000 | 0.002 | 0.005 | 0.007 | 0.005 | 0.010 | 0.023 | 128 | 1.63 |
| 5.4 | 0.027 | 0.367 | 0.001 | 0.120 | 0.003 | 0.000 | 0.002 | 0.004 | 0.005 | 0.008 | 0.007 | 0.023 | 106 | 1.4 |
| 5.6 | 0.016 | 0.215 | 0.001 | 0.070 | 0.002 | 0.000 | 0.001 | 0.002 | 0.003 | 0.008 | 0.003 | 0.013 | 69.4 | 0.957 |
| 5.8 | 0.005 | 0.065 | 0.000 | 0.021 | 0.001 | 0.000 | 0.000 | 0.000 | 0.001 | 0.004 | 0.001 | 0.003 | 33.4 | 0.484 |
| 6.0 | 0.001 | 0.007 | 0.000 | 0.002 | 0.000 | 0.000 | 0.000 | 0.000 | 0.000 | 0.001 | 0.000 | 0.000 | 11 | 0.167 |
| 6.8 | 0.002 | 0.005 | 0.003 | 0.000 | 0.000 | 0.000 | 0.000 | 0.000 | 0.000 | 0.000 | 0.000 | 0.000 | 26.8 | 0.673 |
| 7.0 | 0.019 | 0.045 | 0.026 | 0.000 | 0.000 | 0.000 | 0.000 | 0.001 | 0.000 | 0.001 | 0.002 | 0.002 | 77.6 | 1.95 |
| 7.2 | 0.058 | 0.135 | 0.077 | 0.001 | 0.000 | 0.000 | 0.001 | 0.002 | 0.001 | 0.002 | 0.006 | 0.008 | 145 | 3.65 |
| 7.4 | 0.080 | 0.191 | 0.109 | 0.002 | 0.000 | 0.000 | 0.001 | 0.003 | 0.002 | 0.004 | 0.006 | 0.012 | 182 | 4.59 |
| 7.6 | 0.061 | 0.149 | 0.085 | 0.002 | 0.000 | 0.000 | 0.001 | 0.002 | 0.001 | 0.005 | 0.004 | 0.010 | 156 | 3.97 |
| 7.8 | 0.025 | 0.065 | 0.038 | 0.001 | 0.000 | 0.000 | 0.001 | 0.001 | 0.001 | 0.003 | 0.001 | 0.004 | 92.6 | 2.37 |
| 8.0 | 0.005 | 0.013 | 0.008 | 0.000 | 0.000 | 0.000 | 0.000 | 0.000 | 0.000 | 0.001 | 0.000 | 0.001 | 37.3 | 0.966 |
| 8.2 | 0.000 | 0.001 | 0.001 | 0.000 | 0.000 | 0.000 | 0.000 | 0.000 | 0.000 | 0.000 | 0.000 | 0.000 | 9.91 | 0.259 |
| 17.4 | 0.003 | 0.000 | 0.000 | 0.000 | 0.000 | 0.000 | 0.000 | 0.002 | 0.000 | 0.000 | 0.000 | 0.000 | 50.4 | 0.85 |
| 17.6 | 0.049 | 0.002 | 0.000 | 0.007 | 0.002 | 0.000 | 0.000 | 0.027 | 0.000 | 0.000 | 0.000 | 0.000 | 177 | 3.01 |
| 17.8 | 0.226 | 0.010 | 0.001 | 0.031 | 0.011 | 0.001 | 0.000 | 0.115 | 0.000 | 0.000 | 0.002 | 0.000 | 407 | 6.97 |
| 18.0 | 0.442 | 0.019 | 0.001 | 0.060 | 0.021 | 0.002 | 0.000 | 0.183 | 0.001 | 0.000 | 0.005 | 0.001 | 661 | 11.5 |
| 18.2 | 0.636 | 0.024 | 0.001 | 0.084 | 0.030 | 0.003 | 0.000 | 0.164 | 0.001 | 0.001 | 0.009 | 0.004 | 824 | 14.6 |
| 18.4 | 0.695 | 0.024 | 0.001 | 0.090 | 0.031 | 0.004 | 0.001 | 0.128 | 0.001 | 0.002 | 0.009 | 0.005 | 813 | 14.6 |
| 18.6 | 0.479 | 0.016 | 0.001 | 0.062 | 0.021 | 0.002 | 0.001 | 0.083 | 0.001 | 0.002 | 0.005 | 0.004 | 642 | 11.5 |
| 18.8 | 0.225 | 0.007 | 0.001 | 0.029 | 0.009 | 0.001 | 0.000 | 0.060 | 0.000 | 0.001 | 0.002 | 0.002 | 471 | 8.01 |
| 19.0 | 0.078 | 0.003 | 0.003 | 0.009 | 0.003 | 0.000 | 0.000 | 0.197 | 0.000 | 0.000 | 0.001 | 0.000 | 486 | 7.28 |
| 19.2 | 0.090 | 0.005 | 0.008 | 0.009 | 0.003 | 0.001 | 0.000 | 0.554 | 0.000 | 0.000 | 0.001 | 0.000 | 670 | 9.36 |
| 19.4 | 0.142 | 0.006 | 0.009 | 0.015 | 0.005 | 0.001 | 0.000 | 0.693 | 0.000 | 0.000 | 0.002 | 0.001 | 807 | 11.2 |
| 19.6 | 0.153 | 0.005 | 0.006 | 0.017 | 0.005 | 0.001 | 0.000 | 0.585 | 0.000 | 0.000 | 0.002 | 0.001 | 750 | 10.5 |
| 19.8 | 0.119 | 0.003 | 0.003 | 0.013 | 0.004 | 0.000 | 0.000 | 0.363 | 0.000 | 0.000 | 0.001 | 0.000 | 535 | 7.55 |
| 20.0 | 0.057 | 0.001 | 0.002 | 0.006 | 0.002 | 0.000 | 0.000 | 0.141 | 0.000 | 0.000 | 0.000 | 0.000 | 287 | 4.11 |
| 20.2 | 0.013 | 0.000 | 0.000 | 0.001 | 0.000 | 0.000 | 0.000 | 0.028 | 0.000 | 0.000 | 0.000 | 0.000 | 112 | 1.63 |
| 20.4 | 0.001 | 0.000 | 0.000 | 0.000 | 0.000 | 0.000 | 0.000 | 0.002 | 0.000 | 0.000 | 0.000 | 0.000 | 37.9 | 0.622 |
| 20.6 | 0.004 | 0.000 | 0.002 | 0.000 | 0.000 | 0.000 | 0.000 | 0.000 | 0.000 | 0.000 | 0.000 | 0.000 | 50.4 | 1.09 |
| 20.8 | 0.053 | 0.004 | 0.022 | 0.000 | 0.000 | 0.001 | 0.000 | 0.006 | 0.000 | 0.000 | 0.001 | 0.000 | 142 | 3.18 |
| 21.0 | 0.185 | 0.015 | 0.077 | 0.000 | 0.000 | 0.004 | 0.000 | 0.021 | 0.000 | 0.000 | 0.003 | 0.001 | 278 | 6.2 |
| 21.2 | 0.278 | 0.023 | 0.115 | 0.000 | 0.000 | 0.006 | 0.000 | 0.032 | 0.000 | 0.001 | 0.004 | 0.001 | 352 | 7.85 |
| 21.4 | 0.192 | 0.016 | 0.079 | 0.000 | 0.000 | 0.004 | 0.000 | 0.026 | 0.000 | 0.001 | 0.002 | 0.001 | 297 | 6.61 |
| 21.6 | 0.080 | 0.007 | 0.033 | 0.000 | 0.000 | 0.002 | 0.000 | 0.013 | 0.000 | 0.000 | 0.001 | 0.000 | 173 | 3.82 |
| 21.8 | 0.020 | 0.002 | 0.008 | 0.000 | 0.000 | 0.000 | 0.000 | 0.003 | 0.000 | 0.000 | 0.000 | 0.000 | 70.3 | 1.55 |
| 22.0 | 0.001 | 0.000 | 0.000 | 0.000 | 0.000 | 0.000 | 0.000 | 0.000 | 0.000 | 0.000 | 0.000 | 0.000 | 19.5 | 0.428 |
| 26.6 | 0.000 | 0.000 | 0.000 | 0.000 | 0.000 | 0.000 | 0.000 | 0.000 | 0.000 | 0.000 | 0.018 | 0.000 | 114 | 1.51 |
| 26.8 | 0.002 | 0.000 | 0.000 | 0.000 | 0.000 | 0.000 | 0.000 | 0.000 | 0.000 | 0.000 | 0.179 | 0.000 | 313 | 4.16 |
| 27.0 | 0.005 | 0.001 | 0.000 | 0.000 | 0.000 | 0.000 | 0.000 | 0.000 | 0.000 | 0.000 | 0.412 | 0.000 | 577 | 7.66 |
| 27.2 | 0.008 | 0.002 | 0.000 | 0.000 | 0.000 | 0.000 | 0.000 | 0.000 | 0.000 | 0.000 | 0.634 | 0.000 | 768 | 10.2 |
| 27.4 | 0.007 | 0.001 | 0.000 | 0.000 | 0.000 | 0.000 | 0.000 | 0.000 | 0.000 | 0.000 | 0.622 | 0.000 | 737 | 9.78 |
| 27.6 | 0.004 | 0.001 | 0.000 | 0.000 | 0.000 | 0.000 | 0.000 | 0.000 | 0.000 | 0.000 | 0.336 | 0.000 | 491 | 6.51 |
| 27.8 | 0.001 | 0.000 | 0.000 | 0.000 | 0.000 | 0.000 | 0.000 | 0.000 | 0.000 | 0.000 | 0.067 | 0.000 | 216 | 2.86 |
| 28.0 | 0.000 | 0.000 | 0.000 | 0.000 | 0.000 | 0.000 | 0.000 | 0.000 | 0.000 | 0.000 | 0.003 | 0.000 | 59.1 | 0.785 |

The peaks at 1.5 keV are below. A peak's place in LAK is the energy that has the same share of the electrons above it.

| Phase | Binding energy (eV) | In LAK (eV) | Height (b/eV per atom) | Made of |
| --- | --- | --- | --- | --- |
| F1-1 | 0.6 ± <0.1 | 0.6 | 57.3 | O p 85% |
| F1-1 | 2.7 ± <0.1 | 2.7 | 62.1 | O p 67% |
| F1-1 | 5.1 ± 0.1 | 5.2 | 131 | P p 34%, O s 28%, O p 26% |
| F1-1 | 7.4 ± 0.2 | 7.6 | 182 | P s 51%, O s 38% |
| F1-1 | 18.3 ± 0.5 | 18.8 | 843 | O s 77%, Ca p 19% |
| F1-1 | 19.4 ± 0.3 | 19.7 | 807 | Ca p 81%, O s 17% |
| F1-1 | 21.2 ± 0.4 | 21.6 | 352 | O s 65%, P s 26% |
| F1-1 | 27.3 ± 0.4 | 27.7 | 785 | Sc p 99% |

### Ca3P2O8, a competing phase

In r²SCAN, on a 3×4×3 mesh, the highest filled level is at 3.5517 eV. The settings and the last cycles are below, and then, as a sample of VASP's projections, those of the highest filled band at the first k-point. The atoms are 56 O, 14 P, 21 Ca, in that order.

```
ENCUT = 500
ISMEAR = 0
SIGMA = 0.03
METAGGA = R2SCAN
LORBIT = 1
RWIGS = 0.85 1.1 1.45

       N       E                     dE             d eps       ncg     rms          rms(c)
DAV:   6    -0.100012069220E+04   -0.42927E-03   -0.27831E-03 22240   0.211E-01    0.691E-02
DAV:   7    -0.100012069270E+04   -0.50019E-06   -0.14127E-04 12616   0.487E-02
   1 F= -.10001207E+04 E0= -.10001207E+04  d E =-.119301E-33

band   308 # energy    3.54946242 # occ.  2.00000000
ion      s     py     pz     px    dxy    dyz    dz2    dxz  x2-y2    tot
    1  0.000  0.000  0.000  0.000  0.000  0.000  0.000  0.000  0.000  0.000
    2  0.000  0.000  0.000  0.000  0.000  0.000  0.000  0.000  0.000  0.000
    3  0.000  0.000  0.000  0.000  0.000  0.000  0.000  0.000  0.000  0.000
    4  0.000  0.000  0.000  0.000  0.000  0.000  0.000  0.000  0.000  0.000
    5  0.000  0.000  0.000  0.000  0.000  0.000  0.000  0.000  0.000  0.000
    6  0.000  0.000  0.000  0.000  0.000  0.000  0.000  0.000  0.000  0.000
    7  0.000  0.001  0.000  0.001  0.000  0.000  0.000  0.000  0.000  0.002
    8  0.000  0.000  0.000  0.002  0.000  0.000  0.000  0.000  0.000  0.002
    9  0.000  0.000  0.000  0.000  0.000  0.000  0.000  0.000  0.000  0.000
   10  0.000  0.001  0.000  0.000  0.000  0.000  0.000  0.000  0.000  0.002
   11  0.000  0.002  0.018  0.022  0.000  0.000  0.000  0.000  0.000  0.042
   12  0.000  0.006  0.019  0.039  0.000  0.000  0.000  0.000  0.000  0.065
   13  0.000  0.023  0.018  0.001  0.000  0.000  0.000  0.000  0.000  0.042
   14  0.000  0.017  0.020  0.028  0.000  0.000  0.000  0.000  0.000  0.065
   15  0.000  0.051  0.002  0.000  0.000  0.000  0.000  0.000  0.000  0.053
   16  0.000  0.044  0.019  0.001  0.000  0.000  0.000  0.000  0.000  0.065
   17  0.000  0.011  0.018  0.013  0.000  0.000  0.000  0.000  0.000  0.042
   18  0.000  0.001  0.001  0.002  0.000  0.000  0.000  0.000  0.000  0.004
   19  0.000  0.006  0.000  0.000  0.000  0.000  0.000  0.000  0.000  0.006
   20  0.000  0.011  0.002  0.041  0.000  0.000  0.000  0.000  0.000  0.053
   21  0.000  0.015  0.002  0.036  0.000  0.000  0.000  0.000  0.000  0.053
   22  0.000  0.004  0.001  0.000  0.000  0.000  0.000  0.000  0.000  0.004
   23  0.000  0.000  0.000  0.005  0.000  0.000  0.000  0.000  0.000  0.006
   24  0.000  0.000  0.000  0.000  0.000  0.000  0.000  0.000  0.000  0.001
   25  0.000  0.000  0.000  0.000  0.000  0.000  0.000  0.000  0.000  0.001
   26  0.000  0.000  0.000  0.000  0.000  0.000  0.000  0.000  0.000  0.000
   27  0.000  0.000  0.000  0.000  0.000  0.000  0.000  0.000  0.000  0.000
   28  0.000  0.001  0.001  0.003  0.000  0.000  0.000  0.000  0.000  0.004
   29  0.000  0.003  0.000  0.003  0.000  0.000  0.000  0.000  0.000  0.006
   30  0.000  0.000  0.000  0.000  0.000  0.000  0.000  0.000  0.000  0.000
   31  0.000  0.000  0.000  0.000  0.000  0.000  0.000  0.000  0.000  0.001
   32  0.000  0.000  0.000  0.000  0.000  0.000  0.000  0.000  0.000  0.001
   33  0.000  0.000  0.000  0.003  0.000  0.000  0.000  0.000  0.000  0.003
   34  0.000  0.000  0.000  0.000  0.000  0.000  0.000  0.000  0.000  0.000
   35  0.000  0.003  0.000  0.000  0.000  0.000  0.000  0.000  0.000  0.003
   36  0.000  0.000  0.000  0.000  0.000  0.000  0.000  0.000  0.000  0.001
   37  0.000  0.000  0.000  0.000  0.000  0.000  0.000  0.000  0.000  0.001
   38  0.000  0.002  0.006  0.000  0.000  0.000  0.000  0.000  0.000  0.008
   39  0.000  0.000  0.002  0.002  0.000  0.000  0.000  0.000  0.000  0.004
   40  0.000  0.000  0.000  0.000  0.000  0.000  0.000  0.000  0.000  0.000
   41  0.000  0.002  0.000  0.001  0.000  0.000  0.000  0.000  0.000  0.003
   42  0.000  0.001  0.006  0.001  0.000  0.000  0.000  0.000  0.000  0.008
   43  0.000  0.002  0.002  0.000  0.000  0.000  0.000  0.000  0.000  0.004
   44  0.000  0.000  0.006  0.002  0.000  0.000  0.000  0.000  0.000  0.008
   45  0.000  0.001  0.002  0.001  0.000  0.000  0.000  0.000  0.000  0.004
   46  0.000  0.000  0.000  0.000  0.000  0.000  0.000  0.000  0.000  0.000
   47  0.000  0.000  0.000  0.000  0.000  0.000  0.000  0.000  0.000  0.001
   48  0.000  0.029  0.001  0.016  0.000  0.000  0.000  0.000  0.000  0.045
   49  0.000  0.001  0.001  0.044  0.000  0.000  0.000  0.000  0.000  0.045
   50  0.000  0.000  0.000  0.000  0.000  0.000  0.000  0.000  0.000  0.000
   51  0.000  0.037  0.001  0.007  0.000  0.000  0.000  0.000  0.000  0.045
   52  0.000  0.000  0.000  0.000  0.000  0.000  0.000  0.000  0.000  0.001
   53  0.000  0.000  0.000  0.000  0.000  0.000  0.000  0.000  0.000  0.001
   54  0.000  0.000  0.000  0.000  0.000  0.000  0.000  0.000  0.000  0.001
   55  0.000  0.000  0.000  0.000  0.000  0.000  0.000  0.000  0.000  0.001
   56  0.000  0.000  0.000  0.000  0.000  0.000  0.000  0.000  0.000  0.001
   57  0.000  0.000  0.000  0.000  0.000  0.000  0.000  0.000  0.000  0.000
   58  0.000  0.000  0.000  0.000  0.000  0.000  0.000  0.000  0.000  0.000
   59  0.000  0.000  0.000  0.000  0.000  0.000  0.000  0.000  0.000  0.000
   60  0.000  0.000  0.000  0.000  0.000  0.000  0.000  0.000  0.000  0.000
   61  0.000  0.000  0.000  0.000  0.000  0.000  0.000  0.000  0.000  0.001
   62  0.000  0.000  0.000  0.000  0.000  0.000  0.000  0.000  0.000  0.001
   63  0.000  0.000  0.000  0.000  0.000  0.000  0.000  0.000  0.000  0.001
   64  0.000  0.000  0.000  0.000  0.000  0.000  0.000  0.000  0.000  0.000
   65  0.000  0.000  0.000  0.000  0.000  0.000  0.000  0.000  0.000  0.000
   66  0.000  0.000  0.000  0.000  0.000  0.000  0.000  0.000  0.000  0.000
   67  0.000  0.000  0.000  0.000  0.000  0.000  0.000  0.000  0.000  0.000
   68  0.000  0.000  0.000  0.000  0.000  0.000  0.000  0.000  0.000  0.000
   69  0.000  0.000  0.000  0.000  0.000  0.000  0.000  0.000  0.000  0.000
   70  0.000  0.000  0.000  0.000  0.000  0.000  0.000  0.000  0.000  0.000
   71  0.000  0.000  0.000  0.000  0.000  0.000  0.000  0.000  0.000  0.000
   72  0.000  0.000  0.000  0.000  0.000  0.000  0.000  0.000  0.000  0.001
   73  0.000  0.000  0.000  0.000  0.000  0.000  0.000  0.000  0.000  0.001
   74  0.000  0.000  0.000  0.000  0.000  0.000  0.000  0.000  0.000  0.001
   75  0.000  0.000  0.000  0.000  0.000  0.000  0.001  0.000  0.000  0.002
   76  0.000  0.000  0.000  0.000  0.000  0.000  0.001  0.001  0.000  0.002
   77  0.000  0.000  0.000  0.000  0.000  0.000  0.000  0.000  0.000  0.000
   78  0.000  0.000  0.000  0.000  0.000  0.001  0.001  0.000  0.000  0.002
   79  0.000  0.000  0.000  0.000  0.000  0.000  0.000  0.000  0.000  0.000
   80  0.000  0.000  0.000  0.000  0.000  0.000  0.000  0.000  0.000  0.000
   81  0.000  0.000  0.000  0.000  0.000  0.000  0.000  0.000  0.000  0.000
   82  0.000  0.000  0.000  0.000  0.000  0.000  0.000  0.000  0.000  0.000
   83  0.000  0.000  0.000  0.000  0.000  0.000  0.000  0.000  0.000  0.001
   84  0.000  0.000  0.000  0.000  0.000  0.000  0.000  0.000  0.000  0.000
   85  0.000  0.000  0.000  0.000  0.000  0.000  0.000  0.000  0.000  0.001
   86  0.000  0.000  0.000  0.000  0.000  0.000  0.000  0.000  0.000  0.001
   87  0.000  0.000  0.000  0.000  0.001  0.000  0.000  0.000  0.003  0.004
   88  0.000  0.000  0.000  0.000  0.001  0.000  0.000  0.000  0.002  0.004
   89  0.000  0.000  0.000  0.000  0.003  0.000  0.000  0.000  0.000  0.004
   90  0.000  0.000  0.000  0.000  0.000  0.000  0.000  0.000  0.000  0.000
   91  0.000  0.000  0.000  0.000  0.000  0.000  0.000  0.000  0.000  0.000
tot    0.002  0.279  0.150  0.280  0.006  0.003  0.004  0.003  0.006  0.734
```

In LAK, on a 3×4×3 mesh, the highest filled level is at 3.6234 eV. The settings and the last cycles are below, and then, as a sample of VASP's projections, those of the highest filled band at the first k-point. The atoms are 56 O, 14 P, 21 Ca, in that order.

```
ENCUT = 500
ISMEAR = 0
SIGMA = 0.03
METAGGA = LAK
LORBIT = 1
RWIGS = 0.85 1.1 1.45

       N       E                     dE             d eps       ncg     rms          rms(c)
DAV:   7    -0.666323703037E+03    0.13754E-03   -0.10367E-03 21696   0.140E-01    0.140E-01
DAV:   8    -0.666323765735E+03   -0.62698E-04   -0.34407E-04 14632   0.631E-02
   1 F= -.66632377E+03 E0= -.66632377E+03  d E =-.281298E-37

band   308 # energy    3.62107874 # occ.  2.00000000
ion      s     py     pz     px    dxy    dyz    dz2    dxz  x2-y2    tot
    1  0.000  0.000  0.000  0.000  0.000  0.000  0.000  0.000  0.000  0.000
    2  0.000  0.000  0.000  0.000  0.000  0.000  0.000  0.000  0.000  0.000
    3  0.000  0.000  0.000  0.000  0.000  0.000  0.000  0.000  0.000  0.000
    4  0.000  0.000  0.000  0.000  0.000  0.000  0.000  0.000  0.000  0.000
    5  0.000  0.000  0.000  0.000  0.000  0.000  0.000  0.000  0.000  0.000
    6  0.000  0.000  0.000  0.000  0.000  0.000  0.000  0.000  0.000  0.000
    7  0.000  0.001  0.000  0.001  0.000  0.000  0.000  0.000  0.000  0.002
    8  0.000  0.000  0.000  0.001  0.000  0.000  0.000  0.000  0.000  0.002
    9  0.000  0.000  0.000  0.000  0.000  0.000  0.000  0.000  0.000  0.000
   10  0.000  0.001  0.000  0.000  0.000  0.000  0.000  0.000  0.000  0.002
   11  0.000  0.002  0.018  0.022  0.000  0.000  0.000  0.000  0.000  0.042
   12  0.000  0.006  0.020  0.038  0.000  0.000  0.000  0.000  0.000  0.065
   13  0.000  0.023  0.018  0.001  0.000  0.000  0.000  0.000  0.000  0.042
   14  0.000  0.017  0.020  0.028  0.000  0.000  0.000  0.000  0.000  0.065
   15  0.000  0.052  0.002  0.000  0.000  0.000  0.000  0.000  0.000  0.054
   16  0.000  0.044  0.020  0.001  0.000  0.000  0.000  0.000  0.000  0.065
   17  0.000  0.011  0.018  0.013  0.000  0.000  0.000  0.000  0.000  0.042
   18  0.000  0.001  0.001  0.002  0.000  0.000  0.000  0.000  0.000  0.005
   19  0.000  0.006  0.000  0.000  0.000  0.000  0.000  0.000  0.000  0.006
   20  0.000  0.011  0.002  0.041  0.000  0.000  0.000  0.000  0.000  0.054
   21  0.000  0.015  0.002  0.037  0.000  0.000  0.000  0.000  0.000  0.054
   22  0.000  0.004  0.001  0.000  0.000  0.000  0.000  0.000  0.000  0.005
   23  0.000  0.000  0.000  0.005  0.000  0.000  0.000  0.000  0.000  0.006
   24  0.000  0.000  0.000  0.000  0.000  0.000  0.000  0.000  0.000  0.000
   25  0.000  0.000  0.000  0.000  0.000  0.000  0.000  0.000  0.000  0.001
   26  0.000  0.000  0.000  0.000  0.000  0.000  0.000  0.000  0.000  0.000
   27  0.000  0.000  0.000  0.000  0.000  0.000  0.000  0.000  0.000  0.000
   28  0.000  0.000  0.001  0.003  0.000  0.000  0.000  0.000  0.000  0.005
   29  0.000  0.003  0.000  0.003  0.000  0.000  0.000  0.000  0.000  0.006
   30  0.000  0.000  0.000  0.000  0.000  0.000  0.000  0.000  0.000  0.000
   31  0.000  0.000  0.000  0.000  0.000  0.000  0.000  0.000  0.000  0.001
   32  0.000  0.000  0.000  0.000  0.000  0.000  0.000  0.000  0.000  0.000
   33  0.000  0.000  0.000  0.003  0.000  0.000  0.000  0.000  0.000  0.003
   34  0.000  0.000  0.000  0.000  0.000  0.000  0.000  0.000  0.000  0.000
   35  0.000  0.003  0.000  0.000  0.000  0.000  0.000  0.000  0.000  0.003
   36  0.000  0.000  0.000  0.000  0.000  0.000  0.000  0.000  0.000  0.001
   37  0.000  0.000  0.000  0.000  0.000  0.000  0.000  0.000  0.000  0.000
   38  0.000  0.002  0.006  0.000  0.000  0.000  0.000  0.000  0.000  0.008
   39  0.000  0.000  0.002  0.002  0.000  0.000  0.000  0.000  0.000  0.004
   40  0.000  0.000  0.000  0.000  0.000  0.000  0.000  0.000  0.000  0.000
   41  0.000  0.002  0.000  0.001  0.000  0.000  0.000  0.000  0.000  0.003
   42  0.000  0.001  0.006  0.001  0.000  0.000  0.000  0.000  0.000  0.008
   43  0.000  0.002  0.002  0.000  0.000  0.000  0.000  0.000  0.000  0.004
   44  0.000  0.000  0.006  0.002  0.000  0.000  0.000  0.000  0.000  0.008
   45  0.000  0.001  0.002  0.001  0.000  0.000  0.000  0.000  0.000  0.004
   46  0.000  0.000  0.000  0.000  0.000  0.000  0.000  0.000  0.000  0.000
   47  0.000  0.000  0.000  0.000  0.000  0.000  0.000  0.000  0.000  0.001
   48  0.000  0.028  0.001  0.015  0.000  0.000  0.000  0.000  0.000  0.044
   49  0.000  0.001  0.001  0.043  0.000  0.000  0.000  0.000  0.000  0.044
   50  0.000  0.000  0.000  0.000  0.000  0.000  0.000  0.000  0.000  0.000
   51  0.000  0.037  0.001  0.007  0.000  0.000  0.000  0.000  0.000  0.044
   52  0.000  0.000  0.000  0.000  0.000  0.000  0.000  0.000  0.000  0.001
   53  0.000  0.000  0.000  0.000  0.000  0.000  0.000  0.000  0.000  0.001
   54  0.000  0.000  0.000  0.000  0.000  0.000  0.000  0.000  0.000  0.001
   55  0.000  0.000  0.000  0.000  0.000  0.000  0.000  0.000  0.000  0.001
   56  0.000  0.000  0.000  0.000  0.000  0.000  0.000  0.000  0.000  0.001
   57  0.000  0.000  0.000  0.000  0.000  0.000  0.000  0.000  0.000  0.000
   58  0.000  0.000  0.000  0.000  0.000  0.000  0.000  0.000  0.000  0.000
   59  0.000  0.000  0.000  0.000  0.000  0.000  0.000  0.000  0.000  0.000
   60  0.000  0.000  0.000  0.000  0.000  0.000  0.000  0.000  0.000  0.000
   61  0.000  0.000  0.000  0.000  0.000  0.000  0.000  0.000  0.000  0.001
   62  0.000  0.000  0.000  0.000  0.000  0.000  0.000  0.000  0.000  0.001
   63  0.000  0.000  0.000  0.000  0.000  0.000  0.000  0.000  0.000  0.001
   64  0.000  0.000  0.000  0.000  0.000  0.000  0.000  0.000  0.000  0.000
   65  0.000  0.000  0.000  0.000  0.000  0.000  0.000  0.000  0.000  0.000
   66  0.000  0.000  0.000  0.000  0.000  0.000  0.000  0.000  0.000  0.000
   67  0.000  0.000  0.000  0.000  0.000  0.000  0.000  0.000  0.000  0.000
   68  0.000  0.000  0.000  0.000  0.000  0.000  0.000  0.000  0.000  0.000
   69  0.000  0.000  0.000  0.000  0.000  0.000  0.000  0.000  0.000  0.000
   70  0.000  0.000  0.000  0.000  0.000  0.000  0.000  0.000  0.000  0.000
   71  0.000  0.000  0.000  0.000  0.000  0.000  0.000  0.000  0.000  0.000
   72  0.000  0.000  0.000  0.000  0.000  0.000  0.000  0.000  0.000  0.001
   73  0.000  0.000  0.000  0.000  0.000  0.000  0.000  0.000  0.000  0.001
   74  0.000  0.000  0.000  0.000  0.000  0.000  0.000  0.000  0.000  0.001
   75  0.000  0.000  0.000  0.000  0.000  0.000  0.001  0.000  0.000  0.002
   76  0.000  0.000  0.000  0.000  0.000  0.000  0.001  0.001  0.000  0.002
   77  0.000  0.000  0.000  0.000  0.000  0.000  0.000  0.000  0.000  0.000
   78  0.000  0.000  0.000  0.000  0.000  0.001  0.001  0.000  0.000  0.002
   79  0.000  0.000  0.000  0.000  0.000  0.000  0.000  0.000  0.000  0.000
   80  0.000  0.000  0.000  0.000  0.000  0.000  0.000  0.000  0.000  0.000
   81  0.000  0.000  0.000  0.000  0.000  0.000  0.000  0.000  0.000  0.000
   82  0.000  0.000  0.000  0.000  0.000  0.000  0.000  0.000  0.000  0.000
   83  0.000  0.000  0.000  0.000  0.000  0.000  0.000  0.000  0.000  0.001
   84  0.000  0.000  0.000  0.000  0.000  0.000  0.000  0.000  0.000  0.000
   85  0.000  0.000  0.000  0.000  0.000  0.000  0.000  0.000  0.000  0.001
   86  0.000  0.000  0.000  0.000  0.000  0.000  0.000  0.000  0.000  0.001
   87  0.000  0.000  0.000  0.000  0.001  0.000  0.000  0.000  0.003  0.004
   88  0.000  0.000  0.000  0.000  0.001  0.000  0.000  0.000  0.002  0.004
   89  0.000  0.000  0.000  0.000  0.003  0.000  0.000  0.000  0.000  0.004
   90  0.000  0.000  0.000  0.000  0.000  0.000  0.000  0.000  0.000  0.000
   91  0.000  0.000  0.000  0.000  0.000  0.000  0.000  0.000  0.000  0.000
tot    0.002  0.279  0.150  0.279  0.006  0.003  0.004  0.003  0.006  0.732
```

The filled states of r²SCAN, per eV and atom, summed from VASP's projections with a Gaussian of standard deviation 0.15 eV, and the two spectra in barns per eV and atom, are below. Rows with next to no filled states are left out.

| Binding energy (eV) | O s | O p | P s | P p | P d | Ca s | Ca p | Ca d | At 1.5 keV | At 6 keV |
| --- | --- | --- | --- | --- | --- | --- | --- | --- | --- | --- |
| -0.4 | 0.000 | 0.002 | 0.000 | 0.000 | 0.000 | 0.000 | 0.000 | 0.000 | 2.76 | 0.017 |
| -0.2 | 0.000 | 0.047 | 0.000 | 0.000 | 0.000 | 0.000 | 0.000 | 0.001 | 10.4 | 0.0648 |
| 0.0 | 0.000 | 0.265 | 0.000 | 0.000 | 0.001 | 0.001 | 0.002 | 0.006 | 24.8 | 0.154 |
| 0.2 | 0.000 | 0.498 | 0.000 | 0.000 | 0.002 | 0.001 | 0.004 | 0.011 | 40.4 | 0.253 |
| 0.4 | 0.001 | 0.586 | 0.000 | 0.001 | 0.003 | 0.001 | 0.005 | 0.015 | 51.6 | 0.326 |
| 0.6 | 0.001 | 0.658 | 0.000 | 0.001 | 0.005 | 0.002 | 0.006 | 0.020 | 56 | 0.359 |
| 0.8 | 0.001 | 0.631 | 0.000 | 0.001 | 0.005 | 0.002 | 0.006 | 0.023 | 51.6 | 0.333 |
| 1.0 | 0.000 | 0.398 | 0.000 | 0.001 | 0.005 | 0.001 | 0.004 | 0.016 | 40 | 0.259 |
| 1.2 | 0.000 | 0.227 | 0.000 | 0.000 | 0.014 | 0.000 | 0.003 | 0.007 | 31.7 | 0.205 |
| 1.4 | 0.001 | 0.351 | 0.000 | 0.001 | 0.033 | 0.000 | 0.005 | 0.009 | 32.8 | 0.216 |
| 1.6 | 0.001 | 0.403 | 0.000 | 0.002 | 0.039 | 0.001 | 0.006 | 0.011 | 37.8 | 0.261 |
| 1.8 | 0.001 | 0.398 | 0.000 | 0.002 | 0.038 | 0.001 | 0.006 | 0.012 | 42.8 | 0.314 |
| 2.0 | 0.002 | 0.468 | 0.000 | 0.004 | 0.045 | 0.002 | 0.008 | 0.015 | 49.2 | 0.38 |
| 2.2 | 0.002 | 0.522 | 0.000 | 0.006 | 0.052 | 0.002 | 0.011 | 0.016 | 56.3 | 0.46 |
| 2.4 | 0.002 | 0.570 | 0.000 | 0.007 | 0.057 | 0.004 | 0.014 | 0.018 | 61.7 | 0.545 |
| 2.6 | 0.002 | 0.561 | 0.000 | 0.007 | 0.055 | 0.006 | 0.014 | 0.018 | 62.9 | 0.617 |
| 2.8 | 0.002 | 0.512 | 0.000 | 0.007 | 0.050 | 0.009 | 0.012 | 0.015 | 57.8 | 0.638 |
| 3.0 | 0.002 | 0.366 | 0.000 | 0.005 | 0.036 | 0.010 | 0.008 | 0.010 | 46.2 | 0.572 |
| 3.2 | 0.001 | 0.228 | 0.000 | 0.003 | 0.022 | 0.008 | 0.004 | 0.006 | 30.8 | 0.421 |
| 3.4 | 0.000 | 0.091 | 0.000 | 0.001 | 0.009 | 0.004 | 0.002 | 0.002 | 16.1 | 0.235 |
| 3.6 | 0.000 | 0.012 | 0.000 | 0.000 | 0.001 | 0.001 | 0.000 | 0.000 | 6.33 | 0.0952 |
| 3.8 | 0.000 | 0.001 | 0.000 | 0.000 | 0.000 | 0.000 | 0.000 | 0.000 | 4.98 | 0.0649 |
| 4.0 | 0.001 | 0.014 | 0.000 | 0.005 | 0.000 | 0.000 | 0.000 | 0.000 | 16 | 0.193 |
| 4.2 | 0.010 | 0.111 | 0.000 | 0.037 | 0.001 | 0.001 | 0.002 | 0.003 | 43.4 | 0.522 |
| 4.4 | 0.026 | 0.284 | 0.000 | 0.095 | 0.002 | 0.001 | 0.004 | 0.007 | 80.9 | 0.973 |
| 4.6 | 0.036 | 0.399 | 0.001 | 0.134 | 0.002 | 0.002 | 0.007 | 0.010 | 113 | 1.36 |
| 4.8 | 0.039 | 0.441 | 0.001 | 0.147 | 0.002 | 0.003 | 0.010 | 0.012 | 129 | 1.57 |
| 5.0 | 0.039 | 0.440 | 0.002 | 0.146 | 0.001 | 0.004 | 0.011 | 0.014 | 125 | 1.54 |
| 5.2 | 0.030 | 0.346 | 0.001 | 0.115 | 0.001 | 0.005 | 0.008 | 0.012 | 99.2 | 1.25 |
| 5.4 | 0.015 | 0.179 | 0.001 | 0.060 | 0.001 | 0.003 | 0.004 | 0.006 | 60.7 | 0.775 |
| 5.6 | 0.004 | 0.044 | 0.000 | 0.015 | 0.000 | 0.001 | 0.001 | 0.002 | 26.6 | 0.344 |
| 5.8 | 0.000 | 0.004 | 0.000 | 0.001 | 0.000 | 0.000 | 0.000 | 0.000 | 7.81 | 0.103 |
| 6.4 | 0.000 | 0.001 | 0.001 | 0.000 | 0.000 | 0.000 | 0.000 | 0.000 | 13.2 | 0.333 |
| 6.6 | 0.008 | 0.018 | 0.011 | 0.000 | 0.000 | 0.000 | 0.001 | 0.001 | 46.7 | 1.18 |
| 6.8 | 0.038 | 0.082 | 0.049 | 0.000 | 0.000 | 0.001 | 0.003 | 0.002 | 105 | 2.65 |
| 7.0 | 0.070 | 0.152 | 0.090 | 0.001 | 0.000 | 0.002 | 0.005 | 0.004 | 159 | 4.01 |
| 7.2 | 0.076 | 0.167 | 0.099 | 0.001 | 0.000 | 0.002 | 0.006 | 0.004 | 167 | 4.21 |
| 7.4 | 0.043 | 0.098 | 0.059 | 0.001 | 0.000 | 0.002 | 0.003 | 0.002 | 122 | 3.11 |
| 7.6 | 0.016 | 0.038 | 0.023 | 0.000 | 0.000 | 0.001 | 0.001 | 0.001 | 64.5 | 1.64 |
| 7.8 | 0.004 | 0.010 | 0.006 | 0.000 | 0.000 | 0.000 | 0.000 | 0.000 | 25 | 0.641 |
| 8.0 | 0.000 | 0.001 | 0.001 | 0.000 | 0.000 | 0.000 | 0.000 | 0.000 | 7.01 | 0.181 |
| 17.0 | 0.002 | 0.000 | 0.000 | 0.000 | 0.000 | 0.000 | 0.002 | 0.000 | 23.5 | 0.375 |
| 17.2 | 0.019 | 0.001 | 0.000 | 0.003 | 0.001 | 0.000 | 0.018 | 0.000 | 83.6 | 1.35 |
| 17.4 | 0.076 | 0.004 | 0.000 | 0.010 | 0.004 | 0.000 | 0.064 | 0.000 | 215 | 3.53 |
| 17.6 | 0.210 | 0.010 | 0.000 | 0.029 | 0.010 | 0.000 | 0.139 | 0.000 | 423 | 7.03 |
| 17.8 | 0.394 | 0.018 | 0.000 | 0.054 | 0.019 | 0.000 | 0.216 | 0.001 | 653 | 11 |
| 18.0 | 0.540 | 0.023 | 0.001 | 0.074 | 0.025 | 0.001 | 0.247 | 0.001 | 807 | 13.8 |
| 18.2 | 0.599 | 0.024 | 0.001 | 0.081 | 0.027 | 0.001 | 0.217 | 0.002 | 799 | 13.8 |
| 18.4 | 0.425 | 0.016 | 0.001 | 0.057 | 0.019 | 0.001 | 0.136 | 0.001 | 634 | 10.9 |
| 18.6 | 0.169 | 0.006 | 0.001 | 0.022 | 0.007 | 0.001 | 0.100 | 0.001 | 486 | 7.85 |
| 18.8 | 0.066 | 0.004 | 0.006 | 0.007 | 0.002 | 0.000 | 0.269 | 0.000 | 556 | 7.98 |
| 19.0 | 0.076 | 0.006 | 0.013 | 0.006 | 0.002 | 0.000 | 0.659 | 0.000 | 847 | 11.5 |
| 19.2 | 0.101 | 0.006 | 0.013 | 0.009 | 0.002 | 0.000 | 1.036 | 0.000 | 1150 | 15.3 |
| 19.4 | 0.136 | 0.005 | 0.009 | 0.013 | 0.004 | 0.000 | 1.099 | 0.000 | 1260 | 16.9 |
| 19.6 | 0.171 | 0.004 | 0.006 | 0.018 | 0.005 | 0.000 | 0.895 | 0.000 | 1140 | 15.5 |
| 19.8 | 0.170 | 0.003 | 0.004 | 0.018 | 0.005 | 0.000 | 0.624 | 0.000 | 862 | 11.9 |
| 20.0 | 0.110 | 0.002 | 0.002 | 0.012 | 0.004 | 0.000 | 0.329 | 0.000 | 527 | 7.4 |
| 20.2 | 0.032 | 0.001 | 0.001 | 0.003 | 0.001 | 0.000 | 0.084 | 0.000 | 255 | 3.62 |
| 20.4 | 0.007 | 0.000 | 0.001 | 0.000 | 0.000 | 0.000 | 0.037 | 0.000 | 139 | 1.99 |
| 20.6 | 0.018 | 0.001 | 0.005 | 0.001 | 0.000 | 0.000 | 0.125 | 0.000 | 146 | 2.25 |
| 20.8 | 0.044 | 0.003 | 0.016 | 0.001 | 0.000 | 0.000 | 0.101 | 0.000 | 192 | 3.4 |
| 21.0 | 0.116 | 0.009 | 0.045 | 0.000 | 0.000 | 0.000 | 0.041 | 0.000 | 258 | 5.17 |
| 21.2 | 0.204 | 0.016 | 0.081 | 0.000 | 0.000 | 0.001 | 0.051 | 0.000 | 331 | 7 |
| 21.4 | 0.243 | 0.019 | 0.097 | 0.000 | 0.000 | 0.001 | 0.062 | 0.000 | 333 | 7.12 |
| 21.6 | 0.121 | 0.009 | 0.049 | 0.000 | 0.000 | 0.000 | 0.034 | 0.000 | 226 | 4.83 |
| 21.8 | 0.017 | 0.001 | 0.007 | 0.000 | 0.000 | 0.000 | 0.005 | 0.000 | 95.4 | 2.04 |
| 22.0 | 0.001 | 0.000 | 0.000 | 0.000 | 0.000 | 0.000 | 0.000 | 0.000 | 24 | 0.511 |

The peaks at 1.5 keV are below. A peak's place in LAK is the energy that has the same share of the electrons above it.

| Phase | Binding energy (eV) | In LAK (eV) | Height (b/eV per atom) | Made of |
| --- | --- | --- | --- | --- |
| Ca3P2O8 | 0.6 ± <0.1 | 0.6 | 56 | O p 88% |
| Ca3P2O8 | 2.5 ± <0.1 | 2.5 | 63 | O p 71%, Ca p 13% |
| Ca3P2O8 | 4.9 ± 0.1 | 5.0 | 129 | P p 35%, O s 31%, O p 26% |
| Ca3P2O8 | 7.1 ± 0.2 | 7.3 | 170 | P s 51%, O s 40% |
| Ca3P2O8 | 18.1 ± 0.5 | 18.6 | 826 | O s 68%, Ca p 29% |
| Ca3P2O8 | 19.4 ± 0.3 | 19.7 | 1260 | Ca p 87%, O s 12% |
| Ca3P2O8 | 21.3 ± 0.4 | 21.7 | 346 | O s 59%, P s 23%, Ca p 17% |

### ScPO4, a competing phase

In r²SCAN, on a 6×6×6 mesh, the highest filled level is at 4.6912 eV. The settings and the last cycles are below, and then, as a sample of VASP's projections, those of the highest filled band at the first k-point. The atoms are 8 O, 2 P, 2 Sc, in that order.

```
ENCUT = 500
ISMEAR = 0
SIGMA = 0.03
METAGGA = R2SCAN
LORBIT = 1
RWIGS = 0.85 1.1 1.45

       N       E                     dE             d eps       ncg     rms          rms(c)
DAV:   6    -0.131823887995E+03   -0.11343E-04   -0.19338E-04  4952   0.145E-01    0.266E-02
DAV:   7    -0.131823884478E+03    0.35170E-05   -0.82049E-06  2696   0.498E-02
   1 F= -.13182388E+03 E0= -.13182388E+03  d E =-.359996E-36

band    40 # energy    4.69115012 # occ.  2.00000000
ion      s     py     pz     px    dxy    dyz    dz2    dxz  x2-y2  fy3x2   fxyz   fyz2    fz3   fxz2   fzx2    fx3    tot
    1  0.000  0.000  0.000  0.094  0.000  0.000  0.000  0.000  0.000  0.000  0.000  0.000  0.000  0.000  0.000  0.000  0.094
    2  0.000  0.094  0.000  0.000  0.000  0.000  0.000  0.000  0.000  0.000  0.000  0.000  0.000  0.000  0.000  0.000  0.094
    3  0.000  0.094  0.000  0.000  0.000  0.000  0.000  0.000  0.000  0.000  0.000  0.000  0.000  0.000  0.000  0.000  0.094
    4  0.000  0.000  0.000  0.094  0.000  0.000  0.000  0.000  0.000  0.000  0.000  0.000  0.000  0.000  0.000  0.000  0.094
    5  0.000  0.094  0.000  0.000  0.000  0.000  0.000  0.000  0.000  0.000  0.000  0.000  0.000  0.000  0.000  0.000  0.094
    6  0.000  0.000  0.000  0.094  0.000  0.000  0.000  0.000  0.000  0.000  0.000  0.000  0.000  0.000  0.000  0.000  0.094
    7  0.000  0.000  0.000  0.094  0.000  0.000  0.000  0.000  0.000  0.000  0.000  0.000  0.000  0.000  0.000  0.000  0.094
    8  0.000  0.094  0.000  0.000  0.000  0.000  0.000  0.000  0.000  0.000  0.000  0.000  0.000  0.000  0.000  0.000  0.094
    9  0.000  0.000  0.000  0.000  0.000  0.000  0.000  0.000  0.000  0.000  0.009  0.000  0.000  0.000  0.000  0.000  0.009
   10  0.000  0.000  0.000  0.000  0.000  0.000  0.000  0.000  0.000  0.000  0.009  0.000  0.000  0.000  0.000  0.000  0.009
   11  0.000  0.000  0.000  0.000  0.000  0.000  0.000  0.000  0.000  0.000  0.000  0.000  0.000  0.000  0.000  0.000  0.000
   12  0.000  0.000  0.000  0.000  0.000  0.000  0.000  0.000  0.000  0.000  0.000  0.000  0.000  0.000  0.000  0.000  0.000
tot    0.000  0.375  0.000  0.375  0.000  0.000  0.000  0.000  0.000  0.000  0.018  0.000  0.000  0.000  0.000  0.000  0.768
```

In LAK, on a 6×6×6 mesh, the highest filled level is at 4.8032 eV. The settings and the last cycles are below, and then, as a sample of VASP's projections, those of the highest filled band at the first k-point. The atoms are 8 O, 2 P, 2 Sc, in that order.

```
ENCUT = 500
ISMEAR = 0
SIGMA = 0.03
METAGGA = LAK
LORBIT = 1
RWIGS = 0.85 1.1 1.45

       N       E                     dE             d eps       ncg     rms          rms(c)
DAV:   7    -0.910802897485E+02    0.13176E-04   -0.84860E-05  4024   0.130E-01    0.165E-02
DAV:   8    -0.910803017099E+02   -0.11961E-04   -0.55317E-05  3512   0.614E-02
   1 F= -.91080302E+02 E0= -.91080302E+02  d E =-.694530E-19

band    40 # energy    4.80315407 # occ.  2.00000000
ion      s     py     pz     px    dxy    dyz    dz2    dxz  x2-y2  fy3x2   fxyz   fyz2    fz3   fxz2   fzx2    fx3    tot
    1  0.000  0.000  0.000  0.093  0.000  0.000  0.000  0.000  0.000  0.000  0.000  0.000  0.000  0.000  0.000  0.000  0.094
    2  0.000  0.093  0.000  0.000  0.000  0.000  0.000  0.000  0.000  0.000  0.000  0.000  0.000  0.000  0.000  0.000  0.094
    3  0.000  0.093  0.000  0.000  0.000  0.000  0.000  0.000  0.000  0.000  0.000  0.000  0.000  0.000  0.000  0.000  0.094
    4  0.000  0.000  0.000  0.093  0.000  0.000  0.000  0.000  0.000  0.000  0.000  0.000  0.000  0.000  0.000  0.000  0.094
    5  0.000  0.093  0.000  0.000  0.000  0.000  0.000  0.000  0.000  0.000  0.000  0.000  0.000  0.000  0.000  0.000  0.094
    6  0.000  0.000  0.000  0.093  0.000  0.000  0.000  0.000  0.000  0.000  0.000  0.000  0.000  0.000  0.000  0.000  0.094
    7  0.000  0.000  0.000  0.093  0.000  0.000  0.000  0.000  0.000  0.000  0.000  0.000  0.000  0.000  0.000  0.000  0.094
    8  0.000  0.093  0.000  0.000  0.000  0.000  0.000  0.000  0.000  0.000  0.000  0.000  0.000  0.000  0.000  0.000  0.094
    9  0.000  0.000  0.000  0.000  0.000  0.000  0.000  0.000  0.000  0.000  0.009  0.000  0.000  0.000  0.000  0.000  0.009
   10  0.000  0.000  0.000  0.000  0.000  0.000  0.000  0.000  0.000  0.000  0.009  0.000  0.000  0.000  0.000  0.000  0.009
   11  0.000  0.000  0.000  0.000  0.000  0.000  0.000  0.000  0.000  0.000  0.000  0.000  0.000  0.000  0.000  0.000  0.000
   12  0.000  0.000  0.000  0.000  0.000  0.000  0.000  0.000  0.000  0.000  0.000  0.000  0.000  0.000  0.000  0.000  0.000
tot    0.000  0.374  0.000  0.374  0.000  0.000  0.000  0.000  0.000  0.000  0.018  0.000  0.000  0.000  0.000  0.000  0.767
```

The filled states of r²SCAN, per eV and atom, summed from VASP's projections with a Gaussian of standard deviation 0.15 eV, and the two spectra in barns per eV and atom, are below. Rows with next to no filled states are left out.

| Binding energy (eV) | O s | O p | P s | P p | P d | P f | Sc s | Sc p | Sc d | Sc f | At 1.5 keV | At 6 keV |
| --- | --- | --- | --- | --- | --- | --- | --- | --- | --- | --- | --- | --- |
| -0.2 | 0.000 | 0.008 | 0.000 | 0.000 | 0.000 | 0.000 | 0.000 | 0.000 | 0.000 | 0.000 | 3.69 | 0.0204 |
| 0.0 | 0.000 | 0.078 | 0.000 | 0.000 | 0.000 | 0.002 | 0.000 | 0.000 | 0.001 | 0.000 | 12 | 0.0681 |
| 0.2 | 0.000 | 0.287 | 0.000 | 0.000 | 0.001 | 0.006 | 0.000 | 0.003 | 0.004 | 0.002 | 26.2 | 0.151 |
| 0.4 | 0.001 | 0.499 | 0.000 | 0.001 | 0.003 | 0.010 | 0.000 | 0.005 | 0.012 | 0.005 | 40.6 | 0.238 |
| 0.6 | 0.001 | 0.599 | 0.000 | 0.001 | 0.005 | 0.011 | 0.001 | 0.005 | 0.022 | 0.008 | 48 | 0.284 |
| 0.8 | 0.001 | 0.520 | 0.000 | 0.001 | 0.006 | 0.009 | 0.001 | 0.003 | 0.024 | 0.007 | 47.2 | 0.284 |
| 1.0 | 0.001 | 0.412 | 0.000 | 0.001 | 0.008 | 0.007 | 0.001 | 0.004 | 0.023 | 0.005 | 45.5 | 0.287 |
| 1.2 | 0.001 | 0.474 | 0.000 | 0.001 | 0.019 | 0.007 | 0.001 | 0.007 | 0.028 | 0.005 | 49.6 | 0.329 |
| 1.4 | 0.001 | 0.604 | 0.000 | 0.002 | 0.037 | 0.007 | 0.001 | 0.009 | 0.036 | 0.006 | 56.3 | 0.383 |
| 1.6 | 0.002 | 0.644 | 0.000 | 0.002 | 0.043 | 0.007 | 0.002 | 0.008 | 0.043 | 0.007 | 57.7 | 0.4 |
| 1.8 | 0.002 | 0.522 | 0.000 | 0.002 | 0.035 | 0.005 | 0.002 | 0.005 | 0.034 | 0.005 | 51.8 | 0.373 |
| 2.0 | 0.002 | 0.382 | 0.000 | 0.002 | 0.025 | 0.004 | 0.002 | 0.004 | 0.027 | 0.003 | 44.6 | 0.347 |
| 2.2 | 0.003 | 0.367 | 0.000 | 0.002 | 0.026 | 0.004 | 0.002 | 0.006 | 0.028 | 0.003 | 40.8 | 0.345 |
| 2.4 | 0.002 | 0.328 | 0.000 | 0.004 | 0.026 | 0.003 | 0.002 | 0.007 | 0.021 | 0.003 | 39.4 | 0.354 |
| 2.6 | 0.002 | 0.304 | 0.000 | 0.005 | 0.028 | 0.002 | 0.003 | 0.006 | 0.018 | 0.003 | 40.8 | 0.385 |
| 2.8 | 0.003 | 0.374 | 0.000 | 0.009 | 0.037 | 0.003 | 0.004 | 0.009 | 0.023 | 0.003 | 45.6 | 0.453 |
| 3.0 | 0.004 | 0.393 | 0.001 | 0.010 | 0.040 | 0.003 | 0.005 | 0.012 | 0.027 | 0.003 | 50.2 | 0.527 |
| 3.2 | 0.004 | 0.375 | 0.001 | 0.010 | 0.038 | 0.003 | 0.005 | 0.011 | 0.027 | 0.003 | 52.4 | 0.582 |
| 3.4 | 0.005 | 0.389 | 0.001 | 0.009 | 0.040 | 0.003 | 0.007 | 0.011 | 0.029 | 0.003 | 52.7 | 0.613 |
| 3.6 | 0.004 | 0.359 | 0.001 | 0.007 | 0.036 | 0.002 | 0.007 | 0.012 | 0.028 | 0.002 | 49.8 | 0.594 |
| 3.8 | 0.003 | 0.326 | 0.001 | 0.006 | 0.031 | 0.001 | 0.006 | 0.014 | 0.026 | 0.002 | 41.2 | 0.494 |
| 4.0 | 0.001 | 0.175 | 0.001 | 0.003 | 0.016 | 0.000 | 0.003 | 0.008 | 0.014 | 0.001 | 27.4 | 0.334 |
| 4.2 | 0.000 | 0.043 | 0.000 | 0.001 | 0.004 | 0.000 | 0.002 | 0.001 | 0.004 | 0.000 | 16.9 | 0.216 |
| 4.4 | 0.002 | 0.029 | 0.000 | 0.008 | 0.001 | 0.000 | 0.001 | 0.001 | 0.002 | 0.000 | 21.3 | 0.265 |
| 4.6 | 0.010 | 0.131 | 0.000 | 0.043 | 0.001 | 0.000 | 0.001 | 0.003 | 0.007 | 0.002 | 42 | 0.51 |
| 4.8 | 0.022 | 0.263 | 0.001 | 0.086 | 0.003 | 0.000 | 0.002 | 0.004 | 0.015 | 0.005 | 64.1 | 0.79 |
| 5.0 | 0.021 | 0.241 | 0.002 | 0.076 | 0.003 | 0.000 | 0.003 | 0.003 | 0.016 | 0.004 | 74.7 | 0.945 |
| 5.2 | 0.019 | 0.230 | 0.002 | 0.071 | 0.003 | 0.000 | 0.004 | 0.005 | 0.019 | 0.003 | 82.1 | 1.06 |
| 5.4 | 0.023 | 0.321 | 0.002 | 0.100 | 0.005 | 0.001 | 0.005 | 0.011 | 0.023 | 0.003 | 95.1 | 1.24 |
| 5.6 | 0.026 | 0.361 | 0.002 | 0.112 | 0.005 | 0.001 | 0.008 | 0.014 | 0.024 | 0.004 | 106 | 1.42 |
| 5.8 | 0.027 | 0.344 | 0.002 | 0.106 | 0.003 | 0.000 | 0.011 | 0.013 | 0.023 | 0.003 | 108 | 1.49 |
| 6.0 | 0.027 | 0.337 | 0.003 | 0.105 | 0.002 | 0.000 | 0.011 | 0.013 | 0.025 | 0.003 | 95.1 | 1.33 |
| 6.2 | 0.016 | 0.201 | 0.002 | 0.064 | 0.001 | 0.000 | 0.006 | 0.008 | 0.017 | 0.001 | 64.2 | 0.905 |
| 6.4 | 0.004 | 0.047 | 0.000 | 0.015 | 0.000 | 0.000 | 0.002 | 0.002 | 0.005 | 0.000 | 29.7 | 0.419 |
| 6.6 | 0.000 | 0.004 | 0.000 | 0.001 | 0.000 | 0.000 | 0.000 | 0.000 | 0.000 | 0.000 | 9.13 | 0.133 |
| 7.0 | 0.001 | 0.002 | 0.001 | 0.000 | 0.000 | 0.000 | 0.000 | 0.000 | 0.000 | 0.000 | 16.9 | 0.42 |
| 7.2 | 0.012 | 0.027 | 0.015 | 0.000 | 0.000 | 0.000 | 0.000 | 0.001 | 0.001 | 0.001 | 50.8 | 1.27 |
| 7.4 | 0.042 | 0.096 | 0.054 | 0.001 | 0.000 | 0.000 | 0.001 | 0.005 | 0.005 | 0.002 | 95.6 | 2.39 |
| 7.6 | 0.050 | 0.122 | 0.067 | 0.002 | 0.000 | 0.000 | 0.002 | 0.007 | 0.007 | 0.002 | 120 | 3.01 |
| 7.8 | 0.037 | 0.095 | 0.052 | 0.002 | 0.000 | 0.000 | 0.003 | 0.005 | 0.006 | 0.001 | 119 | 3.01 |
| 8.0 | 0.036 | 0.097 | 0.052 | 0.002 | 0.000 | 0.000 | 0.004 | 0.004 | 0.008 | 0.001 | 112 | 2.85 |
| 8.2 | 0.037 | 0.105 | 0.057 | 0.002 | 0.000 | 0.000 | 0.006 | 0.003 | 0.010 | 0.001 | 99.4 | 2.56 |
| 8.4 | 0.022 | 0.064 | 0.035 | 0.001 | 0.000 | 0.000 | 0.004 | 0.002 | 0.006 | 0.000 | 71.2 | 1.85 |
| 8.6 | 0.008 | 0.023 | 0.013 | 0.000 | 0.000 | 0.000 | 0.002 | 0.000 | 0.002 | 0.000 | 38.2 | 1 |
| 8.8 | 0.003 | 0.009 | 0.005 | 0.000 | 0.000 | 0.000 | 0.001 | 0.000 | 0.000 | 0.000 | 15.9 | 0.424 |
| 9.0 | 0.000 | 0.002 | 0.001 | 0.000 | 0.000 | 0.000 | 0.000 | 0.000 | 0.000 | 0.000 | 5.25 | 0.142 |
| 18.0 | 0.001 | 0.000 | 0.000 | 0.000 | 0.000 | 0.000 | 0.000 | 0.000 | 0.000 | 0.000 | 51.5 | 0.985 |
| 18.2 | 0.041 | 0.001 | 0.000 | 0.005 | 0.002 | 0.000 | 0.000 | 0.001 | 0.000 | 0.000 | 235 | 4.49 |
| 18.4 | 0.475 | 0.014 | 0.000 | 0.055 | 0.023 | 0.003 | 0.001 | 0.007 | 0.005 | 0.002 | 602 | 11.5 |
| 18.6 | 1.176 | 0.034 | 0.001 | 0.137 | 0.057 | 0.008 | 0.002 | 0.018 | 0.013 | 0.005 | 890 | 17 |
| 18.8 | 0.708 | 0.021 | 0.000 | 0.087 | 0.033 | 0.004 | 0.001 | 0.012 | 0.008 | 0.003 | 829 | 15.8 |
| 19.0 | 0.441 | 0.017 | 0.000 | 0.067 | 0.016 | 0.002 | 0.002 | 0.013 | 0.004 | 0.001 | 601 | 11.5 |
| 19.2 | 0.372 | 0.014 | 0.000 | 0.058 | 0.013 | 0.001 | 0.003 | 0.011 | 0.003 | 0.001 | 413 | 7.9 |
| 19.4 | 0.202 | 0.007 | 0.000 | 0.031 | 0.007 | 0.001 | 0.003 | 0.005 | 0.001 | 0.000 | 253 | 4.84 |
| 19.6 | 0.065 | 0.002 | 0.000 | 0.010 | 0.002 | 0.000 | 0.001 | 0.001 | 0.000 | 0.000 | 118 | 2.27 |
| 19.8 | 0.006 | 0.000 | 0.000 | 0.001 | 0.000 | 0.000 | 0.000 | 0.000 | 0.000 | 0.000 | 38 | 0.734 |
| 20.8 | 0.005 | 0.001 | 0.002 | 0.000 | 0.000 | 0.000 | 0.000 | 0.000 | 0.000 | 0.000 | 61.2 | 1.42 |
| 21.0 | 0.078 | 0.007 | 0.033 | 0.000 | 0.000 | 0.002 | 0.000 | 0.003 | 0.001 | 0.000 | 184 | 4.27 |
| 21.2 | 0.267 | 0.024 | 0.114 | 0.000 | 0.001 | 0.006 | 0.001 | 0.010 | 0.002 | 0.001 | 335 | 7.74 |
| 21.4 | 0.315 | 0.028 | 0.134 | 0.000 | 0.001 | 0.007 | 0.002 | 0.012 | 0.002 | 0.001 | 379 | 8.75 |
| 21.6 | 0.171 | 0.015 | 0.072 | 0.000 | 0.000 | 0.004 | 0.002 | 0.006 | 0.001 | 0.000 | 278 | 6.4 |
| 21.8 | 0.054 | 0.004 | 0.022 | 0.000 | 0.000 | 0.001 | 0.001 | 0.001 | 0.000 | 0.000 | 136 | 3.13 |
| 22.0 | 0.009 | 0.001 | 0.004 | 0.000 | 0.000 | 0.000 | 0.000 | 0.000 | 0.000 | 0.000 | 45.5 | 1.05 |
| 22.2 | 0.000 | 0.000 | 0.000 | 0.000 | 0.000 | 0.000 | 0.000 | 0.000 | 0.000 | 0.000 | 10.3 | 0.239 |
| 26.8 | 0.000 | 0.000 | 0.000 | 0.000 | 0.000 | 0.000 | 0.000 | 0.011 | 0.000 | 0.000 | 269 | 3.56 |
| 27.0 | 0.002 | 0.001 | 0.000 | 0.000 | 0.000 | 0.000 | 0.000 | 0.296 | 0.000 | 0.000 | 939 | 12.4 |
| 27.2 | 0.013 | 0.003 | 0.001 | 0.000 | 0.000 | 0.000 | 0.000 | 1.655 | 0.000 | 0.000 | 1840 | 24.4 |
| 27.4 | 0.024 | 0.004 | 0.001 | 0.001 | 0.000 | 0.000 | 0.000 | 2.118 | 0.000 | 0.000 | 2030 | 26.9 |
| 27.6 | 0.009 | 0.001 | 0.001 | 0.000 | 0.000 | 0.000 | 0.000 | 0.620 | 0.000 | 0.000 | 1260 | 16.7 |
| 27.8 | 0.001 | 0.000 | 0.000 | 0.000 | 0.000 | 0.000 | 0.000 | 0.038 | 0.000 | 0.000 | 436 | 5.79 |

The peaks at 1.5 keV are below. A peak's place in LAK is the energy that has the same share of the electrons above it.

| Phase | Binding energy (eV) | In LAK (eV) | Height (b/eV per atom) | Made of |
| --- | --- | --- | --- | --- |
| ScPO4 | 1.5 ± <0.1 | 1.5 | 58 | O p 82% |
| ScPO4 | 3.3 ± <0.1 | 3.3 | 52.8 | O p 59%, Sc p 13% |
| ScPO4 | 5.7 ± 0.1 | 5.8 | 109 | P p 32%, O s 26%, O p 25% |
| ScPO4 | 7.7 ± 0.2 | 7.9 | 122 | P s 50%, O s 38% |
| ScPO4 | 18.7 ± 0.5 | 19.2 | 901 | O s 95% |
| ScPO4 | 21.4 ± 0.5 | 21.9 | 379 | O s 68%, P s 29% |
| ScPO4 | 27.3 ± 0.4 | 27.7 | 2070 | Sc p 99% |

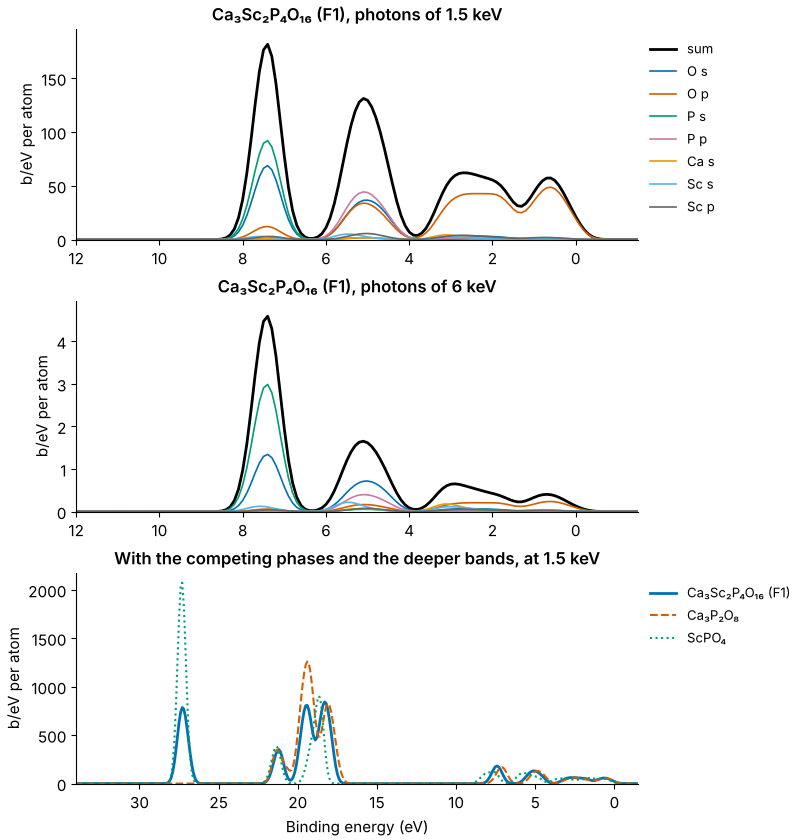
The valence photoemission of Ca3Sc2P4O16 (F1) in r²SCAN without spin–orbit coupling, by orbital at two photon energies, and beside its competing phases. Each crystal's energies are counted from its own valence top, or Fermi level if it has no gap, and lines are drawn 0.6 eV wide. The first two panels are scaled to the upper band, so a deeper peak may run off them.

### Wall times

Each is the whole time from the start to the converged result. Like runs can differ several times over from one machine to another.

```
VASP, r²SCAN, valence states, Ca3Sc2P4O16 (F1-1), 50 atoms, 500 eV, 6×3×2 k-points: 12.0 min on 16 virtual CPU cores (AMD EPYC)
VASP, LAK, valence states, Ca3Sc2P4O16 (F1-1), 50 atoms, 500 eV, 6×3×2 k-points: 14.7 min on 16 virtual CPU cores (AMD EPYC)
VASP, r²SCAN, valence states, Ca3P2O8, 91 atoms, 500 eV, 3×4×3 k-points: 49.7 min on 16 virtual CPU cores (AMD EPYC)
VASP, LAK, valence states, Ca3P2O8, 91 atoms, 500 eV, 3×4×3 k-points: 89.3 min on 16 virtual CPU cores (Intel(R) Xeon(R) Processor)
VASP, r²SCAN, valence states, ScPO4, 12 atoms, 500 eV, 6×6×6 k-points: 0.68 min on 16 virtual CPU cores (AMD EPYC)
VASP, LAK, valence states, ScPO4, 12 atoms, 500 eV, 6×6×6 k-points: 0.50 min on 16 virtual CPU cores (AMD EPYC)
```

## X-ray absorption at the K edges of Ca3Sc2P4O16, polymorph F1

At a K edge an X-ray lifts a 1s electron into the empty states that have p character at the same atom. The edge's place follows the atom's charge, and its shape the neighbours' arrangement, so it is a fingerprint of the site that needs no long-range order. An electron-loss spectrum at small angles has the same shape.

The hole pulls those states down, so it is put in. For each absorbing site a supercell is converged in r²SCAN at a cutoff of 450 eV, with the atoms held and one electron taken from that atom's 1s shell. With that density held, many more bands are found on a mesh at least as fine, and VASP sums the dipole transitions into the imaginary permittivity ε₂. It prints that multiplied by the factor CH_AMPLIFICATION, and the cross-section is σ = ωε₂V/c, with V the supercell's volume.

A transition's energy is the cost of making the hole, plus the empty level's own energy, which in a metal is counted from the Fermi level. That holds a constant of the absorber's PAW file, so only differences between crystals have meaning. The absorbing atom can have a fuller PAW file than the others, with its hole or without, so one supercell's energy and count of electrons can differ from one absorbing element to the next. The holes are made on sites that are picked to differ in the ground state's core levels and in neighbours, and each stands for the sites that are most like it in both. Quadrupole transitions, spin–orbit coupling, vibrations, multiplets and the hole's lifetime are left out.

Ordering of polymorph F1: F1-1, P1, 50 atoms, standing for orderings with 100% of the polymorph's weight at 300 K.

For reference, Ca3P2O8 and ScPO4 are relaxed in the same way and put through the same calculation. They made up the lowest mixture of competing phases at 0 K in the learned potential of the structure search. DFT may favour another mixture, so a sample that split could hold other phases, with other spectra.

### Ca3Sc2P4O16, polymorph F1, ordering F1-1

Within 0.02 Å its space group is P1, and its cell of 50 atoms has these vectors in Å, which fix x, y and z: a₁ = (4.9196, 0.0070, -0.0099); a₂ = (0.4541, 8.5807, 0.0110); a₃ = (0.1210, 1.0700, 14.9505). Each atom's number in VASP's tables for this cell (a supercell has its own), its site and its fractional coordinates are:

(This output is printed above, under “Field gradients at the nuclei of Ca3Sc2P4O16, polymorph F1”.)

(This table is printed above, under “NMR shieldings of Ca3Sc2P4O16, polymorph F1”.)

Its holes are made in a supercell of 100 atoms, in which a hole's images lie at least 9.7 Å away. The electron leaves the cell, whose charge a uniform background cancels.

With this electronic permittivity, from r²SCAN for independent particles, the images' energy is 0.585 eV.

```
  frequency dependent      REAL DIELECTRIC FUNCTION (independent particle, no local field effects) density-density
     E(ev)        X           Y           Z
  ------------------------------------------------
    0.000000    2.960209    2.971578    3.004316
```

Only the diagonal is shown and used.

A hole in O2's 1s shell, on a 2×2×1 mesh. The settings with the hole are below, and then the last cycles without it and with it.

(This output is printed above, under “Core-level photoemission of Ca3Sc2P4O16, polymorph F1”.)

The transitions use 1040 bands on a 3×3×2 mesh, and are amplified 10000 times. These are VASP's rows round the strongest, with the energy in eV on its own scale and ε₂ along xx, yy and zz, cut of the off-diagonal columns, which aren't used:

```
    522.908738919137      0.034553333938      0.019820003720      0.020826124508
    522.934527671596      0.096710516890      0.070432377614      0.061465557770
    522.960316424055      0.190155030022      0.174315621845      0.128434409903
    522.986105176514      0.337813791878      0.318923916935      0.204737013552
    523.011893928974      0.714141628092      0.495136986581      0.280008160285
    523.037682681433      1.475631392675      0.716136192399      0.363352605435
    523.063471433892      2.223219368449      0.886287420344      0.427048179366
    523.089260186351      2.200744818327      0.815020027779      0.388986782734
    523.115048938811      1.415326307686      0.539603164292      0.256768308430
    523.140837691270      0.635753063882      0.327507528288      0.156606611832
    523.166626443729      0.296801411646      0.303943163224      0.159138754657
    523.192415196188      0.256705332458      0.353879817902      0.217898273623
    523.218203948648      0.301963653430      0.372424631205      0.286949158679
```

In the strongest row the mean of xx, yy and zz is 1.18, so before any further broadening σ = 523.1 eV × (1.18/10000) × 1262 Å³/(ħc = 1973.3 eV Å) = 3.94 Mb, as 1 Å² is 100 Mb. The table's scale differs from the bands' by a constant, and on theirs that row is at 8.36 eV.

With the PAW file's arbitrary constant, the hole changes the energy by (-1145.799) − (-1016.413) = -129.385 eV, and the lowest empty level is at 5.585 eV. So on the scale with that constant, which isn't the photon's energy, the transitions begin at -123.800 eV. This site stands for O1, O2, O18.

A hole in O3's 1s shell, on a 2×2×1 mesh. The settings with the hole are below, and then the last cycles without it and with it.

(This output is printed above, under “Core-level photoemission of Ca3Sc2P4O16, polymorph F1”.)

The transitions use 1040 bands on a 3×3×2 mesh, and are amplified 10000 times. These are VASP's rows round the strongest, with the energy in eV on its own scale and ε₂ along xx, yy and zz, cut of the off-diagonal columns, which aren't used:

```
    523.252769739755      0.409681890406      0.608198305466      0.932778968785
    523.278386130711      0.396124915544      0.571552530831      1.140601216512
    523.304002521668      0.371563816107      0.515018352991      1.168381183808
    523.329618912624      0.375469680954      0.568890954973      1.121590428968
    523.355235303581      0.427468332723      0.759608779740      1.099751782755
    523.380851694538      0.514175868509      0.969738673753      1.133515973508
    523.406468085494      0.559473004306      1.044983825542      1.129097360821
    523.432084476451      0.501928616544      0.937133300080      0.968122092762
    523.457700867408      0.419223391842      0.773089903165      0.744876755551
    523.483317258364      0.418337509807      0.728309806439      0.622794415610
    523.508933649321      0.466471818963      0.794727981724      0.577229340835
    523.534550040277      0.461570299293      0.803345566053      0.516958255238
    523.560166431234      0.382098914626      0.682074291697      0.444912834335
```

In the strongest row the mean of xx, yy and zz is 0.911, so before any further broadening σ = 523.4 eV × (0.911/10000) × 1262 Å³/(ħc = 1973.3 eV Å) = 3.05 Mb, as 1 Å² is 100 Mb. The table's scale differs from the bands' by a constant, and on theirs that row is at 8.70 eV.

With the PAW file's arbitrary constant, the hole changes the energy by (-1145.545) − (-1016.425) = -129.120 eV, and the lowest empty level is at 6.261 eV. So on the scale with that constant, which isn't the photon's energy, the transitions begin at -122.859 eV. This site stands for O3, O19, O26.

A hole in O13's 1s shell, on a 2×2×1 mesh. The settings with the hole are below, and then the last cycles without it and with it.

(This output is printed above, under “Core-level photoemission of Ca3Sc2P4O16, polymorph F1”.)

The transitions use 1040 bands on a 3×3×2 mesh, and are amplified 10000 times. These are VASP's rows round the strongest, with the energy in eV on its own scale and ε₂ along xx, yy and zz, cut of the off-diagonal columns, which aren't used:

```
    522.902988001163      0.094576453989      0.043796478146      0.109193481688
    522.928774268351      0.185328209153      0.090333039692      0.214172299290
    522.954560535539      0.321292434945      0.152570362599      0.387905867801
    522.980346802727      0.506359153479      0.197961321345      0.601226271046
    523.006133069915      0.794831410428      0.212868062341      0.880649432577
    523.031919337102      1.168901348640      0.209628148670      1.231313141943
    523.057705604290      1.327125620860      0.186427056878      1.372480570535
    523.083491871478      1.014368626519      0.132409563767      1.043511918116
    523.109278138666      0.523653731791      0.087381190704      0.577439558977
    523.135064405854      0.253430802084      0.110233043404      0.488734545288
    523.160850673042      0.226249874201      0.201393454184      0.815601687225
    523.186636940230      0.289097008794      0.294436686196      1.139185326599
    523.212423207418      0.328827962360      0.336946007859      1.111580315401
```

In the strongest row the mean of xx, yy and zz is 0.962, so before any further broadening σ = 523.1 eV × (0.962/10000) × 1262 Å³/(ħc = 1973.3 eV Å) = 3.22 Mb, as 1 Å² is 100 Mb. The table's scale differs from the bands' by a constant, and on theirs that row is at 8.35 eV.

With the PAW file's arbitrary constant, the hole changes the energy by (-1145.347) − (-1016.413) = -128.934 eV, and the lowest empty level is at 5.472 eV. So on the scale with that constant, which isn't the photon's energy, the transitions begin at -123.461 eV. This site stands for O6, O8, O11, O12, O13, O17.

A hole in O16's 1s shell, on a 2×2×1 mesh. The settings with the hole are below, and then the last cycles without it and with it.

(This output is printed above, under “Core-level photoemission of Ca3Sc2P4O16, polymorph F1”.)

The transitions use 1040 bands on a 3×3×2 mesh, and are amplified 10000 times. These are VASP's rows round the strongest, with the energy in eV on its own scale and ε₂ along xx, yy and zz, cut of the off-diagonal columns, which aren't used:

```
    521.918256312534      0.093273852046      0.063036440874      0.005274928590
    521.943882814973      0.174670777628      0.137676215401      0.010526323272
    521.969509317411      0.270007069111      0.256027820556      0.018108686710
    521.995135819850      0.432930446930      0.477663328072      0.024433376431
    522.020762322288      0.777180307367      0.912936043469      0.030708329242
    522.046388824727      1.250604896749      1.504787451890      0.039204769915
    522.072015327165      1.481918966769      1.820257275117      0.045975667487
    522.097641829604      1.196511473074      1.537470160925      0.053443214259
    522.123268332042      0.695963391986      1.063096799208      0.083500526130
    522.148894834481      0.420456869208      0.922552096440      0.137261113824
    522.174521336919      0.351397169634      0.932454615411      0.160682464939
    522.200147839358      0.260965956876      0.702343151905      0.118512878158
    522.225774341796      0.126437207523      0.336746654563      0.053769332227
```

In the strongest row the mean of xx, yy and zz is 1.12, so before any further broadening σ = 522.1 eV × (1.12/10000) × 1262 Å³/(ħc = 1973.3 eV Å) = 3.73 Mb, as 1 Å² is 100 Mb. The table's scale differs from the bands' by a constant, and on theirs that row is at 7.37 eV.

With the PAW file's arbitrary constant, the hole changes the energy by (-1145.340) − (-1016.421) = -128.919 eV, and the lowest empty level is at 6.221 eV. So on the scale with that constant, which isn't the photon's energy, the transitions begin at -122.698 eV. This site stands for O16.

A hole in O20's 1s shell, on a 2×2×1 mesh. The settings with the hole are below, and then the last cycles without it and with it.

(This output is printed above, under “Core-level photoemission of Ca3Sc2P4O16, polymorph F1”.)

The transitions use 1040 bands on a 3×3×2 mesh, and are amplified 10000 times. These are VASP's rows round the strongest, with the energy in eV on its own scale and ε₂ along xx, yy and zz, cut of the off-diagonal columns, which aren't used:

```
    522.913125187349      0.450687973166      0.183992664182      0.190708326632
    522.938705795776      0.466136824179      0.166428815207      0.236347549204
    522.964286404202      0.375774264432      0.180949135032      0.280136252565
    522.989867012629      0.237021250037      0.272218311547      0.366914561026
    523.015447621055      0.134367325555      0.570953684186      0.634651398705
    523.041028229482      0.124746509331      1.067597373123      1.077786621126
    523.066608837908      0.223691243955      1.360038481659      1.298026537704
    523.092189446335      0.417548132273      1.142499820134      1.027391674335
    523.117770054761      0.636347140403      0.687148034541      0.596522421839
    523.143350663188      0.751321928649      0.369275741400      0.378985085911
    523.168931271614      0.683878717609      0.254964365096      0.369908017487
    523.194511880041      0.485525673167      0.248827803506      0.408040217833
    523.220092488467      0.283569651487      0.264336928468      0.402357554798
```

In the strongest row the mean of xx, yy and zz is 0.961, so before any further broadening σ = 523.1 eV × (0.961/10000) × 1262 Å³/(ħc = 1973.3 eV Å) = 3.21 Mb, as 1 Å² is 100 Mb. The table's scale differs from the bands' by a constant, and on theirs that row is at 8.36 eV.

With the PAW file's arbitrary constant, the hole changes the energy by (-1145.790) − (-1016.423) = -129.366 eV, and the lowest empty level is at 6.483 eV. So on the scale with that constant, which isn't the photon's energy, the transitions begin at -122.883 eV. This site stands for O20.

A hole in O21's 1s shell, on a 2×2×1 mesh. The settings with the hole are below, and then the last cycles without it and with it.

(This output is printed above, under “Core-level photoemission of Ca3Sc2P4O16, polymorph F1”.)

The transitions use 1040 bands on a 3×3×2 mesh, and are amplified 10000 times. These are VASP's rows round the strongest, with the energy in eV on its own scale and ε₂ along xx, yy and zz, cut of the off-diagonal columns, which aren't used:

```
    525.533430160556      0.260133981380      0.882650439194      0.597901684781
    525.559015320487      0.322205962556      1.172124440671      0.611580729430
    525.584600480418      0.440412734333      1.706621894486      0.614249026417
    525.610185640349      0.515508228086      2.231439306830      0.617794783031
    525.635770800280      0.481632082091      2.557651575485      0.604948548571
    525.661355960211      0.383441303881      2.746508041368      0.616636943217
    525.686941120142      0.295434213261      2.852831087050      0.671588505768
    525.712526280073      0.245128653441      2.807250513556      0.749404152739
    525.738111440004      0.228777977152      2.582351171368      0.840932866795
    525.763696599935      0.234326552336      2.214318488122      0.899099345901
    525.789281759866      0.237463760199      1.752121471080      0.858237696149
    525.814866919798      0.240608526193      1.371016465678      0.752051711602
    525.840452079729      0.290415123069      1.252085109780      0.654117857024
```

In the strongest row the mean of xx, yy and zz is 1.27, so before any further broadening σ = 525.7 eV × (1.27/10000) × 1262 Å³/(ħc = 1973.3 eV Å) = 4.28 Mb, as 1 Å² is 100 Mb. The table's scale differs from the bands' by a constant, and on theirs that row is at 10.98 eV.

With the PAW file's arbitrary constant, the hole changes the energy by (-1145.899) − (-1016.420) = -129.479 eV, and the lowest empty level is at 6.585 eV. So on the scale with that constant, which isn't the photon's energy, the transitions begin at -122.894 eV. This site stands for O5, O10, O21, O32.

A hole in O30's 1s shell, on a 2×2×1 mesh. The settings with the hole are below, and then the last cycles without it and with it.

(This output is printed above, under “Core-level photoemission of Ca3Sc2P4O16, polymorph F1”.)

The transitions use 1040 bands on a 3×3×2 mesh, and are amplified 10000 times. These are VASP's rows round the strongest, with the energy in eV on its own scale and ε₂ along xx, yy and zz, cut of the off-diagonal columns, which aren't used:

```
    522.965331204201      0.091115818319      0.026518800875      0.131006231527
    522.991055478739      0.181151681737      0.030066428440      0.103260001569
    523.016779753276      0.432838756763      0.052502495853      0.168792584118
    523.042504027813      0.946984156186      0.070031413272      0.244653376287
    523.068228302351      1.834307225225      0.073573394667      0.282276053298
    523.093952576888      2.751983637539      0.067778852485      0.278867032810
    523.119676851425      3.121833655410      0.053865043101      0.238938598754
    523.145401125963      3.057119626796      0.040037817431      0.209852829676
    523.171125400500      2.814285236178      0.038397480085      0.247571104939
    523.196849675038      2.246232395078      0.048730508973      0.326849424632
    523.222573949575      1.525954641772      0.062358272210      0.383182906175
    523.248298224112      1.006515451228      0.073489682073      0.411127717985
    523.274022498650      0.708719760328      0.083149998784      0.425024672974
```

In the strongest row the mean of xx, yy and zz is 1.14, so before any further broadening σ = 523.1 eV × (1.14/10000) × 1262 Å³/(ħc = 1973.3 eV Å) = 3.81 Mb, as 1 Å² is 100 Mb. The table's scale differs from the bands' by a constant, and on theirs that row is at 8.42 eV.

With the PAW file's arbitrary constant, the hole changes the energy by (-1145.570) − (-1016.417) = -129.153 eV, and the lowest empty level is at 5.758 eV. So on the scale with that constant, which isn't the photon's energy, the transitions begin at -123.395 eV. This site stands for O4, O7, O9, O14, O15, O22, O23, O24, O25, O27, O28, O29, O30.

A hole in O31's 1s shell, on a 2×2×1 mesh. The settings with the hole are below, and then the last cycles without it and with it.

(This output is printed above, under “Core-level photoemission of Ca3Sc2P4O16, polymorph F1”.)

The transitions use 1040 bands on a 3×3×2 mesh, and are amplified 10000 times. These are VASP's rows round the strongest, with the energy in eV on its own scale and ε₂ along xx, yy and zz, cut of the off-diagonal columns, which aren't used:

```
    522.495056183345      1.090692491867      0.376944515330      0.035275236921
    522.520721618795      0.990368441623      0.333251053020      0.034892983645
    522.546387054246      0.883673580638      0.279540570269      0.033950339048
    522.572052489696      1.111459389689      0.346781606240      0.035755597976
    522.597717925146      1.960757028300      0.635565451174      0.044760194391
    522.623383360597      3.406701451255      1.132533018524      0.067017294447
    522.649048796047      4.530220285828      1.537065768438      0.090526634251
    522.674714231498      4.285408421133      1.492957903256      0.090569097409
    522.700379666948      2.805623963172      1.009031741249      0.064644882610
    522.726045102398      1.264084639146      0.476569049588      0.044026329144
    522.751710537849      0.511518417223      0.221651508072      0.062646846849
    522.777375973299      0.455411546217      0.231191689494      0.128291211567
    522.803041408749      0.621578573259      0.342506330805      0.239898848533
```

In the strongest row the mean of xx, yy and zz is 2.05, so before any further broadening σ = 522.6 eV × (2.05/10000) × 1262 Å³/(ħc = 1973.3 eV Å) = 6.86 Mb, as 1 Å² is 100 Mb. The table's scale differs from the bands' by a constant, and on theirs that row is at 7.95 eV.

With the PAW file's arbitrary constant, the hole changes the energy by (-1144.893) − (-1016.417) = -128.476 eV, and the lowest empty level is at 5.880 eV. So on the scale with that constant, which isn't the photon's energy, the transitions begin at -122.595 eV. This site stands for O31.

A hole in P1's 1s shell, on a 2×2×1 mesh. The settings with the hole are below, and then the last cycles without it and with it.

```
ENCUT = 450
LREAL = Auto
NBANDS = 339
ISMEAR = 0
SIGMA = 0.03
METAGGA = R2SCAN
ICORELEVEL = 2
CLNT = 2
CLN = 1
CLL = 0
CLZ = 1
NELECT = 648.0

       N       E                     dE             d eps       ncg     rms          rms(c)
DAV:   8    -0.101615865923E+04    0.22776E-03   -0.10522E-03  3280   0.132E-01    0.568E-02
DAV:   9    -0.101615874890E+04   -0.89669E-04   -0.57979E-04  2832   0.741E-02
   1 F= -.10161587E+04 E0= -.10161587E+04  d E =-.676010E-35
the core state eigenenergies are
  65-  1s  -2106.4000  2s   -175.2271  2p   -125.4864

       N       E                     dE             d eps       ncg     rms          rms(c)
DAV:  18    -0.946103352713E+03   -0.80869E-04   -0.12262E-03  3608   0.104E-01    0.496E-02
DAV:  19    -0.946103352193E+03    0.51971E-06   -0.13341E-04  1712   0.467E-02
   1 F= -.94610335E+03 E0= -.94610335E+03  d E =-.337071E-24
```

The transitions use 1040 bands on a 3×3×2 mesh, and are amplified 200000 times. These are VASP's rows round the strongest, with the energy in eV on its own scale and ε₂ along xx, yy and zz, cut of the off-diagonal columns, which aren't used:

```
   2091.962069839102      0.578570103680      0.358026816747      1.078566040856
   2091.987198601415      0.560743182958      0.387318367311      0.584352894232
   2092.012327363728      0.644917413866      1.010242035440      1.156999311713
   2092.037456126041      1.003403185089      3.191637387973      3.776399347747
   2092.062584888355      1.657285137514      7.215867150761      8.443246750779
   2092.087713650668      2.504164106032     10.861166480306     11.897127116989
   2092.112842412981      3.638509272144     11.481242887545     10.595191465495
   2092.137971175294      4.985241467326      9.724252827568      6.197692421120
   2092.163099937608      5.667876722169      7.521312067706      2.725945095896
   2092.188228699921      4.995461776997      5.366404545065      1.290346183905
   2092.213357462234      3.591114849279      3.516038608029      0.984088331641
   2092.238486224548      2.588621291424      2.555227530251      1.110183953374
   2092.263614986861      2.212815018688      2.448464174738      1.297994758664
```

In the strongest row the mean of xx, yy and zz is 8.57, so before any further broadening σ = 2092.1 eV × (8.57/200000) × 1262 Å³/(ħc = 1973.3 eV Å) = 5.73 Mb, as 1 Å² is 100 Mb. The table's scale differs from the bands' by a constant, and on theirs that row is at 8.00 eV.

With the PAW file's arbitrary constant, the hole changes the energy by (-946.103) − (-1016.159) = 70.055 eV, and the lowest empty level is at 6.169 eV. So on the scale with that constant, which isn't the photon's energy, the transitions begin at 76.224 eV. This site stands for P1, P2.

A hole in P3's 1s shell, on a 2×2×1 mesh. The settings with the hole are below, and then the last cycles without it and with it.

```
ENCUT = 450
LREAL = Auto
NBANDS = 339
ISMEAR = 0
SIGMA = 0.03
METAGGA = R2SCAN
ICORELEVEL = 2
CLNT = 2
CLN = 1
CLL = 0
CLZ = 1
NELECT = 648.0

       N       E                     dE             d eps       ncg     rms          rms(c)
DAV:   8    -0.101616859083E+04    0.25545E-03   -0.11578E-03  3264   0.139E-01    0.599E-02
DAV:   9    -0.101616869042E+04   -0.99595E-04   -0.70794E-04  3024   0.808E-02
   1 F= -.10161687E+04 E0= -.10161687E+04  d E =-.102228E-23
the core state eigenenergies are
  65-  1s  -2106.8595  2s   -175.6596  2p   -125.9205

       N       E                     dE             d eps       ncg     rms          rms(c)
DAV:  14    -0.945688826330E+03   -0.13400E-02   -0.14958E-02  4000   0.323E-01    0.196E-01
DAV:  15    -0.945688825004E+03    0.13260E-05   -0.66777E-04  2528   0.860E-02
   1 F= -.94568883E+03 E0= -.94568883E+03  d E =-.255896E-31
```

The transitions use 1040 bands on a 3×3×2 mesh, and are amplified 200000 times. These are VASP's rows round the strongest, with the energy in eV on its own scale and ε₂ along xx, yy and zz, cut of the off-diagonal columns, which aren't used:

```
   2091.286069470871      2.220543975838      1.707500625965      5.371867928493
   2091.311210243827      2.113242160364      1.580010896206      6.381742508763
   2091.336351016783      2.125343388260      1.442218167566      6.383995419228
   2091.361491789739      2.691702428961      1.456035636550      4.557887349994
   2091.386632562695      4.995877608537      2.173415451346      2.317495760251
   2091.411773335652      9.178407874695      3.727397004705      1.178049858644
   2091.436914108608     12.499220371625      4.953904503219      0.928982558828
   2091.462054881564     11.809089560665      4.628438948144      0.800559728133
   2091.487195654521      7.868827545019      3.203277185958      0.615171659228
   2091.512336427477      4.077805516507      1.944446621643      0.550116568622
   2091.537477200433      2.065082358702      1.273225980318      0.634489159325
   2091.562617973389      1.251289739787      0.911413476939      0.694393936211
   2091.587758746346      0.820463869987      0.649141641571      0.615897672320
```

In the strongest row the mean of xx, yy and zz is 6.13, so before any further broadening σ = 2091.4 eV × (6.13/200000) × 1262 Å³/(ħc = 1973.3 eV Å) = 4.1 Mb, as 1 Å² is 100 Mb. The table's scale differs from the bands' by a constant, and on theirs that row is at 7.32 eV.

With the PAW file's arbitrary constant, the hole changes the energy by (-945.689) − (-1016.169) = 70.480 eV, and the lowest empty level is at 5.681 eV. So on the scale with that constant, which isn't the photon's energy, the transitions begin at 76.161 eV. This site stands for P3.

A hole in P5's 1s shell, on a 2×2×1 mesh. The settings with the hole are below, and then the last cycles without it and with it.

```
ENCUT = 450
LREAL = Auto
NBANDS = 339
ISMEAR = 0
SIGMA = 0.03
METAGGA = R2SCAN
ICORELEVEL = 2
CLNT = 2
CLN = 1
CLL = 0
CLZ = 1
NELECT = 648.0

       N       E                     dE             d eps       ncg     rms          rms(c)
DAV:   8    -0.101616749275E+04    0.23511E-03   -0.10619E-03  3208   0.135E-01    0.576E-02
DAV:   9    -0.101616758432E+04   -0.91571E-04   -0.63949E-04  2888   0.768E-02
   1 F= -.10161676E+04 E0= -.10161676E+04  d E =-.259179E-32
the core state eigenenergies are
  65-  1s  -2106.6649  2s   -175.5136  2p   -125.7714

       N       E                     dE             d eps       ncg     rms          rms(c)
DAV:  14    -0.945900542902E+03   -0.84302E-03   -0.10943E-02  3936   0.299E-01    0.111E-01
DAV:  15    -0.945900565728E+03   -0.22826E-04   -0.93663E-04  2832   0.982E-02
   1 F= -.94590057E+03 E0= -.94590057E+03  d E =-.921076E-12
```

The transitions use 1040 bands on a 3×3×2 mesh, and are amplified 200000 times. These are VASP's rows round the strongest, with the energy in eV on its own scale and ε₂ along xx, yy and zz, cut of the off-diagonal columns, which aren't used:

```
   2091.032831470861      0.006661219731      0.017903934331      0.859330589797
   2091.057974965735      0.002445288335      0.009253116118      0.378792982602
   2091.083118460609      0.000653998872      0.022875129420      0.538118217320
   2091.108261955482      0.000777609821      0.107294470472      2.345242370477
   2091.133405450356      0.002817857162      0.349243116336      7.646101544026
   2091.158548945230      0.007173933989      0.754837694692     16.617712359581
   2091.183692440104      0.011837837994      1.090634669943     24.195406471313
   2091.208835934978      0.013836963145      1.055018386875     23.625188095221
   2091.233979429851      0.017024172492      0.689166219524     15.510046991168
   2091.259122924725      0.031765195462      0.332250488494      7.192601765518
   2091.284266419599      0.056998248808      0.173915675228      3.069804845483
   2091.309409914473      0.071245321841      0.135991805883      1.818034593435
   2091.334553409347      0.060226184820      0.103900671278      1.179415025436
```

In the strongest row the mean of xx, yy and zz is 8.43, so before any further broadening σ = 2091.2 eV × (8.43/200000) × 1262 Å³/(ħc = 1973.3 eV Å) = 5.64 Mb, as 1 Å² is 100 Mb. The table's scale differs from the bands' by a constant, and on theirs that row is at 7.07 eV.

With the PAW file's arbitrary constant, the hole changes the energy by (-945.901) − (-1016.168) = 70.267 eV, and the lowest empty level is at 5.856 eV. So on the scale with that constant, which isn't the photon's energy, the transitions begin at 76.123 eV. This site stands for P5.

A hole in P7's 1s shell, on a 2×2×1 mesh. The settings with the hole are below, and then the last cycles without it and with it.

```
ENCUT = 450
LREAL = Auto
NBANDS = 339
ISMEAR = 0
SIGMA = 0.03
METAGGA = R2SCAN
ICORELEVEL = 2
CLNT = 2
CLN = 1
CLL = 0
CLZ = 1
NELECT = 648.0

       N       E                     dE             d eps       ncg     rms          rms(c)
DAV:   8    -0.101616003361E+04    0.23894E-03   -0.11931E-03  3400   0.141E-01    0.588E-02
DAV:   9    -0.101616012574E+04   -0.92135E-04   -0.59007E-04  2808   0.763E-02
   1 F= -.10161601E+04 E0= -.10161601E+04  d E =-.491665E-39
the core state eigenenergies are
  65-  1s  -2106.6104  2s   -175.4379  2p   -125.6971

       N       E                     dE             d eps       ncg     rms          rms(c)
DAV:  17    -0.945894562987E+03    0.62120E-04   -0.15081E-03  3296   0.211E-01    0.671E-02
DAV:  18    -0.945894476900E+03    0.86086E-04   -0.61208E-04  2488   0.127E-01
   1 F= -.94589448E+03 E0= -.94589448E+03  d E =-.176887E-16
```

The transitions use 1040 bands on a 3×3×2 mesh, and are amplified 200000 times. These are VASP's rows round the strongest, with the energy in eV on its own scale and ε₂ along xx, yy and zz, cut of the off-diagonal columns, which aren't used:

```
   2091.971231794880      0.051946325865      0.286378436642      0.146544358508
   2091.996352864740      0.234527027778      0.778930079348      0.044876222886
   2092.021473934600      0.997153937041      1.741924593256      0.058897625457
   2092.046595004460      3.067490295793      3.665489119183      0.085322475327
   2092.071716074320      6.989547111532      7.425475583531      0.127932827006
   2092.096837144180     11.631778311344     12.489459604431      0.185066575226
   2092.121958214039     13.523012789469     15.091005100661      0.211221680269
   2092.147079283900     10.554510704658     12.125458170495      0.168675103102
   2092.172200353759      5.579396753829      6.282911591431      0.098557454931
   2092.197321423619      2.506826679283      2.142105724585      0.070169146225
   2092.222442493479      1.763874544717      0.610599739604      0.094447477326
   2092.247563563339      1.724025727362      0.282392765485      0.125145686449
   2092.272684633199      1.351789472976      0.181537027585      0.115890006164
```

In the strongest row the mean of xx, yy and zz is 9.61, so before any further broadening σ = 2092.1 eV × (9.61/200000) × 1262 Å³/(ħc = 1973.3 eV Å) = 6.43 Mb, as 1 Å² is 100 Mb. The table's scale differs from the bands' by a constant, and on theirs that row is at 8.01 eV.

With the PAW file's arbitrary constant, the hole changes the energy by (-945.894) − (-1016.160) = 70.266 eV, and the lowest empty level is at 6.087 eV. So on the scale with that constant, which isn't the photon's energy, the transitions begin at 76.352 eV. This site stands for P4, P6, P7, P8.

A hole in Ca2's 1s shell, on a 2×2×1 mesh. The settings with the hole are below, and then the last cycles without it and with it.

```
ENCUT = 450
LREAL = Auto
NBANDS = 340
ISMEAR = 0
SIGMA = 0.03
NELECT = 650.0
METAGGA = R2SCAN
ICORELEVEL = 2
CLNT = 3
CLN = 1
CLL = 0
CLZ = 1

       N       E                     dE             d eps       ncg     rms          rms(c)
DAV:   8    -0.102137394731E+04    0.16319E-03   -0.82048E-04  2928   0.105E-01    0.502E-02
DAV:   9    -0.102137401424E+04   -0.66925E-04   -0.19065E-04  1744   0.590E-02
   1 F= -.10213740E+04 E0= -.10213740E+04  d E =-.123683E-37
the core state eigenenergies are
  81-  1s  -3978.6675  2s   -415.4401  2p   -336.1800

       N       E                     dE             d eps       ncg     rms          rms(c)
DAV:  17    -0.106611429069E+04    0.30748E-07   -0.10712E-03  3464   0.101E-01    0.181E-01
DAV:  18    -0.106611428456E+04    0.61281E-05   -0.86065E-05  1504   0.369E-02
   1 F= -.10661143E+04 E0= -.10661143E+04  d E =-.806600E-14
```

The transitions use 1040 bands on a 3×3×2 mesh, and are amplified 600000 times. These are VASP's rows round the strongest, with the energy in eV on its own scale and ε₂ along xx, yy and zz, cut of the off-diagonal columns, which aren't used:

```
   3965.962914509474      0.205151930362      0.131618983002      0.287507188014
   3965.988048588386      0.201480527064      0.150926065426      0.239877271477
   3966.013182667297      0.184219513856      0.175216297907      0.242028252139
   3966.038316746209      0.192323672476      0.198616046856      0.267306091918
   3966.063450825121      0.251678720891      0.221338076406      0.305627253796
   3966.088584904032      0.332974865624      0.237394572186      0.347263370586
   3966.113718982943      0.372406635632      0.238748822040      0.360357694494
   3966.138853061855      0.339726084857      0.223925419250      0.338960774012
   3966.163987140766      0.263250143174      0.199529187437      0.316187485171
   3966.189121219678      0.192532719125      0.170710128807      0.319349830273
   3966.214255298589      0.156171865524      0.141117210179      0.337272723379
   3966.239389377501      0.145289202116      0.119872337312      0.344173068352
   3966.264523456412      0.141246039910      0.114644311716      0.345418966458
```

In the strongest row the mean of xx, yy and zz is 0.324, so before any further broadening σ = 3966.1 eV × (0.324/600000) × 1262 Å³/(ħc = 1973.3 eV Å) = 0.137 Mb, as 1 Å² is 100 Mb. The table's scale differs from the bands' by a constant, and on theirs that row is at 18.97 eV.

With the PAW file's arbitrary constant, the hole changes the energy by (-1066.114) − (-1021.374) = -44.740 eV, and the lowest empty level is at 4.185 eV. So on the scale with that constant, which isn't the photon's energy, the transitions begin at -40.556 eV. This site stands for Ca2.

A hole in Ca4's 1s shell, on a 2×2×1 mesh. The settings with the hole are below, and then the last cycles without it and with it.

```
ENCUT = 450
LREAL = Auto
NBANDS = 340
ISMEAR = 0
SIGMA = 0.03
NELECT = 650.0
METAGGA = R2SCAN
ICORELEVEL = 2
CLNT = 3
CLN = 1
CLL = 0
CLZ = 1

       N       E                     dE             d eps       ncg     rms          rms(c)
DAV:   8    -0.102138128844E+04    0.13029E-03   -0.96971E-04  3152   0.110E-01    0.514E-02
DAV:   9    -0.102138134793E+04   -0.59489E-04   -0.11496E-04  1600   0.627E-02
   1 F= -.10213813E+04 E0= -.10213813E+04  d E =-.117870E-29
the core state eigenenergies are
  81-  1s  -3978.7163  2s   -415.4911  2p   -336.2302

       N       E                     dE             d eps       ncg     rms          rms(c)
DAV:  18    -0.106622016065E+04    0.18543E-03   -0.71465E-04  2736   0.136E-01    0.111E-01
DAV:  19    -0.106622013746E+04    0.23192E-04   -0.32715E-04  1872   0.653E-02
   1 F= -.10662201E+04 E0= -.10662201E+04  d E =-.733852E-29
```

The transitions use 1040 bands on a 3×3×2 mesh, and are amplified 600000 times. These are VASP's rows round the strongest, with the energy in eV on its own scale and ε₂ along xx, yy and zz, cut of the off-diagonal columns, which aren't used:

```
   3963.226644067132      0.264169365135      0.351002471013      0.319520775955
   3963.251769127064      0.235976408975      0.340076465848      0.297088674518
   3963.276894186996      0.224204407135      0.337606419709      0.236687555236
   3963.302019246928      0.235934488971      0.369755748159      0.204827954365
   3963.327144306860      0.279490453708      0.426461324621      0.220969223880
   3963.352269366792      0.339037136692      0.455600327490      0.248409499009
   3963.377394426724      0.376649169472      0.439590303671      0.254319686312
   3963.402519486656      0.373833817449      0.410899089043      0.240587485237
   3963.427644546588      0.344569072130      0.411375004599      0.224754167502
   3963.452769606520      0.316645857771      0.454376103257      0.219914570950
   3963.477894666452      0.309680820228      0.487333657248      0.229768382696
   3963.503019726385      0.316401181040      0.454514509002      0.238152201328
   3963.528144786316      0.305828086291      0.366725937876      0.223496337823
```

In the strongest row the mean of xx, yy and zz is 0.357, so before any further broadening σ = 3963.4 eV × (0.357/600000) × 1262 Å³/(ħc = 1973.3 eV Å) = 0.151 Mb, as 1 Å² is 100 Mb. The table's scale differs from the bands' by a constant, and on theirs that row is at 16.23 eV.

With the PAW file's arbitrary constant, the hole changes the energy by (-1066.220) − (-1021.381) = -44.839 eV, and the lowest empty level is at 4.142 eV. So on the scale with that constant, which isn't the photon's energy, the transitions begin at -40.696 eV. This site stands for Ca4.

A hole in Ca5's 1s shell, on a 2×2×1 mesh. The settings with the hole are below, and then the last cycles without it and with it.

```
ENCUT = 450
LREAL = Auto
NBANDS = 340
ISMEAR = 0
SIGMA = 0.03
NELECT = 650.0
METAGGA = R2SCAN
ICORELEVEL = 2
CLNT = 3
CLN = 1
CLL = 0
CLZ = 1

       N       E                     dE             d eps       ncg     rms          rms(c)
DAV:   8    -0.102136382357E+04    0.17334E-03   -0.12821E-03  3440   0.131E-01    0.608E-02
DAV:   9    -0.102136389781E+04   -0.74247E-04   -0.15253E-04  1680   0.749E-02
   1 F= -.10213639E+04 E0= -.10213639E+04  d E =-.111265E-28
the core state eigenenergies are
  81-  1s  -3979.1020  2s   -415.8590  2p   -336.6008

       N       E                     dE             d eps       ncg     rms          rms(c)
DAV:  17    -0.106567841130E+04    0.27000E-03   -0.17970E-03  3712   0.182E-01    0.962E-02
DAV:  18    -0.106567833639E+04    0.74914E-04   -0.73131E-04  2760   0.962E-02
   1 F= -.10656783E+04 E0= -.10656783E+04  d E =-.673156E-33
```

The transitions use 1040 bands on a 3×3×2 mesh, and are amplified 600000 times. These are VASP's rows round the strongest, with the energy in eV on its own scale and ε₂ along xx, yy and zz, cut of the off-diagonal columns, which aren't used:

```
   3962.405837749991      0.194379495728      0.359965532526      0.549807866023
   3962.430984896135      0.198915108627      0.339802233520      0.457626195917
   3962.456132042278      0.247335873337      0.337762627921      0.409604147527
   3962.481279188421      0.314486832570      0.353641847426      0.433694636302
   3962.506426334564      0.372841554980      0.362561964332      0.555521900892
   3962.531573480707      0.398156903171      0.359472320636      0.748961957296
   3962.556720626850      0.382056296779      0.341190953644      0.869187002880
   3962.581867772994      0.340370828512      0.306912737346      0.803977524589
   3962.607014919136      0.282260137422      0.280991187406      0.624725320338
   3962.632162065280      0.217864499998      0.285775778699      0.474193442521
   3962.657309211423      0.175500716870      0.300791406803      0.405036087779
   3962.682456357566      0.171059984398      0.289846647652      0.388399154728
   3962.707603503709      0.193842594748      0.270463527464      0.392251919515
```

In the strongest row the mean of xx, yy and zz is 0.531, so before any further broadening σ = 3962.6 eV × (0.531/600000) × 1262 Å³/(ħc = 1973.3 eV Å) = 0.224 Mb, as 1 Å² is 100 Mb. The table's scale differs from the bands' by a constant, and on theirs that row is at 15.41 eV.

With the PAW file's arbitrary constant, the hole changes the energy by (-1065.678) − (-1021.364) = -44.314 eV, and the lowest empty level is at 3.988 eV. So on the scale with that constant, which isn't the photon's energy, the transitions begin at -40.326 eV. This site stands for Ca1, Ca5.

A hole in Ca6's 1s shell, on a 2×2×1 mesh. The settings with the hole are below, and then the last cycles without it and with it.

```
ENCUT = 450
LREAL = Auto
NBANDS = 340
ISMEAR = 0
SIGMA = 0.03
NELECT = 650.0
METAGGA = R2SCAN
ICORELEVEL = 2
CLNT = 3
CLN = 1
CLL = 0
CLZ = 1

       N       E                     dE             d eps       ncg     rms          rms(c)
DAV:   8    -0.102137588522E+04    0.17680E-03   -0.83141E-04  2864   0.104E-01    0.528E-02
DAV:   9    -0.102137595766E+04   -0.72444E-04   -0.19719E-04  1752   0.595E-02
   1 F= -.10213760E+04 E0= -.10213760E+04  d E =-.438866E-36
the core state eigenenergies are
  81-  1s  -3978.8848  2s   -415.6463  2p   -336.3873

       N       E                     dE             d eps       ncg     rms          rms(c)
DAV:  16    -0.106594609813E+04    0.21825E-03   -0.20014E-03  3544   0.183E-01    0.436E-01
DAV:  17    -0.106594604390E+04    0.54237E-04   -0.76314E-04  2680   0.896E-02
   1 F= -.10659460E+04 E0= -.10659460E+04  d E =-.538009E-50
```

The transitions use 1040 bands on a 3×3×2 mesh, and are amplified 600000 times. These are VASP's rows round the strongest, with the energy in eV on its own scale and ε₂ along xx, yy and zz, cut of the off-diagonal columns, which aren't used:

```
   3964.966278532374      0.159241767485      0.167439574177      0.192956473827
   3964.991414674487      0.155252120035      0.204045255878      0.212174072280
   3965.016550816600      0.146629213912      0.222041750197      0.233347311795
   3965.041686958712      0.137384775434      0.228890760246      0.270221702905
   3965.066823100825      0.132176855116      0.260534492692      0.360424763562
   3965.091959242938      0.127311208808      0.307721988135      0.493130492860
   3965.117095385051      0.113790137977      0.323566602118      0.592599301574
   3965.142231527163      0.095656460031      0.301576066539      0.607732377297
   3965.167367669276      0.089865552910      0.271052919720      0.559356678922
   3965.192503811389      0.102012898237      0.249475185031      0.484523707036
   3965.217639953501      0.117863694093      0.238767077872      0.403077818803
   3965.242776095614      0.123048989942      0.235016487954      0.350108211970
   3965.267912237727      0.121494364344      0.231606580547      0.351937496768
```

In the strongest row the mean of xx, yy and zz is 0.343, so before any further broadening σ = 3965.1 eV × (0.343/600000) × 1262 Å³/(ħc = 1973.3 eV Å) = 0.145 Mb, as 1 Å² is 100 Mb. The table's scale differs from the bands' by a constant, and on theirs that row is at 17.97 eV.

With the PAW file's arbitrary constant, the hole changes the energy by (-1065.946) − (-1021.376) = -44.570 eV, and the lowest empty level is at 4.051 eV. So on the scale with that constant, which isn't the photon's energy, the transitions begin at -40.519 eV. This site stands for Ca3, Ca6.

A hole in Sc2's 1s shell, on a 2×2×1 mesh. The settings with the hole are below, and then the last cycles without it and with it.

```
ENCUT = 450
LREAL = Auto
NBANDS = 339
ISMEAR = 0
SIGMA = 0.03
METAGGA = R2SCAN
ICORELEVEL = 2
CLNT = 4
CLN = 1
CLL = 0
CLZ = 1
NELECT = 648.0

       N       E                     dE             d eps       ncg     rms          rms(c)
DAV:   8    -0.101893482479E+04    0.16278E-03   -0.11563E-03  3778   0.136E-01    0.622E-02
DAV:   9    -0.101893486524E+04   -0.40447E-04   -0.27295E-04  1872   0.885E-02
   1 F= -.10189349E+04 E0= -.10189349E+04  d E =-.184003E-41
the core state eigenenergies are
  93-  1s  -4431.4705  2s   -479.4449  2p   -393.8181

       N       E                     dE             d eps       ncg     rms          rms(c)
DAV:  15    -0.109326220046E+04    0.53497E-04   -0.27810E-03  4528   0.193E-01    0.690E-02
DAV:  16    -0.109326225674E+04   -0.56276E-04   -0.70259E-04  2080   0.873E-02
   1 F= -.10932623E+04 E0= -.10932623E+04  d E =-.235169E-15
```

The transitions use 1040 bands on a 3×3×2 mesh, and are amplified 800000 times. These are VASP's rows round the strongest, with the energy in eV on its own scale and ε₂ along xx, yy and zz, cut of the off-diagonal columns, which aren't used:

```
   4415.191834318245      0.281966422804      0.143074113383      0.188882364777
   4415.217388804961      0.257990720380      0.110424525934      0.165957266705
   4415.242943291678      0.250941606269      0.109860404654      0.202301502692
   4415.268497778394      0.275278124672      0.123025972958      0.268913704022
   4415.294052265110      0.350363754339      0.146434451392      0.317434731338
   4415.319606751826      0.439303561164      0.185731947577      0.331527357058
   4415.345161238542      0.454146040385      0.233126167367      0.321613336943
   4415.370715725257      0.388223478737      0.268560059507      0.294494252785
   4415.396270211973      0.319193649367      0.264746687887      0.252114986314
   4415.421824698689      0.292028000770      0.224129690542      0.210486357226
   4415.447379185405      0.293997007581      0.189853002425      0.184818051316
   4415.472933672122      0.309945377976      0.186863745246      0.179303254758
   4415.498488158838      0.335305787119      0.197987429773      0.198178218714
```

In the strongest row the mean of xx, yy and zz is 0.336, so before any further broadening σ = 4415.3 eV × (0.336/800000) × 1262 Å³/(ħc = 1973.3 eV Å) = 0.119 Mb, as 1 Å² is 100 Mb. The table's scale differs from the bands' by a constant, and on theirs that row is at 21.69 eV.

With the PAW file's arbitrary constant, the hole changes the energy by (-1093.262) − (-1018.935) = -74.327 eV, and the lowest empty level is at 2.446 eV. So on the scale with that constant, which isn't the photon's energy, the transitions begin at -71.881 eV. This site stands for Sc2.

A hole in Sc3's 1s shell, on a 2×2×1 mesh. The settings with the hole are below, and then the last cycles without it and with it.

```
ENCUT = 450
LREAL = Auto
NBANDS = 339
ISMEAR = 0
SIGMA = 0.03
METAGGA = R2SCAN
ICORELEVEL = 2
CLNT = 4
CLN = 1
CLL = 0
CLZ = 1
NELECT = 648.0

       N       E                     dE             d eps       ncg     rms          rms(c)
DAV:   8    -0.101893800182E+04    0.11401E-03   -0.13092E-03  3738   0.145E-01    0.615E-02
DAV:   9    -0.101893803454E+04   -0.32712E-04   -0.22473E-04  1712   0.964E-02
   1 F= -.10189380E+04 E0= -.10189380E+04  d E =-.257216E-39
the core state eigenenergies are
  93-  1s  -4431.1353  2s   -479.1219  2p   -393.4938

       N       E                     dE             d eps       ncg     rms          rms(c)
DAV:  15    -0.109355908570E+04    0.88630E-04   -0.13880E-03  3464   0.129E-01    0.697E-02
DAV:  16    -0.109355903082E+04    0.54874E-04   -0.32240E-04  1800   0.709E-02
   1 F= -.10935590E+04 E0= -.10935590E+04  d E =-.118541E-26
```

The transitions use 1040 bands on a 3×3×2 mesh, and are amplified 800000 times. These are VASP's rows round the strongest, with the energy in eV on its own scale and ε₂ along xx, yy and zz, cut of the off-diagonal columns, which aren't used:

```
   4409.448723668396      0.236684670399      0.254803105379      0.208750543790
   4409.474265621918      0.223257113600      0.246201516156      0.191575416415
   4409.499807575439      0.219220702102      0.220633790818      0.163876477101
   4409.525349528962      0.237449713799      0.217764725185      0.149311382251
   4409.550891482483      0.288611253357      0.257730477727      0.150627754346
   4409.576433436006      0.359119630275      0.331555234534      0.160260027453
   4409.601975389527      0.409837348041      0.387796337083      0.171835353476
   4409.627517343049      0.404031216564      0.364995665829      0.173546953076
   4409.653059296571      0.353011352931      0.280203162329      0.155923922427
   4409.678601250093      0.305938193523      0.208806762747      0.128255469539
   4409.704143203615      0.290060043657      0.188709062933      0.110027468043
   4409.729685157136      0.292044818291      0.210360777245      0.119275244151
   4409.755227110659      0.285953062310      0.258237547772      0.161583391010
```

In the strongest row the mean of xx, yy and zz is 0.323, so before any further broadening σ = 4409.6 eV × (0.323/800000) × 1262 Å³/(ħc = 1973.3 eV Å) = 0.114 Mb, as 1 Å² is 100 Mb. The table's scale differs from the bands' by a constant, and on theirs that row is at 15.95 eV.

With the PAW file's arbitrary constant, the hole changes the energy by (-1093.559) − (-1018.938) = -74.621 eV, and the lowest empty level is at 2.633 eV. So on the scale with that constant, which isn't the photon's energy, the transitions begin at -71.988 eV. This site stands for Sc1, Sc3.

A hole in Sc4's 1s shell, on a 2×2×1 mesh. The settings with the hole are below, and then the last cycles without it and with it.

```
ENCUT = 450
LREAL = Auto
NBANDS = 339
ISMEAR = 0
SIGMA = 0.03
METAGGA = R2SCAN
ICORELEVEL = 2
CLNT = 4
CLN = 1
CLL = 0
CLZ = 1
NELECT = 648.0

       N       E                     dE             d eps       ncg     rms          rms(c)
DAV:   8    -0.101894235674E+04    0.16369E-03   -0.11949E-03  3728   0.139E-01    0.620E-02
DAV:   9    -0.101894241337E+04   -0.56632E-04   -0.26764E-04  1824   0.899E-02
   1 F= -.10189424E+04 E0= -.10189424E+04  d E =-.548008E-11
the core state eigenenergies are
  93-  1s  -4430.7814  2s   -478.7960  2p   -393.1653

       N       E                     dE             d eps       ncg     rms          rms(c)
DAV:  18    -0.109384622990E+04    0.30997E-03   -0.10793E-03  3168   0.124E-01    0.126E-01
DAV:  19    -0.109384622833E+04    0.15676E-05   -0.26909E-04  1744   0.655E-02
   1 F= -.10938462E+04 E0= -.10938462E+04  d E =-.724925E-23
```

The transitions use 1040 bands on a 3×3×2 mesh, and are amplified 800000 times. These are VASP's rows round the strongest, with the energy in eV on its own scale and ε₂ along xx, yy and zz, cut of the off-diagonal columns, which aren't used:

```
   4416.123905520017      0.346482378546      0.238419086893      0.296068512400
   4416.149439483284      0.385378607270      0.258456193287      0.364416974488
   4416.174973446551      0.381370819089      0.296089591859      0.387379281109
   4416.200507409818      0.379765931981      0.354596904961      0.349502266646
   4416.226041373086      0.388401549318      0.399885429251      0.288626340316
   4416.251575336352      0.398722077911      0.414427352506      0.274904031193
   4416.277109299619      0.412589593865      0.398553713226      0.332900928431
   4416.302643262887      0.391733387227      0.341424655682      0.402054191664
   4416.328177226153      0.333563897181      0.263810688978      0.426335611707
   4416.353711189421      0.282734847475      0.201363458144      0.404148960936
   4416.379245152688      0.254621532384      0.163919384595      0.349374585292
   4416.404779115955      0.251198101979      0.151113156942      0.291502307755
   4416.430313079222      0.261022143983      0.157834650236      0.260139215777
```

In the strongest row the mean of xx, yy and zz is 0.381, so before any further broadening σ = 4416.3 eV × (0.381/800000) × 1262 Å³/(ħc = 1973.3 eV Å) = 0.135 Mb, as 1 Å² is 100 Mb. The table's scale differs from the bands' by a constant, and on theirs that row is at 22.62 eV.

With the PAW file's arbitrary constant, the hole changes the energy by (-1093.846) − (-1018.942) = -74.904 eV, and the lowest empty level is at 2.982 eV. So on the scale with that constant, which isn't the photon's energy, the transitions begin at -71.922 eV. This site stands for Sc4.

### Ca3P2O8, a competing phase

Within 0.02 Å its space group is R3, and its cell of 91 atoms has these vectors in Å, which fix x, y and z: a₁ = (-5.1886, 8.9870, 0.0000); a₂ = (5.1886, 8.9870, 0.0000); a₃ = (-5.1886, -2.9957, -12.3607). Each atom's number in VASP's tables for this cell (a supercell has its own), its site and its fractional coordinates are:

(This output is printed above, under “Field gradients at the nuclei of Ca3Sc2P4O16, polymorph F1”.)

(This table is printed above, under “NMR shieldings of Ca3Sc2P4O16, polymorph F1”.)

Its holes are made in a supercell of 91 atoms, in which a hole's images lie at least 10.4 Å away. The electron leaves the cell, whose charge a uniform background cancels.

With this electronic permittivity, from r²SCAN for independent particles, the images' energy is 0.673 eV.

```
  frequency dependent      REAL DIELECTRIC FUNCTION (independent particle, no local field effects) density-density
     E(ev)        X           Y           Z
  ------------------------------------------------
    0.000000    2.860039    2.860039    2.863546
```

Only the diagonal is shown and used.

A hole in O7's 1s shell, on a 2×2×2 mesh. The settings with the hole are below, and then the last cycles without it and with it.

(This output is printed above, under “Core-level photoemission of Ca3Sc2P4O16, polymorph F1”.)

The transitions use 944 bands on a 3×3×2 mesh, and are amplified 10000 times. These are VASP's rows round the strongest, with the energy in eV on its own scale and ε₂ along xx, yy and zz, cut of the off-diagonal columns, which aren't used:

```
    524.159117719882      0.685692661679      0.862720537266      0.488821954050
    524.180004093550      0.693511014676      0.943440776495      0.488297124939
    524.200890467219      0.667720923737      1.030038693448      0.526760153017
    524.221776840888      0.674655268804      1.118195059735      0.566885741268
    524.242663214556      0.732349944753      1.214210138778      0.572377678367
    524.263549588225      0.800435414275      1.319027193837      0.547831189354
    524.284435961894      0.816795216243      1.384530958371      0.521536093591
    524.305322335562      0.764993448545      1.352407606387      0.509388819421
    524.326208709231      0.696929868091      1.243017168614      0.509667199406
    524.347095082900      0.672031258715      1.150539037233      0.509883953203
    524.367981456568      0.694294455383      1.137614543692      0.495520571375
    524.388867830237      0.723212716869      1.161044166132      0.466433481473
    524.409754203906      0.730618729143      1.129000139296      0.443007879750
```

In the strongest row the mean of xx, yy and zz is 0.908, so before any further broadening σ = 524.3 eV × (0.908/10000) × 1153 Å³/(ħc = 1973.3 eV Å) = 2.78 Mb, as 1 Å² is 100 Mb. The table's scale differs from the bands' by a constant, and on theirs that row is at 9.58 eV.

With the PAW file's arbitrary constant, the hole changes the energy by (-1025.489) − (-895.407) = -130.083 eV, and the lowest empty level is at 7.548 eV. So on the scale with that constant, which isn't the photon's energy, the transitions begin at -122.534 eV. This site stands for O6, O7.

A hole in O12's 1s shell, on a 2×2×2 mesh. The settings with the hole are below, and then the last cycles without it and with it.

(This output is printed above, under “Core-level photoemission of Ca3Sc2P4O16, polymorph F1”.)

The transitions use 944 bands on a 3×3×2 mesh, and are amplified 10000 times. These are VASP's rows round the strongest, with the energy in eV on its own scale and ε₂ along xx, yy and zz, cut of the off-diagonal columns, which aren't used:

```
    523.036265435422      1.000253296925      0.616990601368      0.406032409438
    523.057219429714      0.778771819332      0.464276512548      0.320891316084
    523.078173424005      0.699460703349      0.295295475255      0.279698504274
    523.099127418296      0.980563242917      0.230289136165      0.360221950263
    523.120081412587      1.560338773623      0.285489213974      0.525289639090
    523.141035406878      2.114361044154      0.384791315145      0.674145858012
    523.161989401170      2.300019665281      0.438169059619      0.764785769201
    523.182943395461      2.050927995420      0.411895445437      0.836684727934
    523.203897389752      1.635628349822      0.341469701349      0.915609313070
    523.224851384043      1.406565123404      0.285130826260      0.988701695310
    523.245805378334      1.489648568117      0.264888396240      1.062291074074
    523.266759372625      1.680099949355      0.251504131367      1.125380638078
    523.287713366917      1.650132084665      0.212201857139      1.111462330073
```

In the strongest row the mean of xx, yy and zz is 1.17, so before any further broadening σ = 523.2 eV × (1.17/10000) × 1153 Å³/(ħc = 1973.3 eV Å) = 3.57 Mb, as 1 Å² is 100 Mb. The table's scale differs from the bands' by a constant, and on theirs that row is at 8.46 eV.

With the PAW file's arbitrary constant, the hole changes the energy by (-1024.938) − (-895.399) = -129.539 eV, and the lowest empty level is at 7.301 eV. So on the scale with that constant, which isn't the photon's energy, the transitions begin at -122.238 eV. This site stands for O10, O12, O16.

A hole in O13's 1s shell, on a 2×2×2 mesh. The settings with the hole are below, and then the last cycles without it and with it.

(This output is printed above, under “Core-level photoemission of Ca3Sc2P4O16, polymorph F1”.)

The transitions use 944 bands on a 3×3×2 mesh, and are amplified 10000 times. These are VASP's rows round the strongest, with the energy in eV on its own scale and ε₂ along xx, yy and zz, cut of the off-diagonal columns, which aren't used:

```
    523.997398259223      0.443931506325      0.378129454492      0.357836003958
    524.018344082226      0.549711583108      0.415272410056      0.415896010815
    524.039289905229      0.704030960438      0.480880221518      0.508746721452
    524.060235728231      0.916663231688      0.534273958908      0.596601184884
    524.081181551234      1.171152936042      0.536959395774      0.622557697411
    524.102127374237      1.413947934056      0.489494039392      0.578647112320
    524.123073197240      1.568235480480      0.434713533239      0.507980938319
    524.144019020242      1.579225657151      0.425669344499      0.457761582201
    524.164964843245      1.454709605767      0.487796717635      0.448104620683
    524.185910666248      1.261130234984      0.595478275407      0.467820948660
    524.206856489250      1.087203630147      0.684648639006      0.490545535499
    524.227802312253      0.998711321264      0.709163672822      0.507966319160
    524.248748135256      0.994278125482      0.676378662471      0.538672524192
```

In the strongest row the mean of xx, yy and zz is 0.837, so before any further broadening σ = 524.1 eV × (0.837/10000) × 1153 Å³/(ħc = 1973.3 eV Å) = 2.56 Mb, as 1 Å² is 100 Mb. The table's scale differs from the bands' by a constant, and on theirs that row is at 9.42 eV.

With the PAW file's arbitrary constant, the hole changes the energy by (-1025.084) − (-895.403) = -129.681 eV, and the lowest empty level is at 7.593 eV. So on the scale with that constant, which isn't the photon's energy, the transitions begin at -122.088 eV. This site stands for O1, O5, O8, O9, O11, O13, O14, O15, O18, O19, O20.

A hole in O17's 1s shell, on a 2×2×2 mesh. The settings with the hole are below, and then the last cycles without it and with it.

(This output is printed above, under “Core-level photoemission of Ca3Sc2P4O16, polymorph F1”.)

The transitions use 944 bands on a 3×3×2 mesh, and are amplified 10000 times. These are VASP's rows round the strongest, with the energy in eV on its own scale and ε₂ along xx, yy and zz, cut of the off-diagonal columns, which aren't used:

```
    522.709216113373      0.576115118786      0.173035243233      0.737235461493
    522.730195178765      0.482111123164      0.143730518169      0.629166797475
    522.751174244156      0.349794982512      0.095088245379      0.481248019427
    522.772153309548      0.399256992309      0.082914280525      0.598247574113
    522.793132374939      0.762218018583      0.141442077518      1.166732382739
    522.814111440331      1.322290351162      0.261188156500      2.010658500152
    522.835090505722      1.709357434065      0.391691932416      2.595925300967
    522.856069571114      1.629392326338      0.481193921062      2.515606561523
    522.877048636505      1.198295544350      0.521800283091      1.912724197238
    522.898027701897      0.798506007685      0.572011076136      1.219737810304
    522.919006767289      0.726385629851      0.765163680878      0.710692731622
    522.939985832680      1.038633070230      1.202844595307      0.436351190418
    522.960964898072      1.526093334948      1.740286348573      0.329856267522
```

In the strongest row the mean of xx, yy and zz is 1.57, so before any further broadening σ = 522.8 eV × (1.57/10000) × 1153 Å³/(ħc = 1973.3 eV Å) = 4.78 Mb, as 1 Å² is 100 Mb. The table's scale differs from the bands' by a constant, and on theirs that row is at 8.13 eV.

With the PAW file's arbitrary constant, the hole changes the energy by (-1024.704) − (-895.398) = -129.306 eV, and the lowest empty level is at 7.099 eV. So on the scale with that constant, which isn't the photon's energy, the transitions begin at -122.206 eV. This site stands for O2, O3, O4, O17.

A hole in P1's 1s shell, on a 2×2×2 mesh. The settings with the hole are below, and then the last cycles without it and with it.

```
ENCUT = 450
LREAL = Auto
NBANDS = 301
ISMEAR = 0
SIGMA = 0.03
METAGGA = R2SCAN
ICORELEVEL = 2
CLNT = 2
CLN = 1
CLL = 0
CLZ = 1
NELECT = 574.0

       N       E                     dE             d eps       ncg     rms          rms(c)
DAV:   9    -0.895152976954E+03   -0.12949E-03   -0.70245E-04  2736   0.876E-02    0.307E-02
DAV:  10    -0.895152936257E+03    0.40697E-04   -0.60690E-05  1432   0.404E-02
   1 F= -.89515294E+03 E0= -.89515294E+03  d E =-.131040E-19
the core state eigenenergies are
  57-  1s  -2106.2666  2s   -175.1345  2p   -125.3910

       N       E                     dE             d eps       ncg     rms          rms(c)
DAV:  16    -0.825290204754E+03    0.77646E-04   -0.22674E-03  3416   0.160E-01    0.527E-02
DAV:  17    -0.825290265432E+03   -0.60678E-04   -0.35492E-04  1928   0.853E-02
   1 F= -.82529027E+03 E0= -.82529027E+03  d E =-.861584E-21
```

The transitions use 944 bands on a 3×3×2 mesh, and are amplified 200000 times. These are VASP's rows round the strongest, with the energy in eV on its own scale and ε₂ along xx, yy and zz, cut of the off-diagonal columns, which aren't used:

```
   2091.453340248959      0.108144982548      0.108144982547      0.018527765274
   2091.475976845211      0.775818535613      0.775818535604      0.138421336992
   2091.498613441463      3.770335548801      3.770335548753      0.727436582706
   2091.521250037715     12.456677511997     12.456677511839      2.729912938172
   2091.543886633967     28.075740170496     28.075740170140      7.381735672878
   2091.566523230219     43.309696950531     43.309696949981     14.366690627253
   2091.589159826471     45.865549715179     45.865549714598     19.917731829046
   2091.611796422723     33.442454693519     33.442454693095     19.377987921315
   2091.634433018975     16.836986729640     16.836986729427     13.036911235764
   2091.657069615227      5.869367231534      5.869367231460      5.993376632557
   2091.679706211479      1.420039515875      1.420039515857      1.866565553440
   2091.702342807731      0.238757893638      0.238757893635      0.391468264176
   2091.724979403983      0.027885250651      0.027885250650      0.055064283831
```

In the strongest row the mean of xx, yy and zz is 37.2, so before any further broadening σ = 2091.6 eV × (37.2/200000) × 1153 Å³/(ħc = 1973.3 eV Å) = 22.7 Mb, as 1 Å² is 100 Mb. The table's scale differs from the bands' by a constant, and on theirs that row is at 7.47 eV.

With the PAW file's arbitrary constant, the hole changes the energy by (-825.290) − (-895.153) = 69.863 eV, and the lowest empty level is at 6.924 eV. So on the scale with that constant, which isn't the photon's energy, the transitions begin at 76.787 eV. This site stands for P1.

A hole in P3's 1s shell, on a 2×2×2 mesh. The settings with the hole are below, and then the last cycles without it and with it.

```
ENCUT = 450
LREAL = Auto
NBANDS = 301
ISMEAR = 0
SIGMA = 0.03
METAGGA = R2SCAN
ICORELEVEL = 2
CLNT = 2
CLN = 1
CLL = 0
CLZ = 1
NELECT = 574.0

       N       E                     dE             d eps       ncg     rms          rms(c)
DAV:   9    -0.895145832189E+03   -0.12288E-03   -0.40895E-04  4072   0.772E-02    0.183E-02
DAV:  10    -0.895145820586E+03    0.11602E-04   -0.10997E-04  2840   0.428E-02
   1 F= -.89514582E+03 E0= -.89514582E+03  d E =-.279827E-21
the core state eigenenergies are
  57-  1s  -2105.8090  2s   -174.6498  2p   -124.9081

       N       E                     dE             d eps       ncg     rms          rms(c)
DAV:  15    -0.825709716053E+03    0.17601E-03   -0.24513E-03  6720   0.202E-01    0.715E-02
DAV:  16    -0.825709774813E+03   -0.58759E-04   -0.57771E-04  4488   0.166E-01
   1 F= -.82570977E+03 E0= -.82570977E+03  d E =-.221051E-18
```

The transitions use 944 bands on a 3×3×2 mesh, and are amplified 200000 times. These are VASP's rows round the strongest, with the energy in eV on its own scale and ε₂ along xx, yy and zz, cut of the off-diagonal columns, which aren't used:

```
   2091.699897722639      0.174851552620      0.000801542345      0.083199797343
   2091.722496169631      0.632586173816      0.002708633788      0.305902917305
   2091.745094616623      1.783154266083      0.006701541285      0.888734086383
   2091.767693063615      4.289551291781      0.013448150316      2.225007009942
   2091.790291510607      8.981428837302      0.024200916345      4.826213196421
   2091.812889957600     15.332142565436      0.038970155265      8.441906898455
   2091.835488404592     19.842331662731      0.051510471180     11.112786677180
   2091.858086851584     18.682012234071      0.051818105854     10.609478558041
   2091.880685298576     12.557853192713      0.038025765772      7.222668169287
   2091.903283745568      5.965506875901      0.019851046404      3.471999263470
   2091.925882192560      1.986530395561      0.007239266293      1.168765500495
   2091.948480639553      0.460041258648      0.001818333016      0.273246532193
   2091.971079086545      0.073507718016      0.000311241884      0.044012113350
```

In the strongest row the mean of xx, yy and zz is 10.3, so before any further broadening σ = 2091.8 eV × (10.3/200000) × 1153 Å³/(ħc = 1973.3 eV Å) = 6.32 Mb, as 1 Å² is 100 Mb. The table's scale differs from the bands' by a constant, and on theirs that row is at 7.72 eV.

With the PAW file's arbitrary constant, the hole changes the energy by (-825.710) − (-895.146) = 69.436 eV, and the lowest empty level is at 7.159 eV. So on the scale with that constant, which isn't the photon's energy, the transitions begin at 76.595 eV. This site stands for P3, P6.

A hole in P4's 1s shell, on a 2×2×2 mesh. The settings with the hole are below, and then the last cycles without it and with it.

```
ENCUT = 450
LREAL = Auto
NBANDS = 301
ISMEAR = 0
SIGMA = 0.03
METAGGA = R2SCAN
ICORELEVEL = 2
CLNT = 2
CLN = 1
CLL = 0
CLZ = 1
NELECT = 574.0

       N       E                     dE             d eps       ncg     rms          rms(c)
DAV:   8    -0.895154028700E+03    0.16171E-03   -0.12933E-03  3112   0.128E-01    0.401E-02
DAV:   9    -0.895154050702E+03   -0.22002E-04   -0.27086E-04  1736   0.528E-02
   1 F= -.89515405E+03 E0= -.89515405E+03  d E =-.478719E-19
the core state eigenenergies are
  57-  1s  -2106.1673  2s   -174.9907  2p   -125.2501

       N       E                     dE             d eps       ncg     rms          rms(c)
DAV:  14    -0.825368641062E+03   -0.91343E-04   -0.38210E-03  3648   0.223E-01    0.998E-02
DAV:  15    -0.825368568741E+03    0.72321E-04   -0.79513E-04  2632   0.109E-01
   1 F= -.82536857E+03 E0= -.82536857E+03  d E =-.164827E-11
```

The transitions use 944 bands on a 3×3×2 mesh, and are amplified 200000 times. These are VASP's rows round the strongest, with the energy in eV on its own scale and ε₂ along xx, yy and zz, cut of the off-diagonal columns, which aren't used:

```
   2091.865474885084      0.216263245995      0.216263245992      5.112021661737
   2091.888088289574      1.119661414019      1.119661414005      1.358626228483
   2091.910701694063      4.393879800088      4.393879800032      0.268612758002
   2091.933315098552     12.434282008166     12.434282008009      0.103175070215
   2091.955928503042     25.233705220040     25.233705219720      0.156779653353
   2091.978541907531     36.427447760324     36.427447759863      0.219034192806
   2092.001155312020     37.099893218387     37.099893217917      0.209430409794
   2092.023768716510     26.507830298018     26.507830297682      0.140715731791
   2092.046382120999     13.255575216646     13.255575216478      0.082168252357
   2092.068995525488      4.637758381746      4.637758381687      0.066619302062
   2092.091608929978      1.135129520133      1.135129520119      0.068473400337
   2092.114222334467      0.194544306346      0.194544306344      0.056765953210
   2092.136835738957      0.027533847256      0.027533847256      0.033274680925
```

In the strongest row the mean of xx, yy and zz is 24.8, so before any further broadening σ = 2092.0 eV × (24.8/200000) × 1153 Å³/(ħc = 1973.3 eV Å) = 15.2 Mb, as 1 Å² is 100 Mb. The table's scale differs from the bands' by a constant, and on theirs that row is at 7.89 eV.

With the PAW file's arbitrary constant, the hole changes the energy by (-825.369) − (-895.154) = 69.785 eV, and the lowest empty level is at 6.857 eV. So on the scale with that constant, which isn't the photon's energy, the transitions begin at 76.642 eV. This site stands for P2, P4, P5.

A hole in Ca3's 1s shell, on a 2×2×2 mesh. The settings with the hole are below, and then the last cycles without it and with it.

```
ENCUT = 450
LREAL = Auto
NBANDS = 302
ISMEAR = 0
SIGMA = 0.03
NELECT = 576.0
METAGGA = R2SCAN
ICORELEVEL = 2
CLNT = 3
CLN = 1
CLL = 0
CLZ = 1

       N       E                     dE             d eps       ncg     rms          rms(c)
DAV:   9    -0.900344015841E+03   -0.54208E-04   -0.19531E-03  5616   0.129E-01    0.371E-02
DAV:  10    -0.900344004839E+03    0.11002E-04   -0.28189E-04  3624   0.594E-02
   1 F= -.90034400E+03 E0= -.90034400E+03  d E =-.150895E-34
the core state eigenenergies are
  71-  1s  -3978.7764  2s   -415.5196  2p   -336.2626

       N       E                     dE             d eps       ncg     rms          rms(c)
DAV:  22    -0.945133750352E+03    0.12611E-02   -0.30558E-03  7352   0.192E-01    0.988E-01
DAV:  23    -0.945133811683E+03   -0.61332E-04   -0.33020E-04  3384   0.702E-02
   1 F= -.94513381E+03 E0= -.94513381E+03  d E =-.400123E-17
```

The transitions use 944 bands on a 3×3×2 mesh, and are amplified 600000 times. These are VASP's rows round the strongest, with the energy in eV on its own scale and ε₂ along xx, yy and zz, cut of the off-diagonal columns, which aren't used:

```
   3962.084684920159      1.074983689829      0.158640346630      0.289240993207
   3962.109769285522      1.199669412226      0.197317825089      0.303413154929
   3962.134853650885      1.207420812733      0.241705740910      0.310972793616
   3962.159938016248      1.189906321469      0.272159196131      0.321488106317
   3962.185022381611      1.239344434087      0.294728027120      0.329650601893
   3962.210106746973      1.350845260640      0.327246297817      0.334306760236
   3962.235191112336      1.428950641368      0.355875521855      0.332910496056
   3962.260275477699      1.382245512711      0.357755691192      0.306743795708
   3962.285359843062      1.228677298721      0.325251572565      0.251496576247
   3962.310444208425      1.047286760904      0.269367928789      0.196989928379
   3962.335528573788      0.902116829077      0.225460198885      0.182594570887
   3962.360612939151      0.824113875104      0.213680701152      0.216850597731
   3962.385697304514      0.776906946402      0.211884507813      0.265017217269
```

In the strongest row the mean of xx, yy and zz is 0.706, so before any further broadening σ = 3962.2 eV × (0.706/600000) × 1153 Å³/(ħc = 1973.3 eV Å) = 0.272 Mb, as 1 Å² is 100 Mb. The table's scale differs from the bands' by a constant, and on theirs that row is at 15.09 eV.

With the PAW file's arbitrary constant, the hole changes the energy by (-945.134) − (-900.344) = -44.790 eV, and the lowest empty level is at 4.306 eV. So on the scale with that constant, which isn't the photon's energy, the transitions begin at -40.484 eV. This site stands for Ca3, Ca4, Ca6.

A hole in Ca5's 1s shell, on a 2×2×2 mesh. The settings with the hole are below, and then the last cycles without it and with it.

```
ENCUT = 450
LREAL = Auto
NBANDS = 302
ISMEAR = 0
SIGMA = 0.03
NELECT = 576.0
METAGGA = R2SCAN
ICORELEVEL = 2
CLNT = 3
CLN = 1
CLL = 0
CLZ = 1

       N       E                     dE             d eps       ncg     rms          rms(c)
DAV:   9    -0.900350520795E+03   -0.50664E-04   -0.18305E-03  5536   0.122E-01    0.355E-02
DAV:  10    -0.900350512190E+03    0.86049E-05   -0.22863E-04  3312   0.556E-02
   1 F= -.90035051E+03 E0= -.90035051E+03  d E =-.125570E-38
the core state eigenenergies are
  71-  1s  -3978.4881  2s   -415.2556  2p   -335.9960

       N       E                     dE             d eps       ncg     rms          rms(c)
DAV:  25    -0.945369974577E+03    0.28618E-03   -0.11368E-03  6256   0.130E-01    0.309E-01
DAV:  26    -0.945369972182E+03    0.23944E-05   -0.33410E-04  3664   0.565E-02
   1 F= -.94536997E+03 E0= -.94536997E+03  d E =-.134747E-39
```

The transitions use 944 bands on a 3×3×2 mesh, and are amplified 600000 times. These are VASP's rows round the strongest, with the energy in eV on its own scale and ε₂ along xx, yy and zz, cut of the off-diagonal columns, which aren't used:

```
   3963.160162542275      0.198271859548      0.202877886650      0.204055989926
   3963.185237526912      0.204978826010      0.206564784885      0.262755466817
   3963.210312511550      0.222155320812      0.236882891099      0.332434038227
   3963.235387496188      0.239823693406      0.290216153699      0.389619744705
   3963.260462480825      0.245016203919      0.381861740389      0.431064247123
   3963.285537465463      0.237116487724      0.499556554324      0.457113800410
   3963.310612450101      0.231038546212      0.559639599443      0.465347230996
   3963.335687434738      0.239476685894      0.510802776747      0.460791710880
   3963.360762419376      0.251471965132      0.400840113928      0.422507211915
   3963.385837404013      0.251214838557      0.310180834282      0.329380106742
   3963.410912388651      0.252835519013      0.280953713304      0.228358019008
   3963.435987373288      0.268664424184      0.287193778879      0.173860369866
   3963.461062357926      0.285699593439      0.275446527341      0.169559880325
```

In the strongest row the mean of xx, yy and zz is 0.419, so before any further broadening σ = 3963.3 eV × (0.419/600000) × 1153 Å³/(ħc = 1973.3 eV Å) = 0.162 Mb, as 1 Å² is 100 Mb. The table's scale differs from the bands' by a constant, and on theirs that row is at 16.16 eV.

With the PAW file's arbitrary constant, the hole changes the energy by (-945.370) − (-900.351) = -45.019 eV, and the lowest empty level is at 4.522 eV. So on the scale with that constant, which isn't the photon's energy, the transitions begin at -40.497 eV. This site stands for Ca2, Ca5, Ca7.

A hole in Ca8's 1s shell, on a 2×2×2 mesh. The settings with the hole are below, and then the last cycles without it and with it.

```
ENCUT = 450
LREAL = Auto
NBANDS = 302
ISMEAR = 0
SIGMA = 0.03
NELECT = 576.0
METAGGA = R2SCAN
ICORELEVEL = 2
CLNT = 3
CLN = 1
CLL = 0
CLZ = 1

       N       E                     dE             d eps       ncg     rms          rms(c)
DAV:   7    -0.900376630474E+03   -0.35529E-03   -0.17952E-03  3816   0.174E-01    0.102E-01
DAV:   8    -0.900376563136E+03    0.67338E-04   -0.34745E-04  1840   0.876E-02
   1 F= -.90037656E+03 E0= -.90037656E+03  d E =-.251813E-13
the core state eigenenergies are
  71-  1s  -3977.3208  2s   -414.1481  2p   -334.8817

       N       E                     dE             d eps       ncg     rms          rms(c)
DAV:  45    -0.946542454583E+03    0.23733E-04   -0.93123E-04  3056   0.932E-02    0.168E-01
DAV:  46    -0.946542471308E+03   -0.16725E-04   -0.10003E-04  1384   0.415E-02
   1 F= -.94654247E+03 E0= -.94654247E+03  d E =-.934606E-28
```

The transitions use 944 bands on a 3×3×2 mesh, and are amplified 600000 times. These are VASP's rows round the strongest, with the energy in eV on its own scale and ε₂ along xx, yy and zz, cut of the off-diagonal columns, which aren't used:

```
   3970.897136164058      0.636812849877      0.636812849869      0.142642117287
   3970.922168479784      0.554645201500      0.554645201493      0.145642349170
   3970.947200795509      0.481445098661      0.481445098655      0.164338067679
   3970.972233111235      0.472507015128      0.472507015122      0.188942636940
   3970.997265426960      0.530382835595      0.530382835588      0.234790868653
   3971.022297742686      0.650247325917      0.650247325909      0.294753241802
   3971.047330058412      0.766477458370      0.766477458360      0.301209496410
   3971.072362374137      0.771572036411      0.771572036401      0.246425998690
   3971.097394689863      0.679158164903      0.679158164894      0.215621693877
   3971.122427005589      0.585361291088      0.585361291080      0.242585829415
   3971.147459321314      0.522742175984      0.522742175978      0.274180066494
   3971.172491637040      0.477386976654      0.477386976648      0.293826459644
   3971.197523952766      0.439092822645      0.439092822639      0.354381948692
```

In the strongest row the mean of xx, yy and zz is 0.611, so before any further broadening σ = 3971.0 eV × (0.611/600000) × 1153 Å³/(ħc = 1973.3 eV Å) = 0.236 Mb, as 1 Å² is 100 Mb. The table's scale differs from the bands' by a constant, and on theirs that row is at 23.90 eV.

With the PAW file's arbitrary constant, the hole changes the energy by (-946.542) − (-900.377) = -46.166 eV, and the lowest empty level is at 5.151 eV. So on the scale with that constant, which isn't the photon's energy, the transitions begin at -41.015 eV. This site stands for Ca1, Ca8.

A hole in Ca9's 1s shell, on a 2×2×2 mesh. The settings with the hole are below, and then the last cycles without it and with it.

```
ENCUT = 450
LREAL = Auto
NBANDS = 302
ISMEAR = 0
SIGMA = 0.03
NELECT = 576.0
METAGGA = R2SCAN
ICORELEVEL = 2
CLNT = 3
CLN = 1
CLL = 0
CLZ = 1

       N       E                     dE             d eps       ncg     rms          rms(c)
DAV:   8    -0.900351920238E+03    0.22813E-03   -0.13571E-03  3376   0.151E-01    0.674E-02
DAV:   9    -0.900351967562E+03   -0.47324E-04   -0.54711E-04  2152   0.797E-02
   1 F= -.90035197E+03 E0= -.90035197E+03  d E =-.832163E-13
the core state eigenenergies are
  71-  1s  -3980.0971  2s   -416.8216  2p   -337.5666

       N       E                     dE             d eps       ncg     rms          rms(c)
DAV:  28    -0.943918739161E+03   -0.10431E-03   -0.10422E-03  2504   0.102E-01    0.306E-01
DAV:  29    -0.943918742874E+03   -0.37126E-05   -0.98179E-05  1424   0.355E-02
   1 F= -.94391874E+03 E0= -.94391874E+03  d E =-.184380E-17
```

The transitions use 944 bands on a 3×3×2 mesh, and are amplified 600000 times. These are VASP's rows round the strongest, with the energy in eV on its own scale and ε₂ along xx, yy and zz, cut of the off-diagonal columns, which aren't used:

```
   3955.688477290340      0.149516107510      0.149516107508      0.205249291597
   3955.713600744524      0.133892462581      0.133892462579      0.146563522412
   3955.738724198708      0.088216780560      0.088216780559      0.143219174312
   3955.763847652893      0.045259892425      0.045259892424      0.282964392011
   3955.788971107077      0.031358660006      0.031358660006      0.684715945869
   3955.814094561261      0.042293548655      0.042293548655      1.347742778234
   3955.839218015446      0.050120858859      0.050120858858      1.838269938280
   3955.864341469630      0.037924117896      0.037924117896      1.645340033217
   3955.889464923814      0.017710134359      0.017710134359      0.952870142303
   3955.914588377998      0.005230097705      0.005230097705      0.355625922380
   3955.939711832183      0.002250630447      0.002250630447      0.085089595170
   3955.964835286367      0.009761507778      0.009761507778      0.013316058674
   3955.989958740552      0.042818658101      0.042818658101      0.003866685592
```

In the strongest row the mean of xx, yy and zz is 0.646, so before any further broadening σ = 3955.8 eV × (0.646/600000) × 1153 Å³/(ħc = 1973.3 eV Å) = 0.249 Mb, as 1 Å² is 100 Mb. The table's scale differs from the bands' by a constant, and on theirs that row is at 8.69 eV.

With the PAW file's arbitrary constant, the hole changes the energy by (-943.919) − (-900.352) = -43.567 eV, and the lowest empty level is at 3.686 eV. So on the scale with that constant, which isn't the photon's energy, the transitions begin at -39.880 eV. This site stands for Ca9.

### ScPO4, a competing phase

Within 0.02 Å its space group is I41/amd, and its cell of 12 atoms has these vectors in Å, which fix x, y and z: a₁ = (-3.2816, 3.2816, 2.8923); a₂ = (3.2816, -3.2816, 2.8923); a₃ = (3.2816, 3.2816, -2.8923). Each atom's number in VASP's tables for this cell (a supercell has its own), its site and its fractional coordinates are:

(This output is printed above, under “NMR shieldings of Ca3Sc2P4O16, polymorph F1”.)

(This table is printed above, under “NMR shieldings of Ca3Sc2P4O16, polymorph F1”.)

Its holes are made in a supercell of 48 atoms, in which a hole's images lie at least 8.7 Å away. The electron leaves the cell, whose charge a uniform background cancels.

With this electronic permittivity, from r²SCAN for independent particles, the images' energy is 0.740 eV.

(This output is printed above, under “Core-level photoemission of Ca3Sc2P4O16, polymorph F1”.)

A hole in O1's 1s shell, on a 3×3×3 mesh. The settings with the hole are below, and then the last cycles without it and with it.

(This output is printed above, under “Core-level photoemission of Ca3Sc2P4O16, polymorph F1”.)

The transitions use 448 bands on a 4×4×4 mesh, and are amplified 10000 times. These are VASP's rows round the strongest, with the energy in eV on its own scale and ε₂ along xx, yy and zz, cut of the off-diagonal columns, which aren't used:

```
    526.649907058425      3.270686776514      0.107576764309      0.227392348823
    526.675686058966      4.069068395418      0.133156748785      0.159028499545
    526.701465059506      4.838062583479      0.176603264976      0.211163061374
    526.727244060047      5.812461080432      0.229025383362      0.446640964814
    526.753023060587      8.040316670393      0.389903533104      1.018903357118
    526.778802061128     10.323907579032      0.681454518466      1.733652694691
    526.804581061669     10.054058600411      0.981240241085      2.110842457662
    526.830360062209      7.056457452594      1.179143701286      2.032310458576
    526.856139062750      3.649449836174      1.234991244450      1.783374312935
    526.881918063291      1.584964871821      1.200769439569      1.576049880984
    526.907697063831      0.868222477869      1.135969673588      1.345590102677
    526.933476064372      0.730414361386      1.119614010183      1.051004162462
    526.959255064913      0.639653839214      1.482006051932      0.947924734354
```

In the strongest row the mean of xx, yy and zz is 4.38, so before any further broadening σ = 526.8 eV × (4.38/10000) × 498 Å³/(ħc = 1973.3 eV Å) = 5.83 Mb, as 1 Å² is 100 Mb. The table's scale differs from the bands' by a constant, and on theirs that row is at 12.10 eV.

With the PAW file's arbitrary constant, the hole changes the energy by (-637.784) − (-507.048) = -130.736 eV, and the lowest empty level is at 7.882 eV. So on the scale with that constant, which isn't the photon's energy, the transitions begin at -122.855 eV. This site stands for O1.

A hole in P1's 1s shell, on a 3×3×3 mesh. The settings with the hole are below, and then the last cycles without it and with it.

```
ENCUT = 450
LREAL = Auto
NBANDS = 168
ISMEAR = 0
SIGMA = 0.03
METAGGA = R2SCAN
ICORELEVEL = 2
CLNT = 2
CLN = 1
CLL = 0
CLZ = 1
NELECT = 320.0

       N       E                     dE             d eps       ncg     rms          rms(c)
DAV:   6    -0.506790565854E+03   -0.14438E-03   -0.17694E-04  1368   0.762E-02    0.428E-02
DAV:   7    -0.506790575850E+03   -0.99960E-05   -0.80238E-05  1152   0.516E-02
   1 F= -.50679058E+03 E0= -.50679058E+03  d E =-.156377E-37
the core state eigenenergies are
  33-  1s  -2105.4565  2s   -174.2814  2p   -124.5409

       N       E                     dE             d eps       ncg     rms          rms(c)
DAV:  10    -0.438000688822E+03    0.10246E-03   -0.16680E-03  2800   0.159E-01    0.760E-02
DAV:  11    -0.438000697271E+03   -0.84488E-05   -0.21077E-04  1912   0.664E-02
   1 F= -.43800070E+03 E0= -.43800070E+03  d E =-.434487E-14
```

The transitions use 448 bands on a 4×4×4 mesh, and are amplified 200000 times. These are VASP's rows round the strongest, with the energy in eV on its own scale and ε₂ along xx, yy and zz, cut of the off-diagonal columns, which aren't used:

```
   2094.481969753562      2.122619605423      2.122619605423      0.030986968803
   2094.507107985020      5.073339390327      5.073339390327      0.019796809156
   2094.532246216479     11.331496813452     11.331496813452      0.032982701479
   2094.557384447937     20.702097624918     20.702097624918      0.056973982759
   2094.582522679395     29.589828572339     29.589828572339      0.077331421024
   2094.607660910854     34.402387287917     34.402387287917      0.091700005671
   2094.632799142312     35.499089728040     35.499089728040      0.115205674134
   2094.657937373770     33.169892402908     33.169892402908      0.141638298986
   2094.683075605229     27.002930648832     27.002930648832      0.136715136935
   2094.708213836687     19.245048379322     19.245048379322      0.097122905322
   2094.733352068145     12.330102279457     12.330102279457      0.058542070343
   2094.758490299604      6.831087216703      6.831087216703      0.037640610100
   2094.783628531062      3.038648729717      3.038648729717      0.025068049575
```

In the strongest row the mean of xx, yy and zz is 23.7, so before any further broadening σ = 2094.6 eV × (23.7/200000) × 498 Å³/(ħc = 1973.3 eV Å) = 6.27 Mb, as 1 Å² is 100 Mb. The table's scale differs from the bands' by a constant, and on theirs that row is at 10.52 eV.

With the PAW file's arbitrary constant, the hole changes the energy by (-438.001) − (-506.791) = 68.790 eV, and the lowest empty level is at 7.879 eV. So on the scale with that constant, which isn't the photon's energy, the transitions begin at 76.669 eV. This site stands for P1.

A hole in Sc1's 1s shell, on a 3×3×3 mesh. The settings with the hole are below, and then the last cycles without it and with it.

```
ENCUT = 450
LREAL = Auto
NBANDS = 168
ISMEAR = 0
SIGMA = 0.03
METAGGA = R2SCAN
ICORELEVEL = 2
CLNT = 3
CLN = 1
CLL = 0
CLZ = 1
NELECT = 320.0

       N       E                     dE             d eps       ncg     rms          rms(c)
DAV:   8    -0.509560096220E+03    0.56432E-04   -0.97806E-04  2944   0.133E-01    0.506E-02
DAV:   9    -0.509560120717E+03   -0.24497E-04   -0.66973E-05  1144   0.499E-02
   1 F= -.50956012E+03 E0= -.50956012E+03  d E =-.361852E-31
the core state eigenenergies are
  41-  1s  -4429.8853  2s   -477.8325  2p   -392.2090

       N       E                     dE             d eps       ncg     rms          rms(c)
DAV:  14    -0.585748125760E+03    0.23815E-03   -0.14292E-03  2784   0.208E-01    0.378E-02
DAV:  15    -0.585748150347E+03   -0.24587E-04   -0.27893E-04  2000   0.764E-02
   1 F= -.58574815E+03 E0= -.58574815E+03  d E =-.158637E-49
```

The transitions use 448 bands on a 4×4×4 mesh, and are amplified 800000 times. These are VASP's rows round the strongest, with the energy in eV on its own scale and ε₂ along xx, yy and zz, cut of the off-diagonal columns, which aren't used:

```
   4413.291136473241      0.589246214952      0.589246214952      1.391615883008
   4413.316681888678      0.485300983283      0.485300983283      0.714395057765
   4413.342227304114      0.312205157622      0.312205157622      0.713322255839
   4413.367772719551      0.227648184136      0.227648184136      1.678783983769
   4413.393318134988      0.296686452407      0.296686452407      4.425852880874
   4413.418863550424      0.488841301242      0.488841301242      9.205309372003
   4413.444408965860      0.662017996746      0.662017996746     13.063249043419
   4413.469954381297      0.722802397897      0.722802397897     12.736826681622
   4413.495499796733      0.740830889064      0.740830889064      9.974513901102
   4413.521045212170      0.693189070099      0.693189070099      8.768117042096
   4413.546590627607      0.517223098822      0.517223098822      9.679580037463
   4413.572136043043      0.367778005290      0.367778005290      9.542628150887
   4413.597681458480      0.395462193821      0.395462193821      6.745488693008
```

In the strongest row the mean of xx, yy and zz is 4.8, so before any further broadening σ = 4413.4 eV × (4.8/800000) × 498 Å³/(ħc = 1973.3 eV Å) = 0.668 Mb, as 1 Å² is 100 Mb. The table's scale differs from the bands' by a constant, and on theirs that row is at 19.79 eV.

With the PAW file's arbitrary constant, the hole changes the energy by (-585.748) − (-509.560) = -76.188 eV, and the lowest empty level is at 4.804 eV. So on the scale with that constant, which isn't the photon's energy, the transitions begin at -71.384 eV. This site stands for Sc1.

### The spectra

Each is the mean over directions and sites, broadened by a Gaussian of 0.7 eV and a Lorentzian of 0.4 eV. Energies are counted from where the reference's curve first reaches half its greatest height. Two crystals' maxima need not be the same features. So the reference's whole curve is moved, in steps of 0.01 eV up to 4 either way, and scaled, until it fits the other best by least squares, leaving out the last 4 eV. The misfit is the root mean square of what is left, as a share of the curve's own, and the shift is given only where that is under 15%. Transitions are kept up to 20 eV above the lowest empty level, or until bands run out, so an edge with weak low states ends soon after its main peak. A charged cell's images would raise a tightly bound final state by their energy and lower a free one by as much, so they aren't corrected for. The error bar is the largest of the difference between two crystals' image energies, the fit's own uncertainty, taken as half the range of shifts whose misfit is within a tenth of the best, and the spectra's step of 0.05 eV. In F1-1 these sites' edges stand in for their element's other sites: O2, O3, O13, O16, O20, O21, O30 and O31 (of 32 sites); P1, P3, P5 and P7 (of 8 sites); Ca2, Ca4, Ca5 and Ca6 (of 6 sites); Sc2, Sc3 and Sc4 (of 4 sites).

#### O

The curves' zero, the half height of Ca3P2O8's, lies at -121.81 eV on the scale with the file's constant. The cross-sections are in Mb per atom.

| Energy (eV) | Ca3Sc2P4O16 (F1) | Ca3P2O8 | ScPO4 |
| --- | --- | --- | --- |
| -5.00 | 0.00339 | 0.00306 | 0.00373 |
| -4.75 | 0.00462 | 0.00407 | 0.00444 |
| -4.50 | 0.00597 | 0.00519 | 0.00514 |
| -4.25 | 0.00745 | 0.00655 | 0.00595 |
| -4.00 | 0.00925 | 0.008 | 0.00722 |
| -3.75 | 0.0114 | 0.00967 | 0.00915 |
| -3.50 | 0.0142 | 0.0115 | 0.0108 |
| -3.25 | 0.0178 | 0.0137 | 0.0126 |
| -3.00 | 0.023 | 0.0163 | 0.0159 |
| -2.75 | 0.0319 | 0.0194 | 0.0204 |
| -2.50 | 0.0489 | 0.0231 | 0.0259 |
| -2.25 | 0.0809 | 0.0278 | 0.0332 |
| -2.00 | 0.13 | 0.0341 | 0.0445 |
| -1.75 | 0.185 | 0.0425 | 0.0657 |
| -1.50 | 0.221 | 0.0549 | 0.109 |
| -1.25 | 0.232 | 0.0759 | 0.186 |
| -1.00 | 0.24 | 0.117 | 0.3 |
| -0.75 | 0.269 | 0.196 | 0.445 |
| -0.50 | 0.323 | 0.327 | 0.596 |
| -0.25 | 0.402 | 0.503 | 0.692 |
| +0.00 | 0.5 | 0.71 | 0.717 |
| +0.25 | 0.62 | 0.935 | 0.719 |
| +0.50 | 0.78 | 1.15 | 0.719 |
| +0.75 | 0.986 | 1.29 | 0.695 |
| +1.00 | 1.19 | 1.36 | 0.644 |
| +1.25 | 1.31 | 1.39 | 0.617 |
| +1.50 | 1.35 | 1.41 | 0.691 |
| +1.75 | 1.37 | 1.41 | 0.874 |
| +2.00 | 1.39 | 1.39 | 1.03 |
| +2.25 | 1.41 | 1.37 | 1.06 |
| +2.50 | 1.42 | 1.35 | 1.15 |
| +2.75 | 1.45 | 1.34 | 1.46 |
| +3.00 | 1.48 | 1.32 | 1.77 |
| +3.25 | 1.48 | 1.31 | 1.79 |
| +3.50 | 1.43 | 1.31 | 1.49 |
| +3.75 | 1.33 | 1.3 | 1.09 |
| +4.00 | 1.19 | 1.24 | 0.79 |
| +4.25 | 1.02 | 1.1 | 0.641 |
| +4.50 | 0.867 | 0.934 | 0.588 |
| +4.75 | 0.744 | 0.782 | 0.582 |
| +5.00 | 0.663 | 0.669 | 0.602 |
| +5.25 | 0.614 | 0.591 | 0.629 |
| +5.50 | 0.577 | 0.541 | 0.654 |
| +5.75 | 0.544 | 0.516 | 0.681 |
| +6.00 | 0.514 | 0.511 | 0.691 |
| +6.25 | 0.49 | 0.514 | 0.671 |
| +6.50 | 0.474 | 0.514 | 0.647 |
| +6.75 | 0.468 | 0.507 | 0.658 |
| +7.00 | 0.47 | 0.494 | 0.694 |
| +7.25 | 0.484 | 0.478 | 0.695 |
| +7.50 | 0.515 | 0.464 | 0.624 |
| +7.75 | 0.558 | 0.455 | 0.526 |
| +8.00 | 0.595 | 0.465 | 0.467 |
| +8.25 | 0.607 | 0.498 | 0.461 |
| +8.50 | 0.592 | 0.539 | 0.487 |
| +8.75 | 0.564 | 0.572 | 0.53 |
| +9.00 | 0.536 | 0.594 | 0.599 |
| +9.25 | 0.516 | 0.606 | 0.696 |
| +9.50 | 0.506 | 0.604 | 0.787 |
| +9.75 | 0.498 | 0.584 | 0.832 |
| +10.00 | 0.486 | 0.556 | 0.798 |
| +10.25 | 0.475 | 0.537 | 0.692 |
| +10.50 | 0.472 | 0.529 | 0.573 |
| +10.75 | 0.468 | 0.522 | 0.506 |
| +11.00 | 0.452 | 0.509 | 0.511 |
| +11.25 | 0.428 | 0.485 | 0.56 |
| +11.50 | 0.404 | 0.452 | 0.629 |
| +11.75 | 0.388 | 0.414 | 0.704 |
| +12.00 | 0.375 | 0.384 | 0.759 |
| +12.25 | 0.359 | 0.365 | 0.767 |
| +12.50 | 0.343 | 0.355 | 0.722 |
| +12.75 | 0.331 | 0.349 | 0.639 |
| +13.00 | 0.325 | 0.347 | 0.549 |
| +13.25 | 0.322 | 0.347 | 0.476 |
| +13.50 | 0.319 | 0.345 | 0.428 |
| +13.75 | 0.318 | 0.335 | 0.398 |
| +14.00 | 0.318 | 0.319 | 0.379 |
| +14.25 | 0.318 | 0.302 | 0.364 |
| +14.50 | 0.32 | 0.289 | 0.343 |
| +14.75 | 0.327 | 0.279 | 0.312 |
| +15.00 | 0.338 | 0.271 | 0.274 |
| +15.25 | 0.349 | 0.266 | 0.238 |
| +15.50 | 0.354 | 0.264 | 0.217 |
| +15.75 | 0.355 | 0.266 | 0.22 |
| +16.00 | 0.357 | 0.272 | 0.234 |
| +16.25 | 0.359 | 0.279 | 0.239 |
| +16.50 | 0.36 | 0.287 | 0.235 |
| +16.75 | 0.361 | 0.295 | 0.226 |
| +17.00 |  | 0.304 | 0.219 |
| +17.25 |  | 0.317 | 0.223 |
| +17.50 |  | 0.335 | 0.231 |
| +17.75 |  | 0.353 | 0.234 |
| +18.00 |  | 0.367 |  |

#### P

The curves' zero, the half height of Ca3P2O8's, lies at 76.89 eV on the scale with the file's constant. The cross-sections are in Mb per atom.

| Energy (eV) | Ca3Sc2P4O16 (F1) | Ca3P2O8 | ScPO4 |
| --- | --- | --- | --- |
| -3.75 | 0.00878 | 0.00928 | 0.00629 |
| -3.50 | 0.0102 | 0.0107 | 0.00847 |
| -3.25 | 0.012 | 0.0124 | 0.0103 |
| -3.00 | 0.0141 | 0.0145 | 0.012 |
| -2.75 | 0.0169 | 0.0171 | 0.0142 |
| -2.50 | 0.0204 | 0.0203 | 0.0173 |
| -2.25 | 0.0251 | 0.0244 | 0.0208 |
| -2.00 | 0.0318 | 0.03 | 0.0254 |
| -1.75 | 0.0428 | 0.0379 | 0.0321 |
| -1.50 | 0.0638 | 0.0499 | 0.0425 |
| -1.25 | 0.108 | 0.0708 | 0.061 |
| -1.00 | 0.193 | 0.113 | 0.101 |
| -0.75 | 0.312 | 0.203 | 0.192 |
| -0.50 | 0.428 | 0.359 | 0.366 |
| -0.25 | 0.511 | 0.561 | 0.582 |
| +0.00 | 0.57 | 0.805 | 0.726 |
| +0.25 | 0.649 | 1.12 | 0.761 |
| +0.50 | 0.814 | 1.45 | 0.724 |
| +0.75 | 1.07 | 1.54 | 0.64 |
| +1.00 | 1.29 | 1.32 | 0.564 |
| +1.25 | 1.3 | 0.995 | 0.555 |
| +1.50 | 1.07 | 0.725 | 0.616 |
| +1.75 | 0.782 | 0.55 | 0.737 |
| +2.00 | 0.605 | 0.465 | 0.931 |
| +2.25 | 0.556 | 0.447 | 1.13 |
| +2.50 | 0.568 | 0.459 | 1.13 |
| +2.75 | 0.58 | 0.465 | 0.941 |
| +3.00 | 0.564 | 0.444 | 0.779 |
| +3.25 | 0.514 | 0.406 | 0.683 |
| +3.50 | 0.44 | 0.367 | 0.52 |
| +3.75 | 0.36 | 0.327 | 0.317 |
| +4.00 | 0.286 | 0.281 | 0.178 |
| +4.25 | 0.224 | 0.235 | 0.113 |
| +4.50 | 0.176 | 0.198 | 0.0899 |
| +4.75 | 0.145 | 0.17 | 0.0883 |
| +5.00 | 0.127 | 0.149 | 0.104 |
| +5.25 | 0.118 | 0.135 | 0.136 |
| +5.50 | 0.116 | 0.129 | 0.181 |
| +5.75 | 0.116 | 0.127 | 0.224 |
| +6.00 | 0.117 | 0.125 | 0.242 |
| +6.25 | 0.119 | 0.12 | 0.224 |
| +6.50 | 0.121 | 0.114 | 0.182 |
| +6.75 | 0.124 | 0.109 | 0.143 |
| +7.00 | 0.129 | 0.106 | 0.113 |
| +7.25 | 0.132 | 0.106 | 0.0935 |
| +7.50 | 0.132 | 0.111 | 0.0827 |
| +7.75 | 0.13 | 0.118 | 0.0788 |
| +8.00 | 0.129 | 0.127 | 0.0795 |
| +8.25 | 0.13 | 0.138 | 0.0813 |
| +8.50 | 0.134 | 0.154 | 0.0811 |
| +8.75 | 0.138 | 0.175 | 0.0834 |
| +9.00 | 0.141 | 0.194 | 0.0895 |
| +9.25 | 0.145 | 0.205 | 0.0988 |
| +9.50 | 0.15 | 0.209 | 0.11 |
| +9.75 | 0.156 | 0.209 | 0.124 |
| +10.00 | 0.164 | 0.208 | 0.145 |
| +10.25 | 0.174 | 0.204 | 0.176 |
| +10.50 | 0.186 | 0.202 | 0.209 |
| +10.75 | 0.197 | 0.198 | 0.231 |
| +11.00 | 0.207 | 0.193 | 0.239 |
| +11.25 | 0.215 | 0.187 | 0.252 |
| +11.50 | 0.222 | 0.185 | 0.3 |
| +11.75 | 0.228 | 0.186 | 0.396 |
| +12.00 | 0.23 | 0.189 | 0.497 |
| +12.25 | 0.227 | 0.188 | 0.54 |
| +12.50 | 0.226 | 0.182 | 0.504 |
| +12.75 | 0.227 | 0.178 | 0.416 |
| +13.00 | 0.229 | 0.181 | 0.316 |
| +13.25 | 0.231 | 0.19 | 0.234 |
| +13.50 | 0.23 | 0.201 | 0.181 |
| +13.75 | 0.226 | 0.212 | 0.157 |
| +14.00 | 0.221 | 0.225 | 0.153 |
| +14.25 | 0.217 | 0.236 | 0.161 |
| +14.50 | 0.214 | 0.244 | 0.175 |
| +14.75 | 0.21 | 0.246 | 0.191 |
| +15.00 | 0.207 | 0.242 | 0.201 |
| +15.25 | 0.207 | 0.234 | 0.196 |
| +15.50 | 0.209 | 0.225 | 0.18 |
| +15.75 | 0.212 | 0.218 | 0.16 |
| +16.00 | 0.213 | 0.217 | 0.143 |
| +16.25 | 0.215 | 0.225 | 0.132 |
| +16.50 | 0.217 | 0.239 | 0.125 |
| +16.75 | 0.22 | 0.254 | 0.121 |
| +17.00 | 0.225 | 0.267 | 0.116 |
| +17.25 | 0.229 | 0.277 | 0.112 |
| +17.50 | 0.231 | 0.282 | 0.108 |
| +17.75 | 0.229 | 0.279 | 0.104 |
| +18.00 | 0.223 | 0.265 | 0.103 |
| +18.25 |  | 0.245 | 0.102 |
| +18.50 |  | 0.222 | 0.103 |

#### Ca

The curves' zero, the half height of Ca3P2O8's, lies at -32.79 eV on the scale with the file's constant. The cross-sections are in Mb per atom.

| Energy (eV) | Ca3Sc2P4O16 (F1) | Ca3P2O8 |
| --- | --- | --- |
| -11.20 | 0 | 0 |
| -10.95 | 0 | 0 |
| -10.70 | 0 | 0 |
| -10.45 | 0 | 0 |
| -10.20 | 0 | 0 |
| -9.95 | 0 | 0 |
| -9.70 | 0 | 0 |
| -9.45 | 0.000139 | 0 |
| -9.20 | 0.000187 | 0.000141 |
| -8.95 | 0.000267 | 0.000207 |
| -8.70 | 0.000419 | 0.000335 |
| -8.45 | 0.000746 | 0.000618 |
| -8.20 | 0.00146 | 0.00123 |
| -7.95 | 0.00272 | 0.00219 |
| -7.70 | 0.00416 | 0.00303 |
| -7.45 | 0.00503 | 0.00328 |
| -7.20 | 0.00505 | 0.00308 |
| -6.95 | 0.00443 | 0.00271 |
| -6.70 | 0.00335 | 0.00218 |
| -6.45 | 0.00222 | 0.00157 |
| -6.20 | 0.00149 | 0.00111 |
| -5.95 | 0.00126 | 0.000903 |
| -5.70 | 0.00139 | 0.000905 |
| -5.45 | 0.00179 | 0.00103 |
| -5.20 | 0.00236 | 0.00127 |
| -4.95 | 0.00299 | 0.00168 |
| -4.70 | 0.00363 | 0.00239 |
| -4.45 | 0.00435 | 0.0037 |
| -4.20 | 0.00528 | 0.00582 |
| -3.95 | 0.00664 | 0.00867 |
| -3.70 | 0.00881 | 0.0119 |
| -3.45 | 0.0121 | 0.0153 |
| -3.20 | 0.0164 | 0.0191 |
| -2.95 | 0.0208 | 0.0234 |
| -2.70 | 0.0245 | 0.0279 |
| -2.45 | 0.0274 | 0.0323 |
| -2.20 | 0.0299 | 0.0359 |
| -1.95 | 0.0325 | 0.0381 |
| -1.70 | 0.0356 | 0.0392 |
| -1.45 | 0.0387 | 0.0392 |
| -1.20 | 0.0417 | 0.0389 |
| -0.95 | 0.0452 | 0.0395 |
| -0.70 | 0.0496 | 0.0418 |
| -0.45 | 0.0551 | 0.0458 |
| -0.20 | 0.0611 | 0.0518 |
| +0.05 | 0.0667 | 0.0589 |
| +0.30 | 0.0708 | 0.0657 |
| +0.55 | 0.0733 | 0.071 |
| +0.80 | 0.0746 | 0.0744 |
| +1.05 | 0.0748 | 0.0764 |
| +1.30 | 0.0744 | 0.0776 |
| +1.55 | 0.0743 | 0.0789 |
| +1.80 | 0.0756 | 0.0814 |
| +2.05 | 0.079 | 0.086 |
| +2.30 | 0.0848 | 0.0925 |
| +2.55 | 0.0918 | 0.1 |
| +2.80 | 0.0979 | 0.108 |
| +3.05 | 0.103 | 0.113 |
| +3.30 | 0.107 | 0.114 |
| +3.55 | 0.111 | 0.112 |
| +3.80 | 0.113 | 0.111 |
| +4.05 | 0.11 | 0.11 |
| +4.30 | 0.105 | 0.107 |
| +4.55 | 0.0993 | 0.103 |
| +4.80 | 0.0958 | 0.0987 |
| +5.05 | 0.094 | 0.0943 |
| +5.30 | 0.0926 | 0.09 |
| +5.55 | 0.0906 | 0.0853 |
| +5.80 | 0.0891 | 0.0803 |
| +6.05 | 0.0887 | 0.0757 |
| +6.30 | 0.0889 | 0.0726 |
| +6.55 | 0.0879 | 0.0715 |
| +6.80 | 0.0848 | 0.0708 |
| +7.05 | 0.08 | 0.0693 |
| +7.30 | 0.0749 | 0.0673 |
| +7.55 | 0.0706 | 0.0656 |
| +7.80 | 0.0666 | 0.0648 |
| +8.05 | 0.0627 | 0.0645 |
| +8.30 | 0.0591 | 0.0643 |
| +8.55 | 0.0567 | 0.0642 |
| +8.80 | 0.0554 | 0.0645 |
| +9.05 | 0.0548 | 0.0654 |
| +9.30 | 0.0551 | 0.0666 |
| +9.55 | 0.0561 | 0.0674 |
| +9.80 | 0.0575 | 0.0674 |
| +10.05 | 0.0586 | 0.0667 |
| +10.30 | 0.0587 | 0.0654 |
| +10.55 | 0.0575 | 0.0634 |
| +10.80 | 0.0557 |  |

#### Sc

The curves' zero, the half height of ScPO4's, lies at -57.05 eV on the scale with the file's constant. The cross-sections are in Mb per atom.

| Energy (eV) | Ca3Sc2P4O16 (F1) | ScPO4 |
| --- | --- | --- |
| -17.95 | 0 | 0 |
| -17.70 | 0 | 0 |
| -17.45 | 0 | 0 |
| -17.20 | 0 | 0 |
| -16.95 | 0 | 0 |
| -16.70 | 0 | 0 |
| -16.45 | 0 | 0 |
| -16.20 | 0 | 0 |
| -15.95 | 0.000102 | 0 |
| -15.70 | 0.000159 | 0 |
| -15.45 | 0.000284 | 0 |
| -15.20 | 0.000525 | 0 |
| -14.95 | 0.000834 | 0 |
| -14.70 | 0.00102 | 0 |
| -14.45 | 0.00102 | 0 |
| -14.20 | 0.0011 | 0 |
| -13.95 | 0.00169 | 0 |
| -13.70 | 0.00287 | 0 |
| -13.45 | 0.00382 | 0 |
| -13.20 | 0.00353 | 0 |
| -12.95 | 0.00234 | 0 |
| -12.70 | 0.00128 | 0 |
| -12.45 | 0.000715 | 0 |
| -12.20 | 0.000478 | 0 |
| -11.95 | 0.000401 | 0 |
| -11.70 | 0.000409 | 0 |
| -11.45 | 0.000478 | 0.00025 |
| -11.20 | 0.000614 | 0.00036 |
| -10.95 | 0.000803 | 0.000549 |
| -10.70 | 0.00101 | 0.000858 |
| -10.45 | 0.00123 | 0.00135 |
| -10.20 | 0.00154 | 0.00201 |
| -9.95 | 0.00209 | 0.00262 |
| -9.70 | 0.00302 | 0.0029 |
| -9.45 | 0.00431 | 0.00282 |
| -9.20 | 0.00593 | 0.00255 |
| -8.95 | 0.00788 | 0.00217 |
| -8.70 | 0.00993 | 0.0018 |
| -8.45 | 0.0118 | 0.00162 |
| -8.20 | 0.0134 | 0.00174 |
| -7.95 | 0.0152 | 0.0022 |
| -7.70 | 0.017 | 0.00302 |
| -7.45 | 0.0183 | 0.0043 |
| -7.20 | 0.0188 | 0.00635 |
| -6.95 | 0.0188 | 0.00987 |
| -6.70 | 0.0195 | 0.0156 |
| -6.45 | 0.0221 | 0.0231 |
| -6.20 | 0.0269 | 0.0297 |
| -5.95 | 0.0327 | 0.0315 |
| -5.70 | 0.0383 | 0.0281 |
| -5.45 | 0.0428 | 0.0222 |
| -5.20 | 0.0461 | 0.0175 |
| -4.95 | 0.0473 | 0.0166 |
| -4.70 | 0.0463 | 0.0189 |
| -4.45 | 0.0443 | 0.0217 |
| -4.20 | 0.0434 | 0.0237 |
| -3.95 | 0.0447 | 0.0256 |
| -3.70 | 0.0483 | 0.0281 |
| -3.45 | 0.0525 | 0.0299 |
| -3.20 | 0.0559 | 0.0306 |
| -2.95 | 0.0587 | 0.0323 |
| -2.70 | 0.0619 | 0.0359 |
| -2.45 | 0.0664 | 0.039 |
| -2.20 | 0.0712 | 0.0394 |
| -1.95 | 0.0749 | 0.0377 |
| -1.70 | 0.0762 | 0.0364 |
| -1.45 | 0.0754 | 0.0363 |
| -1.20 | 0.0731 | 0.0377 |
| -0.95 | 0.071 | 0.0425 |
| -0.70 | 0.0698 | 0.053 |
| -0.45 | 0.0693 | 0.0698 |
| -0.20 | 0.0685 | 0.0916 |
| +0.05 | 0.0676 | 0.12 |
| +0.30 | 0.0669 | 0.157 |
| +0.55 | 0.0665 | 0.196 |
| +0.80 | 0.0661 | 0.218 |
| +1.05 | 0.0663 | 0.221 |
| +1.30 | 0.0676 | 0.222 |
| +1.55 | 0.0694 | 0.224 |
| +1.80 | 0.0712 | 0.213 |
| +2.05 | 0.0729 | 0.18 |
| +2.30 | 0.0741 | 0.139 |
| +2.55 | 0.0738 | 0.107 |
| +2.80 | 0.0718 | 0.09 |
| +3.05 | 0.0695 | 0.0862 |
| +3.30 | 0.0688 | 0.0894 |
| +3.55 | 0.0693 | 0.0929 |
| +3.80 | 0.0701 | 0.0944 |
| +4.05 |  | 0.0929 |
| +4.30 |  | 0.0857 |
| +4.55 |  | 0.0732 |

| Element | Phase | Fitted shift (eV) | The fit's uncertainty (eV) | Difference of image energies (eV) |
| --- | --- | --- | --- | --- |
| O | Ca3Sc2P4O16 (F1) | +0.18 | 0.17 | 0.09 |
| Ca | Ca3Sc2P4O16 (F1) | +0.14 | 0.21 | 0.09 |

| Element | Phase | Reference | Up to five most prominent maxima, in eV (height in Mb) | Misfit to the reference (%) | Shift that aligns them (eV) |
| --- | --- | --- | --- | --- | --- |
| O | Ca3Sc2P4O16 (F1) | Ca3P2O8 | +3.1 (1.48), +8.2 (0.607) | 12.3 | +0.18 ± 0.17 |
| O | Ca3P2O8 | Ca3P2O8 | +1.6 (1.41), +9.3 (0.607) | the reference |  |
| O | ScPO4 | Ca3P2O8 | +0.4 (0.721), +3.1 (1.82), +7.1 (0.703), +9.8 (0.832), +12.1 (0.77) | 36.1 | shapes differ |
| P | Ca3Sc2P4O16 (F1) | Ca3P2O8 | +1.1 (1.33) | 19.0 | shapes differ |
| P | Ca3P2O8 | Ca3P2O8 | +0.7 (1.55), +17.5 (0.282) | the reference |  |
| P | ScPO4 | Ca3P2O8 | +0.2 (0.761), +2.4 (1.16), +6.0 (0.242), +12.2 (0.54), +15.0 (0.201) | 51.9 | shapes differ |
| Ca | Ca3Sc2P4O16 (F1) | Ca3P2O8 | -7.3 (0.00513), +3.7 (0.113), +10.2 (0.0588) | 8.5 | +0.14 ± 0.21 |
| Ca | Ca3P2O8 | Ca3P2O8 | +3.2 (0.114) | the reference |  |
| Sc | Ca3Sc2P4O16 (F1) | ScPO4 | -13.4 (0.00388), -4.9 (0.0473), -1.7 (0.0762), +2.4 (0.0742) | 25.0 | shapes differ |
| Sc | ScPO4 | ScPO4 | -6.0 (0.0316), +1.5 (0.224), +3.8 (0.0944) | the reference |  |

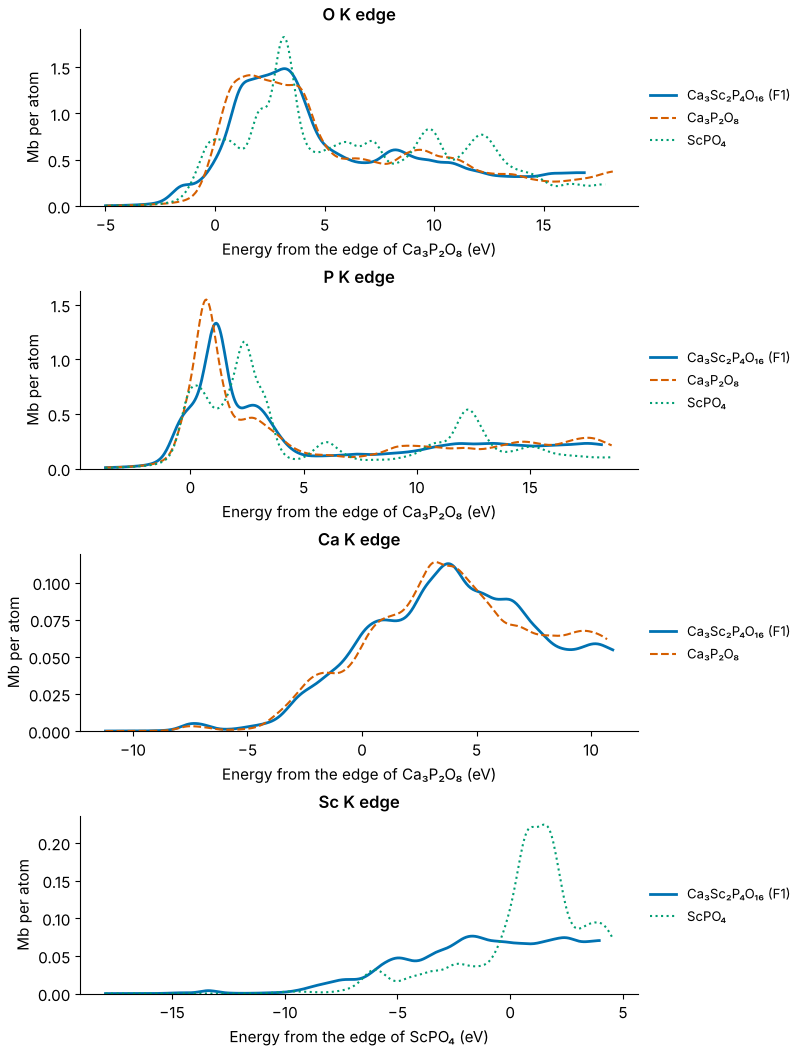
The K edges of a powder of Ca3Sc2P4O16 (F1) and of its competing phases, with a whole core hole, in r²SCAN. Lines are broadened by a Gaussian of 0.7 eV and a Lorentzian of 0.4 eV. The hole's lifetime isn't included, and would blur a heavy element's edge much more.

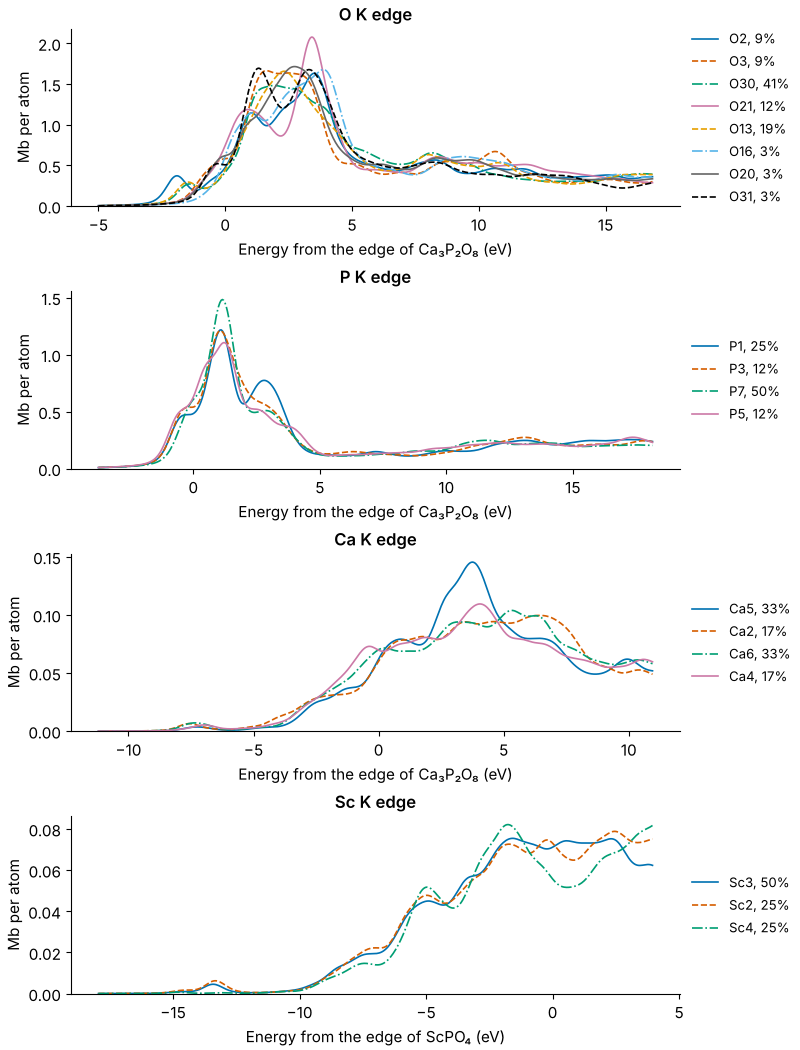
The K edges of single sites of Ca3Sc2P4O16 (F1-1), each with the share of the element's atoms that it stands for.

### Wall times

Each is the whole time from the start to the converged result. Like runs can differ several times over from one machine to another.

```
VASP, r²SCAN, ground state, a hole in O2's 1s and its K edge, Ca3Sc2P4O16 (F1-1), 100 atoms, 450 eV, 2×2×1 k-points, then 1040 bands on 3×3×2: 34.3 min on 16 virtual CPU cores (Intel(R) Xeon(R) Processor)
VASP, r²SCAN, ground state, a hole in O3's 1s and its K edge, Ca3Sc2P4O16 (F1-1), 100 atoms, 450 eV, 2×2×1 k-points, then 1040 bands on 3×3×2: 36.3 min on 16 virtual CPU cores (AMD EPYC)
VASP, r²SCAN, ground state, a hole in O13's 1s and its K edge, Ca3Sc2P4O16 (F1-1), 100 atoms, 450 eV, 2×2×1 k-points, then 1040 bands on 3×3×2: 37.6 min on 16 virtual CPU cores (AMD EPYC)
VASP, r²SCAN, ground state, a hole in O16's 1s and its K edge, Ca3Sc2P4O16 (F1-1), 100 atoms, 450 eV, 2×2×1 k-points, then 1040 bands on 3×3×2: 39.2 min on 16 virtual CPU cores (AMD EPYC)
VASP, r²SCAN, ground state, a hole in O20's 1s and its K edge, Ca3Sc2P4O16 (F1-1), 100 atoms, 450 eV, 2×2×1 k-points, then 1040 bands on 3×3×2: 38.4 min on 16 virtual CPU cores (AMD EPYC)
VASP, r²SCAN, ground state, a hole in O21's 1s and its K edge, Ca3Sc2P4O16 (F1-1), 100 atoms, 450 eV, 2×2×1 k-points, then 1040 bands on 3×3×2: 62.5 min on 16 virtual CPU cores (AMD EPYC)
VASP, r²SCAN, ground state, a hole in O30's 1s and its K edge, Ca3Sc2P4O16 (F1-1), 100 atoms, 450 eV, 2×2×1 k-points, then 1040 bands on 3×3×2: 66.8 min on 16 virtual CPU cores (AMD EPYC)
VASP, r²SCAN, ground state, a hole in O31's 1s and its K edge, Ca3Sc2P4O16 (F1-1), 100 atoms, 450 eV, 2×2×1 k-points, then 1040 bands on 3×3×2: 42.3 min on 16 virtual CPU cores (AMD EPYC)
VASP, r²SCAN, ground state, a hole in P1's 1s and its K edge, Ca3Sc2P4O16 (F1-1), 100 atoms, 450 eV, 2×2×1 k-points, then 1040 bands on 3×3×2: 57.5 min on 16 virtual CPU cores (AMD EPYC)
VASP, r²SCAN, ground state, a hole in P3's 1s and its K edge, Ca3Sc2P4O16 (F1-1), 100 atoms, 450 eV, 2×2×1 k-points, then 1040 bands on 3×3×2: 36.4 min on 16 virtual CPU cores (AMD EPYC)
VASP, r²SCAN, ground state, a hole in P5's 1s and its K edge, Ca3Sc2P4O16 (F1-1), 100 atoms, 450 eV, 2×2×1 k-points, then 1040 bands on 3×3×2: 40.4 min on 16 virtual CPU cores (AMD EPYC)
VASP, r²SCAN, ground state, a hole in P7's 1s and its K edge, Ca3Sc2P4O16 (F1-1), 100 atoms, 450 eV, 2×2×1 k-points, then 1040 bands on 3×3×2: 74.3 min on 16 virtual CPU cores (Intel(R) Xeon(R) Processor @ 2.80GHz)
VASP, r²SCAN, ground state, a hole in Ca2's 1s and its K edge, Ca3Sc2P4O16 (F1-1), 100 atoms, 450 eV, 2×2×1 k-points, then 1040 bands on 3×3×2: 60.5 min on 16 virtual CPU cores (AMD EPYC)
VASP, r²SCAN, ground state, a hole in Ca4's 1s and its K edge, Ca3Sc2P4O16 (F1-1), 100 atoms, 450 eV, 2×2×1 k-points, then 1040 bands on 3×3×2: 42.7 min on 16 virtual CPU cores (AMD EPYC)
VASP, r²SCAN, ground state, a hole in Ca5's 1s and its K edge, Ca3Sc2P4O16 (F1-1), 100 atoms, 450 eV, 2×2×1 k-points, then 1040 bands on 3×3×2: 44.9 min on 16 virtual CPU cores (AMD EPYC)
VASP, r²SCAN, ground state, a hole in Ca6's 1s and its K edge, Ca3Sc2P4O16 (F1-1), 100 atoms, 450 eV, 2×2×1 k-points, then 1040 bands on 3×3×2: 30.0 min on 16 virtual CPU cores (AMD EPYC)
VASP, r²SCAN, ground state, a hole in Sc2's 1s and its K edge, Ca3Sc2P4O16 (F1-1), 100 atoms, 450 eV, 2×2×1 k-points, then 1040 bands on 3×3×2: 68.5 min on 16 virtual CPU cores (AMD EPYC)
VASP, r²SCAN, ground state, a hole in Sc3's 1s and its K edge, Ca3Sc2P4O16 (F1-1), 100 atoms, 450 eV, 2×2×1 k-points, then 1040 bands on 3×3×2: 43.1 min on 16 virtual CPU cores (AMD EPYC)
VASP, r²SCAN, ground state, a hole in Sc4's 1s and its K edge, Ca3Sc2P4O16 (F1-1), 100 atoms, 450 eV, 2×2×1 k-points, then 1040 bands on 3×3×2: 67.6 min on 16 virtual CPU cores (AMD EPYC)
VASP, r²SCAN, ground state, a hole in O7's 1s and its K edge, Ca3P2O8, 91 atoms, 450 eV, 2×2×2 k-points, then 944 bands on 3×3×2: 39.1 min on 16 virtual CPU cores (AMD EPYC)
VASP, r²SCAN, ground state, a hole in O12's 1s and its K edge, Ca3P2O8, 91 atoms, 450 eV, 2×2×2 k-points, then 944 bands on 3×3×2: 33.3 min on 16 virtual CPU cores (AMD EPYC)
VASP, r²SCAN, ground state, a hole in O13's 1s and its K edge, Ca3P2O8, 91 atoms, 450 eV, 2×2×2 k-points, then 944 bands on 3×3×2: 32.4 min on 16 virtual CPU cores (Intel(R) Xeon(R) Processor)
VASP, r²SCAN, ground state, a hole in O17's 1s and its K edge, Ca3P2O8, 91 atoms, 450 eV, 2×2×2 k-points, then 944 bands on 3×3×2: 38.5 min on 16 virtual CPU cores (AMD EPYC)
VASP, r²SCAN, ground state, a hole in P1's 1s and its K edge, Ca3P2O8, 91 atoms, 450 eV, 2×2×2 k-points, then 944 bands on 3×3×2: 14.6 min on 16 virtual CPU cores (AMD EPYC)
VASP, r²SCAN, ground state, a hole in P3's 1s and its K edge, Ca3P2O8, 91 atoms, 450 eV, 2×2×2 k-points, then 944 bands on 3×3×2: 22.5 min on 16 virtual CPU cores (AMD EPYC)
VASP, r²SCAN, ground state, a hole in P4's 1s and its K edge, Ca3P2O8, 91 atoms, 450 eV, 2×2×2 k-points, then 944 bands on 3×3×2: 15.2 min on 16 virtual CPU cores (AMD EPYC)
VASP, r²SCAN, ground state, a hole in Ca3's 1s and its K edge, Ca3P2O8, 91 atoms, 450 eV, 2×2×2 k-points, then 944 bands on 3×3×2: 45.7 min on 16 virtual CPU cores (AMD EPYC)
VASP, r²SCAN, ground state, a hole in Ca5's 1s and its K edge, Ca3P2O8, 91 atoms, 450 eV, 2×2×2 k-points, then 944 bands on 3×3×2: 42.1 min on 16 virtual CPU cores (AMD EPYC)
VASP, r²SCAN, ground state, a hole in Ca8's 1s and its K edge, Ca3P2O8, 91 atoms, 450 eV, 2×2×2 k-points, then 944 bands on 3×3×2: 26.6 min on 16 virtual CPU cores (Intel(R) Xeon(R) Processor)
VASP, r²SCAN, ground state, a hole in Ca9's 1s and its K edge, Ca3P2O8, 91 atoms, 450 eV, 2×2×2 k-points, then 944 bands on 3×3×2: 40.2 min on 16 virtual CPU cores (Intel(R) Xeon(R) Processor)
VASP, r²SCAN, ground state, a hole in O1's 1s and its K edge, ScPO4, 48 atoms, 450 eV, 3×3×3 k-points, then 448 bands on 4×4×4: 19.7 min on 16 virtual CPU cores (AMD EPYC)
VASP, r²SCAN, ground state, a hole in P1's 1s and its K edge, ScPO4, 48 atoms, 450 eV, 3×3×3 k-points, then 448 bands on 4×4×4: 8.0 min on 16 virtual CPU cores (AMD EPYC)
VASP, r²SCAN, ground state, a hole in Sc1's 1s and its K edge, ScPO4, 48 atoms, 450 eV, 3×3×3 k-points, then 448 bands on 4×4×4: 9.6 min on 16 virtual CPU cores (AMD EPYC)
```

Further known sources of error: the limited number of empty bands.

